# Simulated properties of LiGaPdI4, polymorph S1 (part 1 of 2)

The nominal charges in LiGaPdI4 are Li +1, Ga +1, Pd +2 and I -1. A structure search gave the polymorphs and their orderings their names. “The learned potential” is the interatomic potential of that search. PET-MAD and PET-OMat are open learned potentials, and are named wherever they're used. Our DFT code, like VASP, is a plane-wave DFT code. These logs supplement a report on the compound, whose other calculations supply the inputs that aren't derived here.

S1, an ordered state, as relaxed in r²SCAN+rVV10 with no U, in fractional coordinates:
P4322; a 8.467, b 8.467, c 12.017, α 90.0, β 90.0, γ 90.0
Li 4b 0.500 0.769 0.500
Ga 4a 0.266 0.000 0.250
Pd 4c 0.968 0.032 0.875
I 8d 0.239 0.535 0.499
I 8d 0.270 0.036 0.515
Li has 6 I at 2.97–3.01 Å; Ga has 2 I at 2.63 Å; Pd has 4 I at 2.69–2.94 Å.
By those neighbours, the Li polyhedra share edges with one another and form chains; no two Ga share an anion; the Pd polyhedra share edges with one another and form chains. All the bonds between cations and anions together form a three-dimensional network.

A calculation below may use another cell or other axes, or relax the structure again.

## Magnetism of LiGaPdI4, polymorph S1

The report has this polymorph's magnetic study, which fixed its Hubbard U as follows.

Our DFT code, linear response in r²SCAN+U, polymorph S1, in a first state, with U in = Pd 4.0 eV, cell repeated 1×1×1
Crystal: 28 atoms, lattice volume = 861.421 Å³
Pd (atom 8 and its equivalents): n₀ = 9.4561, χ₀ = -0.1730 eV⁻¹, χ = -0.0866 eV⁻¹, U = 5.743 eV

U by element, polymorph S1. The U used comes from the state before the last search, as the mean over that element's sites, and the last column is how far it moves when recalculated in that search's lowest state
element  U used (eV)  from             change (eV)
Pd       5.74         linear response  no usable value

## Elastic constants of LiGaPdI4, polymorph S1

The elastic tensor says how hard the crystal is to deform in each way, and so whether it is mechanically stable, how stiff a polycrystal or a film of it would be, and how fast sound travels in it. It is found here by straining the cell a little, relaxing the atoms and reading the stress.

### The set-up

The calculations are in VASP, with the projector augmented-wave method, plane waves up to 600 eV and r²SCAN+rVV10. The cell has 28 atoms, and its k-mesh is 3×3×2, centred on Γ. There is no spin polarisation or spin–orbit coupling. Every distorted cell keeps that mesh and the same Fourier grids, of which the finer is 216×216×320, so that the errors of the grids cancel between cells. VASP calculates one fixed geometry at a time, which is called a point, and a quasi-Newton optimiser outside it moves the atoms between points, with a first guess at the curvatures that it corrects as it goes. The first point of a run starts from rough orbitals in PBE.

These settings move the minimum a little, so the cell was relaxed again, from where an earlier relaxation had ended, and then the atoms alone. The points' volumes were 861.42, 844.31, 856.26, 853.26, 853.26, 853.26, 853.26, 853.26, 853.26, 853.26, 853.26 and 853.26 Å³. The second is a deliberate change, which tests the stress against the energy. A soft crystal's stress depends strongly on where its atoms sit, so the limit on forces is 3 meV/Å, or 6 after eight points. VASP's input for the last of these points was:

```
ENCUT = 600
PREC = Normal
LASPH = True
GGA_COMPAT = False
LMAXMIX = 6
LREAL = False
ISIF = 2
ALGO = Normal
EDIFF = 1.4e-06
NELM = 100
NELMIN = 14
NBANDS = 150
ISMEAR = 0
SIGMA = 0.03
NGXF = 216
NGYF = 216
NGZF = 320
NGX = 54
NGY = 54
NGZ = 80
AMIX = 0.4
AMIX_MAG = 0.6
BMIX_MAG = 0.3
AMIN = 0.1
METAGGA = R2SCAN
LUSE_VDW = True
IVDW_NL = 2
BPARAM = 11.95
CPARAM = 0.0093
```

At the first point the electrons settled in these cycles, whose columns are the step, the energy in eV, its change, the change of the band energy, the number of evaluations, and the residuals of the orbitals and of the density:

```
DAV:   1    -0.553338606287E+03   -0.55334E+03   -0.76045E+00  2584   0.135E+01    0.712E+00
DAV:   2    -0.553217496984E+03    0.12111E+00   -0.75224E-01  2864   0.105E+01    0.483E+00
DAV:   3    -0.553226092398E+03   -0.85954E-02   -0.22098E-01  2792   0.408E+00    0.324E+00
DAV:   4    -0.553232515653E+03   -0.64233E-02   -0.66109E-02  3344   0.777E-01    0.271E+00
DAV:   5    -0.553232590708E+03   -0.75055E-04   -0.39316E-02  3216   0.791E-01    0.220E+00
DAV:   6    -0.553230274178E+03    0.23165E-02   -0.10144E-02  3104   0.467E-01    0.517E-01
DAV:   7    -0.553231863461E+03   -0.15893E-02   -0.21652E-03  2840   0.297E-01    0.888E-01
DAV:   8    -0.553233069168E+03   -0.12057E-02   -0.92242E-04  3088   0.117E-01    0.208E+00
DAV:   9    -0.553232109939E+03    0.95923E-03   -0.49561E-04  3072   0.948E-02    0.125E+00
DAV:  10    -0.553231608083E+03    0.50186E-03   -0.18831E-04  3424   0.685E-02    0.797E-01
DAV:  11    -0.553231135273E+03    0.47281E-03   -0.70671E-05  3144   0.418E-02    0.389E-01
DAV:  12    -0.553230999612E+03    0.13566E-03   -0.16332E-05  2416   0.206E-02    0.256E-01
DAV:  13    -0.553230938015E+03    0.61597E-04   -0.47902E-06  1864   0.135E-02    0.182E-01
DAV:  14    -0.553230797470E+03    0.14054E-03   -0.89307E-06  2088   0.171E-02    0.309E-02
DAV:  15    -0.553230760453E+03    0.37018E-04   -0.31938E-06  1640   0.761E-03    0.788E-03
DAV:  16    -0.553230769599E+03   -0.91463E-05   -0.72338E-07  1360   0.658E-03    0.185E-03
DAV:  17    -0.553230759258E+03    0.10340E-04   -0.45190E-07  1344   0.496E-03    0.872E-03
DAV:  18    -0.553230763456E+03   -0.41978E-05   -0.32208E-07  1344   0.463E-03    0.379E-03
DAV:  19    -0.553230764877E+03   -0.14206E-05   -0.25381E-07  1344   0.275E-03    0.189E-03
DAV:  20    -0.553230760737E+03    0.41399E-05   -0.20436E-07  1344   0.342E-03    0.566E-03
DAV:  21    -0.553230766624E+03   -0.58875E-05   -0.18240E-07  1344   0.210E-03    0.110E-03
DAV:  22    -0.553230765984E+03    0.63983E-06   -0.14880E-07  1344   0.285E-03
```

For each point the next listing has VASP's last cycle, its energy in eV and its stress, and then the largest force. The stress is in kbar, in the order xx, yy, zz, xy, yz, zx, and is positive in compression. Below, stresses are multiplied by −0.1, to be in GPa and positive in tension, and are put in the order xx, yy, zz, yz, xz, xy.

```
point 1
DAV:  22    -0.553230765984E+03    0.63983E-06   -0.14880E-07  1344   0.285E-03
   1 F= -.55323077E+03 E0= -.55323077E+03  d E =-.406498E-51
  in kB      -3.77931    -3.77931    -2.72530     0.00000     0.00000     0.00000
  largest force 49.9 meV/Å
point 2
DAV:  23    -0.553227169858E+03    0.59519E-06   -0.15101E-07  1200   0.313E-03
   1 F= -.55322717E+03 E0= -.55322717E+03  d E =-.370790E-45
  in kB       0.19255     0.19255     1.01636     0.00000    -0.00000    -0.00000
  largest force 54.6 meV/Å
point 3
DAV:  11    -0.553237793378E+03   -0.11238E-05   -0.11195E-05  2280   0.115E-02
   1 F= -.55323779E+03 E0= -.55323779E+03  d E =-.178177E-51
  in kB      -2.20895    -2.20895    -1.85170     0.00000     0.00000     0.00000
  largest force 22.6 meV/Å
point 4
DAV:  12    -0.553238959996E+03   -0.13963E-05   -0.58704E-06  1544   0.134E-02
   1 F= -.55323896E+03 E0= -.55323896E+03  d E =-.371191E-48
  in kB      -1.49680    -1.49680    -1.42241     0.00000    -0.00000     0.00000
  largest force 5.8 meV/Å
point 5
DAV:   5    -0.553238961351E+03   -0.21211E-06   -0.23963E-07  1056   0.404E-03
   1 F= -.55323896E+03 E0= -.55323896E+03  d E =-.404673E-48
  in kB      -1.49276    -1.49276    -1.40752     0.00000    -0.00000     0.00000
  largest force 6.5 meV/Å
point 6
DAV:  11    -0.553239181704E+03    0.44611E-06   -0.37570E-06  1432   0.970E-03
   1 F= -.55323918E+03 E0= -.55323918E+03  d E =-.845262E-49
  in kB      -1.47424    -1.47424    -1.54063     0.00000    -0.00000     0.00000
  largest force 10.0 meV/Å
point 7
DAV:  15    -0.553229790856E+03   -0.80475E-06   -0.44430E-06  1688   0.922E-03
   1 F= -.55322979E+03 E0= -.55322979E+03  d E =-.466952E-53
  in kB      -1.68818    -1.68818    -2.58556     0.00000     0.00000     0.00000
  largest force 50.8 meV/Å
point 8
DAV:  16    -0.553239484537E+03   -0.33915E-06   -0.79762E-07  1104   0.595E-03
   1 F= -.55323948E+03 E0= -.55323948E+03  d E =-.380381E-49
  in kB      -1.46645    -1.46645    -1.63746     0.00000     0.00000     0.00000
  largest force 10.2 meV/Å
point 9
DAV:  14    -0.553237796652E+03   -0.98164E-07   -0.30601E-07  1056   0.380E-03
   1 F= -.55323780E+03 E0= -.55323780E+03  d E =-.238914E-50
  in kB      -1.60349    -1.60349    -1.90658     0.00000     0.00000     0.00000
  largest force 18.5 meV/Å
point 10
DAV:  14    -0.553239499459E+03   -0.21671E-06   -0.47078E-07  1056   0.496E-03
   1 F= -.55323950E+03 E0= -.55323950E+03  d E =-.304030E-49
  in kB      -1.46110    -1.46110    -1.67400     0.00000     0.00000     0.00000
  largest force 10.2 meV/Å
point 11
DAV:  14    -0.553239591473E+03   -0.13784E-07   -0.85112E-08  1008   0.278E-03
   1 F= -.55323959E+03 E0= -.55323959E+03  d E =-.433776E-49
  in kB      -1.46339    -1.46339    -1.64473     0.00000    -0.00000     0.00000
  largest force 2.8 meV/Å
point 12
DAV:  14    -0.553239592544E+03    0.75564E-07   -0.43279E-09   984   0.349E-04
   1 F= -.55323959E+03 E0= -.55323959E+03  d E =-.434304E-49
  in kB      -1.46631    -1.46631    -1.64717     0.00000    -0.00000     0.00000
  largest force 2.0 meV/Å
```

The last point's cell, and its atoms' positions in Å and forces in eV/Å, follow. The atoms are in the order 4 Li, 4 Ga, 4 Pd and 16 I.

```
  volume of cell :      853.26
      direct lattice vectors                 reciprocal lattice vectors
     8.413965092  0.000000000  0.000000000     0.118850030  0.000000000  0.000000000
     0.000000000  8.413965092  0.000000000     0.000000000  0.118850030  0.000000000
     0.000000000  0.000000000 12.052624786     0.000000000  0.000000000  0.082969479

 POSITION                                       TOTAL-FORCE (eV/Angst)
 -----------------------------------------------------------------------------------
      4.20698      6.48823      6.02631        -0.000000     -0.000261     -0.000000
      6.48823      4.20698      9.03947        -0.000261      0.000000     -0.000000
      1.92573      4.20698      3.01316         0.000261      0.000000     -0.000000
      4.20698      1.92573      0.00000        -0.000000      0.000261     -0.000000
      2.24809      0.00000      3.01316         0.000383      0.000000     -0.000000
      6.16587      0.00000      9.03947        -0.000383      0.000000     -0.000000
      0.00000      2.24809      0.00000        -0.000000      0.000383     -0.000000
      0.00000      6.16587      6.02631        -0.000000     -0.000383     -0.000000
      8.13557      0.27840     10.54605         0.001437     -0.001437     -0.000000
      8.13557      8.13557      7.53289         0.001437      0.001437     -0.000000
      0.27840      0.27840      1.50658        -0.001437     -0.001437     -0.000000
      0.27840      8.13557      4.51973        -0.001437      0.001437     -0.000000
      2.02243      4.49015      6.01187        -0.000111      0.001489     -0.000081
      6.39154      3.92381     12.03818         0.000111     -0.001489     -0.000081
      3.92381      2.02243      2.99871        -0.001489     -0.000111     -0.000081
      4.49015      6.39154      9.02503         0.001489      0.000111     -0.000081
      2.28018      0.32361      6.19449         0.000995      0.000084     -0.001350
      0.32361      6.13378      9.20764         0.000084     -0.000995     -0.001350
      6.13378      8.09035      0.16817        -0.000995     -0.000084     -0.001350
      8.09035      2.28018      3.18133        -0.000084      0.000995     -0.001350
      4.49015      2.02243      9.05391         0.001489     -0.000111      0.000081
      3.92381      6.39154      3.02760        -0.001489      0.000111      0.000081
      6.39154      4.49015      6.04075         0.000111      0.001489      0.000081
      2.02243      3.92381      0.01444        -0.000111     -0.001489      0.000081
      6.13378      0.32361      5.85814        -0.000995      0.000084      0.001350
      8.09035      6.13378      2.84498        -0.000084     -0.000995      0.001350
      0.32361      2.28018      8.87130         0.000084      0.000995      0.001350
      2.28018      8.09035     11.88445         0.000995     -0.000084      0.001350
 -----------------------------------------------------------------------------------
    total drift:                               -0.000000      0.000000     -0.000000
```

This is the unstrained structure of polymorph S1. Reduced by its symmetry, with the conventional cell in Å and degrees and one atom of each site, it is:

```
P4322; a 8.414, b 8.414, c 12.053, α 90.0, β 90.0, γ 90.0
Li 4b 0.500 0.771 0.500
Ga 4a 0.267 0.000 0.250
Pd 4c 0.967 0.033 0.875
I 8d 0.240 0.534 0.499
I 8d 0.271 0.038 0.514
Li has 6 I at 2.96–3.01 Å; Ga has 2 I at 2.63 Å; Pd has 4 I at 2.68–2.95 Å.
```

Tensors and directions refer to the frame that has x along a, y along b and z along c. In it the conventional cell's vectors, in Å, are:

```
a = 8.4140 0.0000 0.0000
b = 0.0000 8.4140 0.0000
c = 0.0000 0.0000 12.0526
```

### The strained cells

Hooke's law in Voigt's notation is σ = C ε, where the indices 1 to 6 stand for xx, yy, zz, yz, xz and xy, and a shear is the engineering strain, twice the tensor's entry. The symmetry of this cell leaves 6 independent constants. Each strain gives six stresses, and 2 strains fix them all. Each is taken with both signs, and half the difference of the two stresses is used, which cancels the stress at rest and the term of second order. In each run the first point has the atoms carried along by the strain, and the later ones relax them at a fixed cell. The last geometry is calculated again, from its own orbitals, since the stress settles later than the energy. The forces' change between such repeats is their noise, and can take them a little over the limit.

Strain 1 is ε₁ = 1%, ε₄ = 1.5%.

```
point 1
DAV:  22    -0.553206291741E+03    0.24451E-07   -0.41658E-07  1792   0.485E-03
   1 F= -.55320629E+03 E0= -.55320629E+03  d E =-.859702E-53
  in kB      -8.50679    -3.61718    -4.60066     0.00000    -3.83312     0.00000
  largest force 127.1 meV/Å
point 2
DAV:  11    -0.553222635704E+03    0.55873E-06   -0.13679E-05  3440   0.210E-02
   1 F= -.55322264E+03 E0= -.55322264E+03  d E =-.226992E-52
  in kB      -4.70631    -1.86603    -2.88300     0.00000    -1.83952     0.00000
  largest force 18.0 meV/Å
point 3
DAV:  11    -0.553222911622E+03   -0.44163E-06   -0.93811E-07  1560   0.113E-02
   1 F= -.55322291E+03 E0= -.55322291E+03  d E =-.424113E-52
  in kB      -4.89647    -2.00651    -3.02450     0.00000    -2.00263     0.00000
  largest force 17.5 meV/Å
point 4
DAV:   9    -0.553222908855E+03   -0.12444E-05   -0.10481E-05  3208   0.159E-02
   1 F= -.55322291E+03 E0= -.55322291E+03  d E =-.137500E-51
  in kB      -4.96719    -2.12685    -3.06481     0.00000    -2.01822     0.00000
  largest force 22.3 meV/Å
point 5
DAV:  14    -0.553222980810E+03   -0.62300E-07   -0.10098E-07  1408   0.287E-03
   1 F= -.55322298E+03 E0= -.55322298E+03  d E =-.767862E-51
  in kB      -4.94249    -2.11778    -3.04216     0.00000    -1.96610     0.00000
  largest force 12.9 meV/Å
point 6
DAV:  14    -0.553223031967E+03   -0.18834E-07   -0.11254E-07  1408   0.315E-03
   1 F= -.55322303E+03 E0= -.55322303E+03  d E =-.243915E-50
  in kB      -4.85046    -2.03966    -2.97660     0.00000    -1.93828     0.00000
  largest force 12.9 meV/Å
point 7
DAV:  14    -0.553223035313E+03   -0.23600E-07   -0.76711E-08  1408   0.234E-03
   1 F= -.55322304E+03 E0= -.55322304E+03  d E =-.469197E-50
  in kB      -4.83127    -2.01283    -2.98718     0.00000    -1.95620     0.00000
  largest force 9.4 meV/Å
point 8
DAV:  14    -0.553223083632E+03   -0.91444E-07   -0.11822E-07  1360   0.270E-03
   1 F= -.55322308E+03 E0= -.55322308E+03  d E =-.146361E-49
  in kB      -4.89011    -2.06128    -3.02042     0.00000    -1.97170     0.00000
  largest force 7.8 meV/Å
point 9
DAV:  14    -0.553223074110E+03   -0.20143E-07   -0.83209E-08  1392   0.245E-03
   1 F= -.55322307E+03 E0= -.55322307E+03  d E =-.431446E-49
  in kB      -4.92311    -2.08474    -3.02086     0.00000    -1.97304     0.00000
  largest force 7.9 meV/Å
point 10
DAV:  14    -0.553223117958E+03   -0.40527E-08   -0.10448E-07  1336   0.260E-03
   1 F= -.55322312E+03 E0= -.55322312E+03  d E =-.635719E-49
  in kB      -4.87586    -2.04688    -2.99839     0.00000    -1.96042     0.00000
  largest force 3.2 meV/Å
point 11
DAV:  14    -0.553223117951E+03   -0.36380E-11   -0.37796E-09  1288   0.359E-04
   1 F= -.55322312E+03 E0= -.55322312E+03  d E =-.828644E-49
  in kB      -4.87632    -2.04720    -2.99870     0.00000    -1.96046     0.00000
  largest force 3.2 meV/Å
```

The last point's cell, positions and forces are:

```
  volume of cell :      861.75
      direct lattice vectors                 reciprocal lattice vectors
     8.498104800  0.000000000  0.000000000     0.117673296  0.000000000  0.000000000
    -0.000000000  8.413965100  0.063104700     0.000000000  0.118856715 -0.000891426
    -0.000000000  0.090394700 12.052624800     0.000000000 -0.000622306  0.082974146

 POSITION                                       TOTAL-FORCE (eV/Angst)
 -----------------------------------------------------------------------------------
      4.26187      6.54660      6.08284         0.001933     -0.002335      0.001122
      6.55572      4.27478      9.07102         0.001223     -0.000000     -0.000000
      1.91182      4.22958      3.04471         0.000328     -0.000000      0.000000
      4.26187      2.00296     12.05920         0.001933      0.002335     -0.001122
      2.25245      0.02260      3.01316        -0.000525     -0.000000     -0.000000
      6.23374      0.06780      9.03947        -0.000408     -0.000000     -0.000000
      0.01167      2.33673     12.02485        -0.000237      0.000048      0.000318
      0.01167      6.21282      6.11719        -0.000237     -0.000048     -0.000318
      8.20541      0.34485     10.54544        -0.000255      0.000525     -0.000068
      8.20541      8.20470      7.59660        -0.000255     -0.000525      0.000068
      0.28474      0.29272      1.49727        -0.000276     -0.000358     -0.000574
      0.28474      8.16644      4.59215        -0.000276      0.000358      0.000574
      2.03607      4.53949      6.06843         0.000015     -0.000065     -0.000031
      6.47575      4.00100     12.04854        -0.000345      0.000120     -0.000053
      3.93526      2.04186      2.99973        -0.000036      0.000183      0.000136
      4.55553      6.45904      9.08565        -0.000182      0.000153     -0.000102
      2.28894      0.36650      6.19945        -0.000186     -0.000277      0.000020
      0.32862      6.20288      9.26079        -0.000185     -0.000114      0.000048
      6.19976      8.08691      0.23292        -0.000247     -0.000245     -0.000166
      8.17719      2.29271      3.18353        -0.000306      0.000183      0.000312
      4.55553      2.09051      9.05640        -0.000182     -0.000153      0.000102
      3.93526      6.41730      3.08969        -0.000036     -0.000183     -0.000136
      6.47575      4.54856      6.09350        -0.000345     -0.000120      0.000053
      2.03607      4.01006     12.07361         0.000015      0.000065      0.000031
      6.19976      0.37225      5.85650        -0.000247      0.000245      0.000166
      8.17719      6.16646      2.90589        -0.000306     -0.000183     -0.000312
      0.32862      2.34667      8.88125        -0.000185      0.000114     -0.000048
      2.28894      8.18306     11.94259        -0.000186      0.000277     -0.000020
 -----------------------------------------------------------------------------------
    total drift:                                0.003841      0.000000      0.000003
```

Strain 1 reversed is ε₁ = −1%, ε₄ = −1.5%.

```
point 1
DAV:  18    -0.553202063585E+03   -0.40625E-07   -0.10635E-06  1952   0.429E-03
   1 F= -.55320206E+03 E0= -.55320206E+03  d E =-.235626E-44
  in kB       6.18136     1.01832     1.64652     0.00000     3.98727     0.00000
  largest force 137.3 meV/Å
point 2
DAV:  14    -0.553218856043E+03    0.47898E-06   -0.18025E-06  1808   0.656E-03
   1 F= -.55321886E+03 E0= -.55321886E+03  d E =-.307165E-48
  in kB       2.47918    -0.70670     0.15870     0.00000     1.98292     0.00000
  largest force 12.6 meV/Å
point 3
DAV:  10    -0.553218915559E+03   -0.13948E-05   -0.81920E-07  1744   0.837E-03
   1 F= -.55321892E+03 E0= -.55321892E+03  d E =-.432313E-48
  in kB       2.43593    -0.75619     0.06130     0.00000     2.05632     0.00000
  largest force 13.0 meV/Å
point 4
DAV:   9    -0.553219084418E+03   -0.43826E-06   -0.52475E-06  2160   0.110E-02
   1 F= -.55321908E+03 E0= -.55321908E+03  d E =-.970290E-48
  in kB       2.51603    -0.72009     0.05281     0.00000     2.10512     0.00000
  largest force 10.6 meV/Å
point 5
DAV:  14    -0.553218921245E+03   -0.91946E-07   -0.11751E-07  1408   0.253E-03
   1 F= -.55321892E+03 E0= -.55321892E+03  d E =-.187942E-47
  in kB       2.55253    -0.67399     0.13470     0.00000     2.19053     0.00000
  largest force 6.8 meV/Å
point 6
DAV:  14    -0.553219144279E+03   -0.12454E-06   -0.10106E-07  1392   0.237E-03
   1 F= -.55321914E+03 E0= -.55321914E+03  d E =-.100711E-47
  in kB       2.50901    -0.71458     0.07254     0.00000     2.11237     0.00000
  largest force 4.9 meV/Å
point 7
DAV:  14    -0.553219120447E+03   -0.10052E-07   -0.64938E-08  1344   0.223E-03
   1 F= -.55321912E+03 E0= -.55321912E+03  d E =-.631379E-48
  in kB       2.50779    -0.70860     0.09562     0.00000     2.10373     0.00000
  largest force 6.8 meV/Å
point 8
DAV:  14    -0.553219151244E+03   -0.48749E-08   -0.10327E-07  1336   0.247E-03
   1 F= -.55321915E+03 E0= -.55321915E+03  d E =-.852168E-48
  in kB       2.50878    -0.70726     0.08708     0.00000     2.11499     0.00000
  largest force 5.9 meV/Å
point 9
DAV:  14    -0.553219116520E+03    0.21209E-08   -0.71003E-08  1360   0.244E-03
   1 F= -.55321912E+03 E0= -.55321912E+03  d E =-.940102E-48
  in kB       2.53026    -0.73295     0.05931     0.00000     2.13435     0.00000
  largest force 9.3 meV/Å
point 10
DAV:  14    -0.553219152069E+03   -0.94769E-08   -0.53469E-08  1336   0.191E-03
   1 F= -.55321915E+03 E0= -.55321915E+03  d E =-.822364E-48
  in kB       2.52251    -0.71237     0.08444     0.00000     2.11841     0.00000
  largest force 1.6 meV/Å
point 11
DAV:  14    -0.553219152086E+03   -0.16698E-08   -0.18500E-09  1336   0.279E-04
   1 F= -.55321915E+03 E0= -.55321915E+03  d E =-.821896E-48
  in kB       2.52271    -0.71250     0.08443     0.00000     2.11849     0.00000
  largest force 1.7 meV/Å
```

The last point's cell, positions and forces are:

```
  volume of cell :      844.68
      direct lattice vectors                 reciprocal lattice vectors
     8.329825400  0.000000000  0.000000000     0.120050536  0.000000000  0.000000000
     0.000000000  8.413965100 -0.063104700    -0.000000000  0.118856715  0.000891426
    -0.000000000 -0.090394700 12.052624800    -0.000000000  0.000622306  0.082974146

 POSITION                                       TOTAL-FORCE (eV/Angst)
 -----------------------------------------------------------------------------------
      4.16425      6.44806      5.96029         0.000944     -0.000674     -0.000821
      6.41445      4.13919      9.00792        -0.000246     -0.000000      0.000000
      1.92243      4.18438      2.98160        -0.000256     -0.000000     -0.000000
      4.16425      1.92071      0.00292         0.000944      0.000674      0.000821
      2.23782     -0.02260      3.01316        -0.000230     -0.000000     -0.000000
      6.09897     -0.06780      9.03947         0.000021     -0.000000      0.000000
      8.32311      2.24639      0.02167        -0.000360     -0.000064     -0.000104
      8.32311      6.12237      5.94154        -0.000360      0.000064      0.000104
      8.06773      0.20657     10.54433         0.001599     -0.000029     -0.000440
      8.06773      8.07180      7.47150         0.001599      0.000029      0.000440
      0.26921      0.26097      1.51292         0.000447      0.001345      0.000491
      0.26921      8.10780      4.45028         0.000447     -0.001345     -0.000491
      2.01255      4.44656      5.95508        -0.000253      0.000001      0.000068
      6.30974      3.92996     -0.02537        -0.000291      0.000044     -0.000092
      3.90664      2.00204      2.99732        -0.000265      0.000053      0.000024
      4.42536      6.32552      8.95981        -0.000239      0.000113     -0.000033
      2.26960      0.28871      6.18886        -0.000245     -0.000090     -0.000028
      0.31984      6.06169      9.14854        -0.000298      0.000040     -0.000114
      6.06934      8.08300      0.09916        -0.000376     -0.000076     -0.000007
      7.99946      2.26627      3.17406        -0.000306     -0.000049      0.000086
      4.42536      1.95286      9.05602        -0.000239     -0.000113      0.000033
      3.90664      6.36673      2.96589        -0.000265     -0.000053     -0.000024
      6.30974      4.43881      5.98858        -0.000291     -0.000044      0.000092
      2.01255      3.92221      0.00812        -0.000253     -0.000001     -0.000068
      6.06934      0.28577      5.86405        -0.000376      0.000076      0.000007
      7.99946      6.10250      2.78915        -0.000306      0.000049     -0.000086
      0.31984      2.21668      8.86730        -0.000298     -0.000040      0.000114
      2.26960      7.98966     11.82697        -0.000245      0.000090      0.000028
 -----------------------------------------------------------------------------------
    total drift:                                0.007790      0.000000     -0.000000
```

Strain 2 is ε₃ = 1%, ε₆ = 1.5%.

```
point 1
DAV:  14    -0.553211888426E+03   -0.11932E-05   -0.15757E-06  2056   0.601E-03
   1 F= -.55321189E+03 E0= -.55321189E+03  d E =-.841658E-57
  in kB      -4.38048    -4.38048    -6.38555    -3.75841     0.00000     0.00000
  largest force 138.8 meV/Å
point 2
DAV:  12    -0.553229419999E+03    0.49062E-07   -0.69538E-06  2496   0.348E-02
   1 F= -.55322942E+03 E0= -.55322942E+03  d E =-.266283E-51
  in kB      -2.82958    -2.82958    -3.99661    -0.68236     0.00000     0.00000
  largest force 16.7 meV/Å
point 3
DAV:  11    -0.553229545029E+03   -0.60461E-06   -0.54619E-07  1624   0.614E-03
   1 F= -.55322955E+03 E0= -.55322955E+03  d E =-.351640E-47
  in kB      -2.83087    -2.83087    -3.95016    -0.70773     0.00000     0.00000
  largest force 15.9 meV/Å
point 4
DAV:  10    -0.553229913153E+03   -0.52037E-06   -0.37635E-06  2056   0.100E-02
   1 F= -.55322991E+03 E0= -.55322991E+03  d E =-.322834E-44
  in kB      -2.93761    -2.93761    -4.01163    -0.85543     0.00000     0.00000
  largest force 8.2 meV/Å
point 5
DAV:  14    -0.553229862827E+03   -0.28613E-07   -0.15838E-07  1400   0.307E-03
   1 F= -.55322986E+03 E0= -.55322986E+03  d E =-.902125E-44
  in kB      -2.89699    -2.89699    -4.00625    -0.81597     0.00000     0.00000
  largest force 8.8 meV/Å
point 6
DAV:  14    -0.553229945977E+03   -0.80836E-08   -0.33873E-08  1360   0.123E-03
   1 F= -.55322995E+03 E0= -.55322995E+03  d E =-.138643E-43
  in kB      -2.87690    -2.87690    -3.96984    -0.79229     0.00000     0.00000
  largest force 7.3 meV/Å
point 7
DAV:  14    -0.553229960660E+03   -0.21128E-06   -0.89761E-08  1360   0.188E-03
   1 F= -.55322996E+03 E0= -.55322996E+03  d E =-.370164E-43
  in kB      -2.88315    -2.88315    -3.99120    -0.81191     0.00000     0.00000
  largest force 7.6 meV/Å
point 8
DAV:  14    -0.553229986852E+03   -0.69445E-07   -0.74069E-08  1360   0.228E-03
   1 F= -.55322999E+03 E0= -.55322999E+03  d E =-.391216E-43
  in kB      -2.88665    -2.88665    -3.99023    -0.81055     0.00000     0.00000
  largest force 3.2 meV/Å
point 9
DAV:  14    -0.553229993787E+03    0.14988E-08   -0.98667E-08  1360   0.289E-03
   1 F= -.55322999E+03 E0= -.55322999E+03  d E =-.315578E-43
  in kB      -2.88071    -2.88071    -3.98915    -0.80625     0.00000     0.00000
  largest force 1.7 meV/Å
point 10
DAV:  14    -0.553229993616E+03   -0.16298E-08   -0.87851E-09  1264   0.607E-04
   1 F= -.55322999E+03 E0= -.55322999E+03  d E =-.317201E-43
  in kB      -2.88185    -2.88185    -3.99030    -0.80627     0.00000     0.00000
  largest force 1.6 meV/Å
```

The last point's cell, positions and forces are:

```
  volume of cell :      861.75
      direct lattice vectors                 reciprocal lattice vectors
     8.413965100  0.063104700  0.000000000     0.118856715 -0.000891425  0.000000000
     0.063104700  8.413965100  0.000000000    -0.000891425  0.118856715  0.000000000
     0.000000000  0.000000000 12.173151000     0.000000000  0.000000000  0.082147999

 POSITION                                       TOTAL-FORCE (eV/Angst)
 -----------------------------------------------------------------------------------
      4.27263      6.54030      6.08477        -0.001139     -0.000854     -0.000752
      6.54030      4.27263      9.13167        -0.000854     -0.001139      0.000752
      1.93677      4.20444      3.04509         0.000854      0.001139      0.000752
      4.20444      1.93677     12.17135         0.001139      0.000854     -0.000752
      2.29274      8.40830      3.03426        -0.000061     -0.000616      0.000398
      6.18433      0.06877      9.12084         0.000061      0.000616      0.000398
      8.40830      2.29274      0.00902        -0.000616     -0.000061     -0.000398
      0.06877      6.18433      6.09560         0.000616      0.000061     -0.000398
      8.13981      0.33726     10.65151         0.000492     -0.000492      0.000000
      8.21086      8.21086      7.60822        -0.000616     -0.000616      0.000000
      0.26621      0.26621      1.52164         0.000616      0.000616      0.000000
      0.33726      8.13981      4.56493        -0.000492      0.000492      0.000000
      2.08818      4.50936      6.07129        -0.000100      0.000080      0.000299
      6.38889      3.96770     12.15787         0.000100     -0.000080      0.000299
      3.91434      2.01158      3.01608         0.000113      0.000085     -0.000090
      4.56273      6.46549      9.10265        -0.000113     -0.000085     -0.000090
      2.27031      0.34684      6.24098        -0.000062      0.000089      0.000016
      0.39435      6.14270      9.28818        -0.000136     -0.000085     -0.000077
      6.20676      8.13023      0.15440         0.000062     -0.000089      0.000016
      8.08272      2.33437      3.20160         0.000136      0.000085     -0.000077
      4.50936      2.08818      9.14514         0.000080     -0.000100     -0.000299
      3.96770      6.38889      3.05857        -0.000080      0.000100     -0.000299
      6.46549      4.56273      6.11378        -0.000085     -0.000113      0.000090
      2.01158      3.91434      0.02721         0.000085      0.000113      0.000090
      6.14270      0.39435      5.92826        -0.000085     -0.000136      0.000077
      8.13023      6.20676      2.88889        -0.000089      0.000062     -0.000016
      0.34684      2.27031      8.97546         0.000089     -0.000062     -0.000016
      2.33437      8.08272     12.01484         0.000085      0.000136      0.000077
 -----------------------------------------------------------------------------------
    total drift:                               -0.000000      0.000000      0.000000
```

Strain 2 reversed is ε₃ = −1%, ε₆ = −1.5%.

```
point 1
DAV:  18    -0.553209753789E+03   -0.58515E-06   -0.30056E-07  1976   0.356E-03
   1 F= -.55320975E+03 E0= -.55320975E+03  d E =-.195696E-54
  in kB       1.86039     1.86039     3.62669     3.92667     0.00000     0.00000
  largest force 140.2 meV/Å
point 2
DAV:  12    -0.553227011153E+03    0.62627E-06   -0.12613E-06  1848   0.813E-03
   1 F= -.55322701E+03 E0= -.55322701E+03  d E =-.322458E-44
  in kB       0.34897     0.34897     1.37300     0.99048     0.00000     0.00000
  largest force 13.5 meV/Å
point 3
DAV:  13    -0.553227228973E+03   -0.10473E-06   -0.33573E-07  1656   0.430E-03
   1 F= -.55322723E+03 E0= -.55322723E+03  d E =-.590048E-42
  in kB       0.21065     0.21065     1.32423     0.98365     0.00000     0.00000
  largest force 5.0 meV/Å
point 4
DAV:  10    -0.553227301158E+03   -0.10343E-05   -0.10254E-05  2936   0.137E-02
   1 F= -.55322730E+03 E0= -.55322730E+03  d E =-.108771E-41
  in kB       0.19877     0.19877     1.34622     1.03156     0.00000     0.00000
  largest force 5.6 meV/Å
point 5
DAV:  14    -0.553227264428E+03    0.29071E-07   -0.12043E-07  1408   0.301E-03
   1 F= -.55322726E+03 E0= -.55322726E+03  d E =-.255624E-41
  in kB       0.19405     0.19405     1.33011     1.04089     0.00000     0.00000
  largest force 8.3 meV/Å
point 6
DAV:  14    -0.553227355996E+03   -0.20460E-07   -0.19161E-07  1360   0.320E-03
   1 F= -.55322736E+03 E0= -.55322736E+03  d E =-.150204E-41
  in kB       0.21940     0.21940     1.33955     1.01773     0.00000     0.00000
  largest force 1.7 meV/Å
point 7
DAV:  14    -0.553227355991E+03   -0.64392E-09   -0.17377E-08  1360   0.834E-04
   1 F= -.55322736E+03 E0= -.55322736E+03  d E =-.150705E-41
  in kB       0.21712     0.21712     1.33698     1.01789     0.00000     0.00000
  largest force 1.3 meV/Å
```

The last point's cell, positions and forces are:

```
  volume of cell :      844.68
      direct lattice vectors                 reciprocal lattice vectors
     8.413965100 -0.063104700  0.000000000     0.118856715  0.000891425 -0.000000000
    -0.063104700  8.413965100  0.000000000     0.000891425  0.118856715 -0.000000000
     0.000000000  0.000000000 11.932098600    -0.000000000 -0.000000000  0.083807554

 POSITION                                       TOTAL-FORCE (eV/Angst)
 -----------------------------------------------------------------------------------
      4.14568      6.45097      5.97085         0.000214      0.000299     -0.001034
      6.45097      4.14568      8.94428         0.000299      0.000214      0.001034
      1.89989      4.20518      2.97823        -0.000299     -0.000214      0.001034
      4.20518      1.89989      0.00480        -0.000214     -0.000299     -0.001034
      2.26192     -0.00342      2.98403         0.000046     -0.000458      0.000817
      6.08894      8.35428      8.95008        -0.000046      0.000458      0.000817
     -0.00342      2.26192     11.93109        -0.000458      0.000046     -0.000817
      8.35428      6.08894      5.96504         0.000458     -0.000046     -0.000817
      8.13060      0.22026     10.44059         0.000402     -0.000402     -0.000000
      8.06895      8.06895      7.45756         0.000929      0.000929     -0.000000
      0.28191      0.28191      1.49151        -0.000929     -0.000929     -0.000000
      0.22026      8.13060      4.47454        -0.000402      0.000402     -0.000000
      1.96375      4.47572      5.95258        -0.000068      0.000158      0.000024
      6.38711      3.87514     11.91863         0.000068     -0.000158      0.000024
      3.92546      2.02690      2.97882         0.000078      0.000097      0.000262
      4.42540      6.32396      8.94487        -0.000078     -0.000097      0.000262
      2.29093      0.30722      6.14420         0.000340      0.000015      0.000233
      0.26126      6.12790      9.12285         0.000283     -0.000122      0.000111
      6.05993      8.04364      0.17815        -0.000340     -0.000015      0.000233
      8.08960      2.22296      3.15680        -0.000283      0.000122      0.000111
      4.47572      1.96375      8.96254         0.000158     -0.000068     -0.000024
      3.87514      6.38711      2.99650        -0.000158      0.000068     -0.000024
      6.32396      4.42540      5.97025        -0.000097     -0.000078     -0.000262
      2.02690      3.92546      0.00421         0.000097      0.000078     -0.000262
      6.12790      0.26126      5.79228        -0.000122      0.000283     -0.000111
      8.04364      6.05993      2.80487        -0.000015     -0.000340     -0.000233
      0.30722      2.29093      8.77092         0.000015      0.000340     -0.000233
      2.22296      8.08960     11.75833         0.000122     -0.000283     -0.000111
 -----------------------------------------------------------------------------------
    total drift:                               -0.000000      0.000000      0.000000
```

### From the stresses to their changes

With a finite basis, VASP's normal stresses carry an offset, which its energies don't, and which falls as one over the volume. It can be read from any strain that changes the volume, provided that both its cells settled and stayed in the same state. Between the two signs, Simpson's rule gives the work per volume as (σ₊ + 4σ₀ + σ₋)·ε/3, and the excess of that over the rise in energy per volume, divided by the change in relative volume, is the offset.

| strain | work (MPa) | rise in energy (MPa) | change in relative volume | offset (GPa) |
| --- | --- | --- | --- | --- |
| 1 | 2.66 | -0.74 | 0.020 | 0.170 |
| 2 | 2.97 | -0.50 | 0.020 | 0.174 |

Their median, 0.172 GPa, times the unstrained volume over the cell's own, is taken off every normal stress from here on. The values span 0.003 GPa. That leaves the unstrained cell with a stress of -0.025 -0.025 -0.007 0.000 0.000 0.000 GPa.

Strain 1. Less the offset, the relaxed stress is 0.317 0.035 0.130 0.196 0.000 0.000 GPa, and the opposite strain's -0.426 -0.102 -0.182 -0.212 0.000 0.000. Half their difference is 0.372 0.068 0.156 0.204 0.000 0.000 GPa. From the first points, with the atoms clamped, it is 0.736 0.233 0.314 0.391 0.000 0.000 GPa. The atoms relaxed away from where the strain put them. Taking half the difference between the two signs, the root mean square and the largest shift of each element are, in mÅ: Li 16.4 and 24.6; Ga 31.2 and 42.6; Pd 14.2 and 16.1; I 21.2 and 28.7.

Strain 2. Less the offset, the relaxed stress is 0.118 0.118 0.229 0.000 0.000 0.081 GPa, and the opposite strain's -0.195 -0.195 -0.307 0.000 0.000 -0.102. Half their difference is 0.157 0.157 0.268 0.000 0.000 0.091 GPa. From the first points, with the atoms clamped, it is 0.314 0.314 0.502 0.000 0.000 0.384 GPa. The atoms relaxed away from where the strain put them. Taking half the difference between the two signs, the root mean square and the largest shift of each element are, in mÅ: Li 20.1 and 20.1; Ga 24.7 and 24.7; Pd 10.3 and 14.1; I 30.2 and 44.0.

### Checks

The energies give a second estimate of each strain's stiffness, ε·Cε/|ε|², which owes nothing to the stresses. It can be much noisier, since the number of plane waves changes in steps with the cell, and so is only a check against gross errors. The sag is the work done on a cell, by the trapezoid rule, less its rise in energy, as a mean over the two signs. It is near zero if the response is linear, and large if the atoms or electrons fell into another state.

| strain | stiffness from the stresses (GPa) | from the energies (GPa) | mean sag (meV/atom) | largest shift of an atom (mÅ) | largest stress that the fit misses (GPa) |
| --- | --- | --- | --- | --- | --- |
| 1 | 20.8 | 21.3 | -0.015 | 46.2 | 0.001 |
| 2 | 12.5 | 12.6 | -0.005 | 48.9 | 0.000 |

To test the strain's size, strain 2 was repeated at half of it.

For ε₃ = 0.5%, ε₆ = 0.75%, the points were:

```
point 1
DAV:  19    -0.553232530562E+03    0.43227E-06   -0.25785E-07  1808   0.360E-03
   1 F= -.55323253E+03 E0= -.55323253E+03  d E =-.248440E-49
  in kB      -2.97046    -2.97046    -4.07763    -1.90410     0.00000     0.00000
  largest force 68.4 meV/Å
point 2
DAV:  14    -0.553236692622E+03    0.20585E-06   -0.81611E-07  1696   0.120E-02
   1 F= -.55323669E+03 E0= -.55323669E+03  d E =-.110786E-42
  in kB      -2.19645    -2.19645    -2.85908    -0.39792     0.00000     0.00000
  largest force 9.4 meV/Å
point 3
DAV:   8    -0.553236795437E+03    0.36764E-06   -0.18861E-06  1904   0.191E-02
   1 F= -.55323680E+03 E0= -.55323680E+03  d E =-.399079E-42
  in kB      -2.25377    -2.25377    -2.88194    -0.45081     0.00000     0.00000
  largest force 14.9 meV/Å
point 4
DAV:  10    -0.553236835110E+03   -0.13110E-06   -0.76310E-06  2864   0.124E-02
   1 F= -.55323684E+03 E0= -.55323684E+03  d E =-.512463E-43
  in kB      -2.25386    -2.25386    -2.93693    -0.51166     0.00000     0.00000
  largest force 9.5 meV/Å
point 5
DAV:  14    -0.553236874353E+03    0.39141E-07   -0.90890E-08  1408   0.243E-03
   1 F= -.55323687E+03 E0= -.55323687E+03  d E =-.361635E-43
  in kB      -2.25996    -2.25996    -2.95506    -0.52443     0.00000     0.00000
  largest force 5.9 meV/Å
point 6
DAV:  14    -0.553236926291E+03   -0.62970E-07   -0.79142E-08  1360   0.254E-03
   1 F= -.55323693E+03 E0= -.55323693E+03  d E =-.687892E-43
  in kB      -2.23993    -2.23993    -2.91682    -0.48323     0.00000     0.00000
  largest force 1.9 meV/Å
point 7
DAV:  14    -0.553236927092E+03   -0.14385E-07   -0.41242E-09  1360   0.402E-04
   1 F= -.55323693E+03 E0= -.55323693E+03  d E =-.727677E-43
  in kB      -2.23904    -2.23904    -2.91605    -0.48305     0.00000     0.00000
  largest force 1.9 meV/Å
```

For ε₃ = −0.5%, ε₆ = −0.75%, the points were:

```
point 1
DAV:  17    -0.553232068087E+03   -0.24544E-06   -0.27172E-07  1912   0.385E-03
   1 F= -.55323207E+03 E0= -.55323207E+03  d E =-.583731E-46
  in kB       0.15448     0.15448     0.93527     1.94733     0.00000     0.00000
  largest force 69.1 meV/Å
point 2
DAV:  12    -0.553236278100E+03    0.14133E-06   -0.12708E-06  1792   0.909E-03
   1 F= -.55323628E+03 E0= -.55323628E+03  d E =-.516199E-43
  in kB      -0.63097    -0.63097    -0.20468     0.45325     0.00000     0.00000
  largest force 8.4 meV/Å
point 3
DAV:  10    -0.553236313650E+03   -0.12029E-05   -0.77239E-06  2640   0.136E-02
   1 F= -.55323631E+03 E0= -.55323631E+03  d E =-.173612E-42
  in kB      -0.70992    -0.70992    -0.24774     0.48845     0.00000     0.00000
  largest force 6.9 meV/Å
point 4
DAV:  10    -0.553236364537E+03   -0.32449E-06   -0.10847E-05  2976   0.169E-02
   1 F= -.55323636E+03 E0= -.55323636E+03  d E =-.485006E-42
  in kB      -0.71674    -0.71674    -0.25612     0.49654     0.00000     0.00000
  largest force 8.5 meV/Å
point 5
DAV:  14    -0.553236361260E+03   -0.75030E-07   -0.10120E-07  1408   0.288E-03
   1 F= -.55323636E+03 E0= -.55323636E+03  d E =-.820450E-42
  in kB      -0.67705    -0.67705    -0.20478     0.51426     0.00000     0.00000
  largest force 9.2 meV/Å
point 6
DAV:  14    -0.553236386441E+03    0.18335E-08   -0.76051E-08  1360   0.254E-03
   1 F= -.55323639E+03 E0= -.55323639E+03  d E =-.483581E-42
  in kB      -0.67429    -0.67429    -0.20220     0.48291     0.00000     0.00000
  largest force 4.6 meV/Å
point 7
DAV:  14    -0.553236398185E+03   -0.20482E-07   -0.49987E-08  1360   0.170E-03
   1 F= -.55323640E+03 E0= -.55323640E+03  d E =-.663455E-42
  in kB      -0.69137    -0.69137    -0.22928     0.48296     0.00000     0.00000
  largest force 3.7 meV/Å
point 8
DAV:  14    -0.553236410185E+03   -0.25757E-07   -0.73164E-08  1360   0.215E-03
   1 F= -.55323641E+03 E0= -.55323641E+03  d E =-.690936E-42
  in kB      -0.69158    -0.69158    -0.20939     0.50001     0.00000     0.00000
  largest force 1.7 meV/Å
point 9
DAV:  14    -0.553236410225E+03    0.14479E-08   -0.40629E-09  1312   0.443E-04
   1 F= -.55323641E+03 E0= -.55323641E+03  d E =-.690999E-42
  in kB      -0.68925    -0.68925    -0.20700     0.50000     0.00000     0.00000
  largest force 1.2 meV/Å
```

Less the offset, the relaxed stress is 0.053 0.053 0.121 0.000 0.000 0.048 GPa, and the opposite strain's -0.104 -0.104 -0.152 0.000 0.000 -0.050. Half their difference is 0.078 0.078 0.136 0.000 0.000 0.049 GPa. Doubled, that is 0.157 0.157 0.273 0.000 0.000 0.098 GPa, against the whole strain's 0.157 0.157 0.268 0.000 0.000 0.091. The difference has a part of 0.0015 GPa that is common to the three normal stresses, and at most 0.0071 GPa besides. The first is read as noise in the pressure, which any strain would have, and over a normal strain of 1% it is 0.15 GPa in a constant. The second holds noise as well as any curvature, and over the whole strain's smallest component, 1%, it is 0.71 GPa.

### The tensor

A least-squares fit of a tensor with the crystal's symmetry to all these stresses has 2 to spare. It leaves at most 0.05 GPa unexplained in a constant, and a standard deviation of 0.05 GPa. With the atoms relaxed it is, in GPa:

```
    37.2      6.8     15.6      0.0      0.0      0.0
     6.8     37.2     15.6      0.0      0.0      0.0
    15.6     15.6     26.8      0.0      0.0      0.0
     0.0      0.0      0.0     13.6      0.0      0.0
     0.0      0.0      0.0      0.0     13.6      0.0
     0.0      0.0      0.0      0.0      0.0      6.1
```

With the atoms clamped it is:

```
    73.6     23.3     31.4      0.0      0.0      0.0
    23.3     73.6     31.4      0.0      0.0      0.0
    31.4     31.4     50.2      0.0      0.0      0.0
     0.0      0.0      0.0     26.1      0.0      0.0
     0.0      0.0      0.0      0.0     26.1      0.0
     0.0      0.0      0.0      0.0      0.0     25.6
```

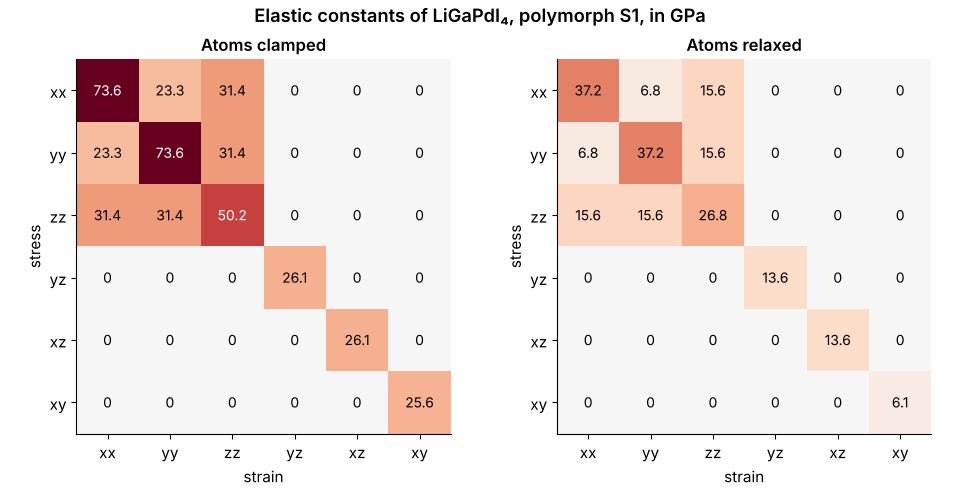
The elastic constants of polymorph S1 in GPa, with the atoms carried along by the strain (left) and after they relax (right). The atoms' own relaxation lowers the six diagonal constants by 47 to 76%.

The error bar of a constant is taken as the root of the summed squares of the fit's scatter and the change with the size of the strain, which is √(0.05² + 0.71²) = 0.71 GPa. A constant with an index of 1, 2 or 3 also has the noise in the pressure, which makes √(0.71² + 0.15²) = 0.73 GPa. It covers those alone, as far as the runs here test them. It leaves out the k-mesh, which wasn't tested, the cutoff, the Fourier grids, the limit on forces, the stress left in the unstrained cell, the functional's error and the effect of temperature.

A crystal is mechanically stable if every strain costs energy, which needs all six eigenvalues to be positive in Kelvin's form, where each shear's row and column is multiplied by √2. They are 11.7, 12.2, 27.2, 27.2, 30.3 and 59.1 GPa. It is mechanically stable, since the tensor's least eigenvalue is 11.7 GPa, for a strain in the proportions ε₁ = −0.48, ε₂ = −0.48, ε₃ = 1. This tests uniform strains only. The atoms relax within each strained cell's own size and symmetry, so an unstable vibration need not show.

### A polycrystal's moduli

The compliance is the tensor's inverse. In 1/TPa it is:

```
   35.90     2.92   -22.65     0.00     0.00     0.00
    2.92    35.90   -22.65     0.00     0.00     0.00
  -22.65   -22.65    63.73     0.00     0.00     0.00
    0.00     0.00     0.00    73.55     0.00     0.00
    0.00     0.00     0.00     0.00    73.55     0.00
    0.00     0.00     0.00     0.00     0.00   164.46
```

Voigt's bound gives every grain the same strain. With A = C₁₁ + C₂₂ + C₃₃ = 101.1, B = C₁₂ + C₁₃ + C₂₃ = 38.1 and D = C₄₄ + C₅₅ + C₆₆ = 33.3 GPa, the bulk modulus is (A + 2B)/9 = 19.7 GPa and the shear modulus (A − B + 3D)/15 = 10.9 GPa. Reuss's bound gives every grain the same stress. The same sums of the compliance are A′ = 135.52, B′ = -42.37 and D′ = 311.56 per TPa, so the bulk modulus is 1/(A′ + 2B′) = 19.7 GPa and the shear modulus 15/(4A′ − 4B′ + 3D′) = 9.1 GPa.

Hill's means of the two bounds are K = 19.7 GPa and G = 10.0 GPa. Young's modulus is then 9KG/(3K + G) = 25.6 GPa, and Poisson's ratio (3K − 2G)/(6K + 2G) = 0.283. The universal index of anisotropy comes from the ratios of the bounds, as 5 × 10.856/9.112 + 19.711/19.695 − 6 = 0.96, where an isotropic solid has 0.

Pugh's ratio K/G is 1.97. The larger it is, the more easily the crystal shears for its resistance to compression.

### How it depends on direction

Written with four indices, C_ijkl is the entry of Voigt's matrix, and S_ijkl is that of the compliance above, halved for each of its two pairs of indices that is a shear. Along a unit vector n, Young's modulus is 1/(S_ijkl n_i n_j n_k n_l), and the linear compressibility, by which a pressure shortens that direction, is S_ijkk n_i n_j. The shear modulus and Poisson's ratio also depend on a second direction at right angles, so the table has their ranges. The squares of the three sound speeds are the eigenvalues of C_ijkl n_j n_l over the density. The directions are those of the conventional cell.

| direction | Young's modulus (GPa) | linear compressibility (1/TPa) | shear modulus (GPa) | Poisson's ratio | sound speeds (km/s) |
| --- | --- | --- | --- | --- | --- |
| [1 0 0] | 27.9 | 16.17 | 6.1 to 13.6 | -0.08 to 0.63 | 1.06, 1.59, 2.63 |
| [0 0 1] | 15.7 | 18.43 | 13.6 | 0.36 | 1.59, 1.59, 2.23 |
| [1 1 0] | 16.5 | 16.17 | 13.6 to 15.2 | 0.36 to 0.37 | 1.59, 1.68, 2.29 |
| [1 0 1] | 25.7 | 17.69 | 7.3 to 9.7 | 0.18 to 0.37 | 1.23, 1.44, 2.57 |
| [1 1 1] | 26.2 | 17.32 | 5.9 to 14.3 | -0.04 to 0.58 | 1.05, 1.63, 2.56 |

Over all directions, given as Cartesian unit vectors, Young's modulus runs from 15.7 GPa along (0.00, 0.00, 1.00) to 34.2 GPa along (0.00, 0.83, 0.55), and the linear compressibility runs from 16.17 per TPa along (1.00, 0.00, 0.00) to 18.43 per TPa along (0.00, 0.00, 1.00). The shear modulus runs from 5.9 to 15.2 GPa, and Poisson's ratio from -0.08 to 0.63. For some directions of pull it widens sideways, with a negative Poisson's ratio.

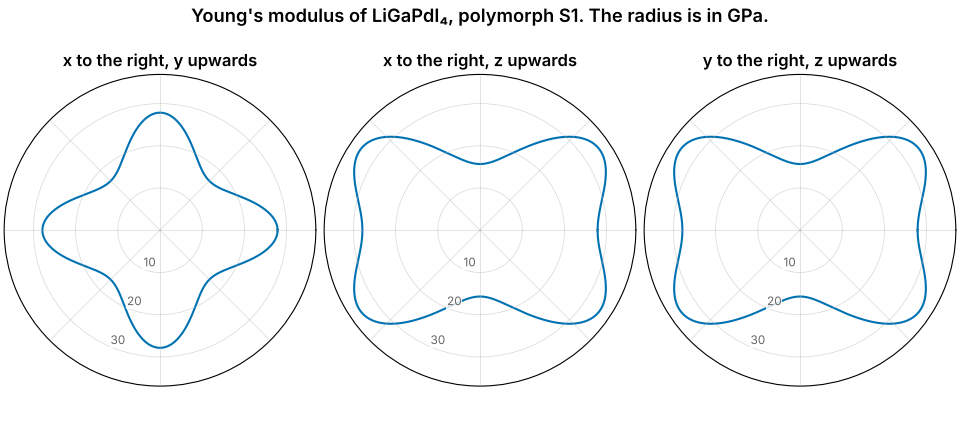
Young's modulus of polymorph S1 along each direction in the three Cartesian planes. An isotropic solid would give three equal circles. Over all directions, in these planes or not, it runs from 15.7 to 34.2 GPa.

### Sound and the Debye temperature

With the standard atomic masses, the cell's 2762.80 u in 853.26 Å³ make a density ρ of 5.377 g/cm³. In a polycrystal the longitudinal speed is √((K + 4G/3)/ρ) = 2.478 km/s and the transverse √(G/ρ) = 1.363 km/s. With these as v_l and v_t, Debye's mean speed is v = [(2/v_t³ + 1/v_l³)/3]^(−1/3) = 1.519 km/s. Averaging the single crystal's own 1/v³ over directions gives 1.498 km/s instead. With 28 atoms in the cell, Debye's wave number is k_D = (6π² N/V)^(1/3) = 1.2479 per Å, and the Debye temperature is ħ k_D v/k_B = 145 K. It governs the lattice's heat capacity at low temperatures, and ignores the optical branches.

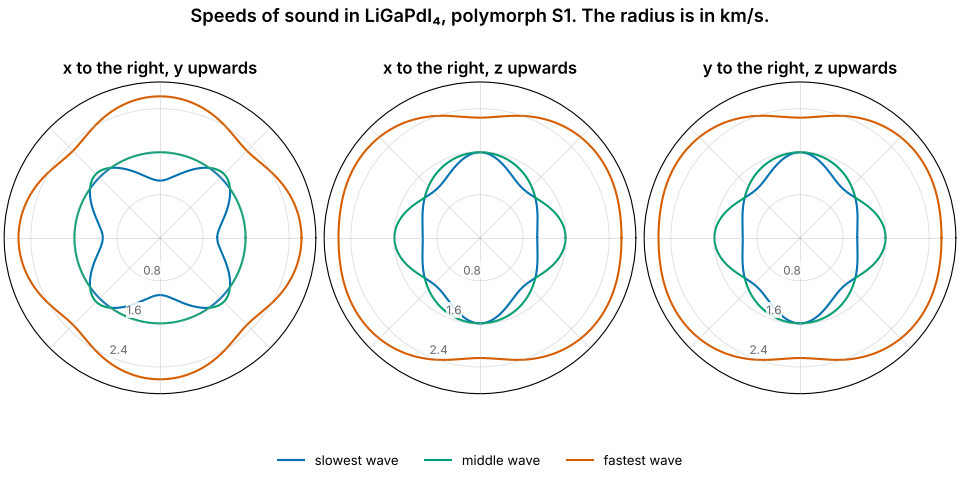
The phase speeds of the three sound waves of polymorph S1 along each direction in the three Cartesian planes. In these planes the slowest falls to 1.06 km/s, and the fastest reaches 2.68 km/s.

For error bars, the working above was repeated on 1,000 tensors. In each, every independent constant was shifted by a Gaussian draw with a standard deviation of 0.71 GPa. The noise in the pressure, 0.15 GPa, was drawn once for all the constants whose indices are both at most 3, and separately for each that has one such index. Half the range that holds the middle 68% of the results gives K = 19.7 ± 0.4 GPa, G = 10.0 ± 0.4 GPa, a Young's modulus of 25.6 ± 0.8 GPa, a Poisson's ratio of 0.283 ± 0.009, a longitudinal speed of 2.48 ± 0.02 km/s, a transverse speed of 1.36 ± 0.02 km/s and a Debye temperature of 145 ± 2 K. These leave out the uncertainty of Hill's mean itself, which the bounds put within ±0.0 GPa for K and ±0.9 GPa for G.

### Films

A film that is held to a substrate has an equal strain e in its plane and no stress on its faces. Its energy per volume is M e², where M is the plane's biaxial modulus, and its strain along the normal is proportional to e. The tensor gives these for the low-index planes:

| plane | biaxial modulus (GPa) | normal strain over e | energy at a misfit of 2% (meV/atom) |
| --- | --- | --- | --- |
| (1 0 0) | 40.8 | -0.60 | 3.1 |
| (0 0 1) | 25.8 | -1.17 | 2.0 |
| (1 1 0) | 25.3 | -1.12 | 1.9 |
| (1 0 1) | 43.3 | -0.53 | 3.3 |
| (1 1 1) | 32.0 | -0.90 | 2.4 |

### How far to trust it

These are the constants of a perfect crystal at 0 K without vibrations. Warming usually softens a crystal, and pores soften a polycrystal much more. No error bar here covers the functional's own error. The cell has no centre of inversion, so a strain may polarise it. These constants are at zero electric field, and the sound speeds leave out the stiffening that such a polarisation would bring.

## Compression and biaxial strain of LiGaPdI4, polymorph S1

The elastic constants hold for small strains. These calculations go further, to see how the crystal stiffens under pressure, which of its bonds give way, and what it would cost to hold it to a substrate. They also follow its gap.

### The set-up

The settings and the unstrained structure are those of the elastic constants: VASP with plane waves up to 600 eV and r²SCAN+rVV10, in a cell of 28 atoms with a 3×3×2 k-mesh. There is no spin polarisation or spin–orbit coupling. Normal stresses first have the finite basis's offset taken off, which the strained cells put at 0.172 GPa, with tension positive, times the unstrained volume over the cell's own. The unstrained cell keeps a stress of -0.025 -0.025 -0.007 0.000 0.000 0.000 GPa, with tension positive and in the order xx, yy, zz, yz, xz, xy. All pressures, stresses and energies here are counted from the unstrained cell's. A gap is the least over the k-mesh and the two k-points at which an earlier k-mesh had its band edges, so an edge that moved elsewhere, or to another k-point that was equivalent before the strain, would be missed. The k-points are in the calculated cell's reciprocal vectors. A relaxation starts from a guess in the open learned potential PET-OMat, as far as that stays near the start, and DFT takes it to forces under 10 meV/Å, or 20 after eight points. One that doesn't get there may end by repeating its best geometry. For each point the listings have VASP's last cycle, its energy in eV and its stress, and then the largest force. The stress is in kbar, in the order xx, yy, zz, xy, yz, zx, and is positive in compression, so a tenth of the mean of the first three is a pressure in GPa. The unstrained cell's last point was:

```
DAV:  14    -0.553239592544E+03    0.75564E-07   -0.43279E-09   984   0.349E-04
   1 F= -.55323959E+03 E0= -.55323959E+03  d E =-.434304E-49
  in kB      -1.46631    -1.46631    -1.64717     0.00000    -0.00000     0.00000
```

The levels, in eV, are:

```
on the mesh  k = 0.0000 0.0000 0.0000  highest filled 3.4273  lowest empty 4.2020
at an edge   k = 0.0000 0.0000 0.0000  highest filled 3.4273  lowest empty 4.2021
```

The gap is 4.2020 − 3.4273 = 0.7747 eV.

### Under pressure

At each pressure the cell and the atoms relax to the least enthalpy, E + PV. The cell keeps its atoms and whatever symmetry it has, so a transition that needs a larger or less symmetric one would not show. Space groups are those found within 0.01 Å.

At a target of -0.50 GPa the points were:

```
point 1
DAV:  16    -0.553203242091E+03   -0.35107E-06   -0.54062E-07  1480   0.550E-03
   1 F= -.55320324E+03 E0= -.55320324E+03  d E =-.615820E-58
  in kB      -6.54239    -6.54239    -6.38632     0.00000     0.00000     0.00000
  largest force 31.4 meV/Å
point 2
DAV:  14    -0.553199135070E+03   -0.39722E-06   -0.73298E-07  1304   0.702E-03
   1 F= -.55319914E+03 E0= -.55319914E+03  d E =-.514660E-51
  in kB      -6.38960    -6.38960    -6.43679     0.00000     0.00000     0.00000
  largest force 4.7 meV/Å
```

The last point's cell, positions and forces are:

```
  volume of cell :      878.14
      direct lattice vectors                 reciprocal lattice vectors
     8.489622370  0.000000000  0.000000000     0.117790869  0.000000000  0.000000000
     0.000000000  8.489622370  0.000000000     0.000000000  0.117790869  0.000000000
     0.000000000  0.000000000 12.183905357     0.000000000  0.000000000  0.082075490

 POSITION                                       TOTAL-FORCE (eV/Angst)
 -----------------------------------------------------------------------------------
      4.24481      6.61290      6.09195         0.000000     -0.004716     -0.000000
      6.61290      4.24481      9.13793        -0.004716     -0.000000     -0.000000
      1.87672      4.24481      3.04598         0.004716     -0.000000     -0.000000
      4.24481      1.87672      0.00000         0.000000      0.004716     -0.000000
      2.23854      0.00000      3.04598        -0.001209     -0.000000     -0.000000
      6.25108      0.00000      9.13793         0.001209     -0.000000     -0.000000
      0.00000      2.23854      0.00000         0.000000     -0.001209     -0.000000
      0.00000      6.25108      6.09195         0.000000      0.001209     -0.000000
      8.21323      0.27639     10.66092         0.002853     -0.002853     -0.000000
      8.21323      8.21323      7.61494         0.002853      0.002853     -0.000000
      0.27639      0.27639      1.52299        -0.002853     -0.002853     -0.000000
      0.27639      8.21323      4.56896        -0.002853      0.002853     -0.000000
      2.02420      4.57577      6.07132        -0.001141     -0.000797     -0.000541
      6.46542      3.91385     12.16328         0.001141      0.000797     -0.000541
      3.91385      2.02420      3.02535         0.000797     -0.001141     -0.000541
      4.57577      6.46542      9.11730        -0.000797      0.001141     -0.000541
      2.27559      0.34165      6.24916        -0.000961      0.001062      0.000634
      0.34165      6.21403      9.29513         0.001062      0.000961      0.000634
      6.21403      8.14798      0.15720         0.000961     -0.001062      0.000634
      8.14798      2.27559      3.20318        -0.001062     -0.000961      0.000634
      4.57577      2.02420      9.15856        -0.000797     -0.001141      0.000541
      3.91385      6.46542      3.06661         0.000797      0.001141      0.000541
      6.46542      4.57577      6.11258         0.001141     -0.000797      0.000541
      2.02420      3.91385      0.02063        -0.001141      0.000797      0.000541
      6.21403      0.34165      5.93475         0.000961      0.001062     -0.000634
      8.14798      6.21403      2.88877        -0.001062      0.000961     -0.000634
      0.34165      2.27559      8.98073         0.001062     -0.000961     -0.000634
      2.27559      8.14798     12.02670        -0.000961     -0.001062     -0.000634
 -----------------------------------------------------------------------------------
    total drift:                               -0.000000      0.000000     -0.000000
```

The levels, in eV, are:

```
on the mesh  k = 0.0000 0.0000 0.0000  highest filled 3.1326  lowest empty 3.9405
at an edge   k = 0.0000 0.0000 0.0000  highest filled 3.1326  lowest empty 3.9406
```

The gap is 3.9405 − 3.1326 = 0.8079 eV.

At a target of 0.50 GPa the points were:

```
point 1
DAV:  17    -0.553206101355E+03    0.92284E-06   -0.23901E-07  1392   0.332E-03
   1 F= -.55320610E+03 E0= -.55320610E+03  d E =-.216519E-45
  in kB       3.53527     3.53527     3.04190     0.00000     0.00000     0.00000
  largest force 8.6 meV/Å
point 2
DAV:   9    -0.553206605123E+03    0.37282E-07   -0.76048E-07  1344   0.614E-03
   1 F= -.55320661E+03 E0= -.55320661E+03  d E =-.983105E-43
  in kB       3.52724     3.52724     3.28123     0.00000     0.00000    -0.00000
  largest force 5.8 meV/Å
```

The last point's cell, positions and forces are:

```
  volume of cell :      833.68
      direct lattice vectors                 reciprocal lattice vectors
     8.347941778  0.000000000  0.000000000     0.119790007  0.000000000  0.000000000
     0.000000000  8.347941778  0.000000000     0.000000000  0.119790007  0.000000000
     0.000000000  0.000000000 11.963062330     0.000000000  0.000000000  0.083590637

 POSITION                                       TOTAL-FORCE (eV/Angst)
 -----------------------------------------------------------------------------------
      4.17397      6.41791      5.98153        -0.000000      0.005810      0.000000
      6.41791      4.17397      8.97230         0.005810      0.000000     -0.000000
      1.93003      4.17397      2.99077        -0.005810      0.000000     -0.000000
      4.17397      1.93003      0.00000        -0.000000     -0.005810      0.000000
      2.24751      0.00000      2.99077         0.000394     -0.000000      0.000000
      6.10044      0.00000      8.97230        -0.000394      0.000000     -0.000000
      0.00000      2.24751      0.00000        -0.000000      0.000394     -0.000000
      0.00000      6.10044      5.98153        -0.000000     -0.000394     -0.000000
      8.07446      0.27349     10.46768        -0.002013      0.002013     -0.000000
      8.07446      8.07446      7.47691        -0.002013     -0.002013     -0.000000
      0.27349      0.27349      1.49538         0.002013      0.002013      0.000000
      0.27349      8.07446      4.48615         0.002013     -0.002013     -0.000000
      2.02058      4.42779      5.96879         0.000631     -0.000604     -0.000227
      6.32737      3.92015     11.95032        -0.000631      0.000604     -0.000227
      3.92015      2.02058      2.97802         0.000604      0.000631     -0.000227
      4.42779      6.32737      8.95955        -0.000604     -0.000631     -0.000227
      2.27975      0.32167      6.15226         0.000009     -0.000683      0.000077
      0.32167      6.06819      9.14302        -0.000683     -0.000009      0.000077
      6.06819      8.02627      0.17073        -0.000009      0.000683      0.000077
      8.02627      2.27975      3.16149         0.000683      0.000009      0.000077
      4.42779      2.02058      8.98504        -0.000604      0.000631      0.000227
      3.92015      6.32737      3.00351         0.000604     -0.000631      0.000227
      6.32737      4.42779      5.99427        -0.000631     -0.000604      0.000227
      2.02058      3.92015      0.01274         0.000631      0.000604      0.000227
      6.06819      0.32167      5.81080        -0.000009     -0.000683     -0.000077
      8.02627      6.06819      2.82004         0.000683     -0.000009     -0.000077
      0.32167      2.27975      8.80157        -0.000683      0.000009     -0.000077
      2.27975      8.02627     11.79234         0.000009      0.000683     -0.000077
 -----------------------------------------------------------------------------------
    total drift:                               -0.000000      0.000000     -0.000000
```

The levels, in eV, are:

```
on the mesh  k = 0.0000 0.0000 0.0000  highest filled 3.6746  lowest empty 4.4332
at an edge   k = 0.0000 0.0000 0.0000  highest filled 3.6747  lowest empty 4.4333
```

The gap is 4.4332 − 3.6747 = 0.7585 eV.

At a target of 1.00 GPa the points were:

```
point 1
DAV:  20    -0.553127584969E+03   -0.11894E-06   -0.14463E-07  1344   0.212E-03
   1 F= -.55312758E+03 E0= -.55312758E+03  d E =-.149192E-39
  in kB       8.70254     8.70254     7.75840     0.00000     0.00000     0.00000
  largest force 17.7 meV/Å
point 2
DAV:  11    -0.553130067131E+03   -0.65308E-06   -0.67938E-07  1328   0.736E-03
   1 F= -.55313007E+03 E0= -.55313007E+03  d E =-.142291E-40
  in kB       8.46897     8.46897     8.10487     0.00000    -0.00000     0.00000
  largest force 27.1 meV/Å
point 3
DAV:   9    -0.553128411263E+03    0.97295E-06   -0.30038E-06  1312   0.920E-03
   1 F= -.55312841E+03 E0= -.55312841E+03  d E =-.506586E-40
  in kB       8.40946     8.40946     8.22669     0.00000     0.00000     0.00000
  largest force 10.5 meV/Å
point 4
DAV:  11    -0.553126603625E+03   -0.17672E-06   -0.67443E-07  1080   0.964E-03
   1 F= -.55312660E+03 E0= -.55312660E+03  d E =-.145462E-39
  in kB       8.47986     8.47986     8.30942     0.00000     0.00000     0.00000
  largest force 10.7 meV/Å
point 5
DAV:   8    -0.553126791410E+03    0.11349E-05   -0.57974E-06  1664   0.157E-02
   1 F= -.55312679E+03 E0= -.55312679E+03  d E =-.829639E-40
  in kB       8.53229     8.53229     8.33021     0.00000     0.00000     0.00000
  largest force 12.1 meV/Å
point 6
DAV:  14    -0.553132357793E+03    0.19978E-06   -0.66648E-07  1144   0.809E-03
   1 F= -.55313236E+03 E0= -.55313236E+03  d E =-.169662E-41
  in kB       8.20960     8.20960     8.01265     0.00000     0.00000     0.00000
  largest force 38.5 meV/Å
point 7
DAV:  13    -0.553128154264E+03   -0.54250E-06   -0.83168E-06  1616   0.159E-02
   1 F= -.55312815E+03 E0= -.55312815E+03  d E =-.349672E-40
  in kB       8.40432     8.40432     8.23708     0.00000    -0.00000     0.00000
  largest force 13.3 meV/Å
point 8
DAV:   8    -0.553127593689E+03   -0.11885E-05   -0.51592E-06  1688   0.139E-02
   1 F= -.55312759E+03 E0= -.55312759E+03  d E =-.546925E-40
  in kB       8.35493     8.35493     8.19663     0.00000     0.00000     0.00000
  largest force 10.5 meV/Å
point 9
DAV:   7    -0.553126937050E+03   -0.77914E-06   -0.62346E-06  1600   0.129E-02
   1 F= -.55312694E+03 E0= -.55312694E+03  d E =-.663568E-40
  in kB       8.46491     8.46491     8.28352     0.00000    -0.00000     0.00000
  largest force 3.5 meV/Å
```

The last point's cell, positions and forces are:

```
  volume of cell :      817.01
      direct lattice vectors                 reciprocal lattice vectors
     8.297281725  0.000000000  0.000000000     0.120521399  0.000000000  0.000000000
     0.000000000  8.297281725  0.000000000     0.000000000  0.120521399  0.000000000
     0.000000000  0.000000000 11.867335087     0.000000000  0.000000000  0.084264916

 POSITION                                       TOTAL-FORCE (eV/Angst)
 -----------------------------------------------------------------------------------
      4.14864      6.37473      5.93367         0.000000     -0.000193     -0.000000
      6.37473      4.14864      8.90050        -0.000193     -0.000000     -0.000000
      1.92255      4.14864      2.96683         0.000193      0.000000     -0.000000
      4.14864      1.92255      0.00000         0.000000      0.000193     -0.000000
      2.25338      0.00000      2.96683         0.000157     -0.000000     -0.000000
      6.04390      0.00000      8.90050        -0.000157     -0.000000     -0.000000
      0.00000      2.25338      0.00000         0.000000      0.000157     -0.000000
      0.00000      6.04390      5.93367         0.000000     -0.000157     -0.000000
      8.02412      0.27316     10.38392         0.002500     -0.002500     -0.000000
      8.02412      8.02412      7.41708         0.002500      0.002500     -0.000000
      0.27316      0.27316      1.48342        -0.002500     -0.002500     -0.000000
      0.27316      8.02412      4.45025        -0.002500      0.002500     -0.000000
      2.02203      4.37889      5.92372         0.000029      0.000014     -0.000007
      6.27525      3.91839     11.85738        -0.000029     -0.000014     -0.000007
      3.91839      2.02203      2.95688        -0.000014      0.000029     -0.000007
      4.37889      6.27525      8.89055         0.000014     -0.000029     -0.000007
      2.27969      0.31776      6.10990         0.000209     -0.000203      0.000141
      0.31776      6.01759      9.07674        -0.000203     -0.000209      0.000141
      6.01759      7.97953      0.17623        -0.000209      0.000203      0.000141
      7.97953      2.27969      3.14307         0.000203      0.000209      0.000141
      4.37889      2.02203      8.91045         0.000014      0.000029      0.000007
      3.91839      6.27525      2.97679        -0.000014     -0.000029      0.000007
      6.27525      4.37889      5.94362        -0.000029      0.000014      0.000007
      2.02203      3.91839      0.00995         0.000029     -0.000014      0.000007
      6.01759      0.31776      5.75743        -0.000209     -0.000203     -0.000141
      7.97953      6.01759      2.79060         0.000203     -0.000209     -0.000141
      0.31776      2.27969      8.72427        -0.000203      0.000209     -0.000141
      2.27969      7.97953     11.69110         0.000209      0.000203     -0.000141
 -----------------------------------------------------------------------------------
    total drift:                               -0.000000      0.000000     -0.000000
```

The levels, in eV, are:

```
on the mesh  k = 0.0000 0.0000 0.0000  highest filled 3.8941  lowest empty 4.6344
at an edge   k = 0.0000 0.0000 0.0000  highest filled 3.8941  lowest empty 4.6344
```

The gap is 4.6344 − 3.8941 = 0.7403 eV.

At a target of 2.00 GPa the points were:

```
point 1
DAV:  17    -0.552866413400E+03    0.54314E-06   -0.20117E-07  1344   0.298E-03
   1 F= -.55286641E+03 E0= -.55286641E+03  d E =-.380764E-44
  in kB      18.80548    18.80548    17.21274     0.00000     0.00000     0.00000
  largest force 27.7 meV/Å
point 2
DAV:  13    -0.552869897635E+03    0.10589E-05   -0.71596E-07  1320   0.846E-03
   1 F= -.55286990E+03 E0= -.55286990E+03  d E =-.688597E-37
  in kB      18.49451    18.49451    17.90710     0.00000     0.00000     0.00000
  largest force 8.1 meV/Å
point 3
DAV:   9    -0.552870343927E+03    0.95183E-06   -0.15062E-06  1232   0.116E-02
   1 F= -.55287034E+03 E0= -.55287034E+03  d E =-.370623E-36
  in kB      18.38583    18.38583    18.27253     0.00000     0.00000     0.00000
  largest force 11.8 meV/Å
point 4
DAV:  10    -0.552869319808E+03   -0.69049E-06   -0.43887E-06  1560   0.108E-02
   1 F= -.55286932E+03 E0= -.55286932E+03  d E =-.979722E-36
  in kB      18.36422    18.36422    18.25168     0.00000     0.00000     0.00000
  largest force 7.7 meV/Å
```

The last point's cell, positions and forces are:

```
  volume of cell :      789.60
      direct lattice vectors                 reciprocal lattice vectors
     8.210554830  0.000000000  0.000000000     0.121794449  0.000000000  0.000000000
     0.000000000  8.210554830  0.000000000     0.000000000  0.121794449  0.000000000
     0.000000000  0.000000000 11.712823556     0.000000000  0.000000000  0.085376510

 POSITION                                       TOTAL-FORCE (eV/Angst)
 -----------------------------------------------------------------------------------
      4.10528      6.27598      5.85641        -0.000000     -0.000913     -0.000000
      6.27598      4.10528      8.78462        -0.000913      0.000000     -0.000000
      1.93458      4.10528      2.92821         0.000913      0.000000     -0.000000
      4.10528      1.93458      0.00000        -0.000000      0.000913     -0.000000
      2.25758      0.00000      2.92821        -0.000486      0.000000     -0.000000
      5.95298      0.00000      8.78462         0.000486      0.000000     -0.000000
      0.00000      2.25758      0.00000        -0.000000     -0.000486     -0.000000
      0.00000      5.95298      5.85641        -0.000000      0.000486     -0.000000
      7.94108      0.26948     10.24872        -0.005452      0.005452     -0.000000
      7.94108      7.94108      7.32051        -0.005452     -0.005452     -0.000000
      0.26948      0.26948      1.46410         0.005452      0.005452     -0.000000
      0.26948      7.94108      4.39231         0.005452     -0.005452     -0.000000
      2.02073      4.29543      5.85071         0.000039     -0.000321      0.000471
      6.18983      3.91513     11.70712        -0.000039      0.000321      0.000471
      3.91513      2.02073      2.92250         0.000321      0.000039      0.000471
      4.29543      6.18983      8.77891        -0.000321     -0.000039      0.000471
      2.27900      0.30655      6.04144         0.000295      0.000331      0.000429
      0.30655      5.93155      8.96965         0.000331     -0.000295      0.000429
      5.93155      7.90401      0.18503        -0.000295     -0.000331      0.000429
      7.90401      2.27900      3.11323        -0.000331      0.000295      0.000429
      4.29543      2.02073      8.79032        -0.000321      0.000039     -0.000471
      3.91513      6.18983      2.93391         0.000321     -0.000039     -0.000471
      6.18983      4.29543      5.86212        -0.000039     -0.000321     -0.000471
      2.02073      3.91513      0.00571         0.000039      0.000321     -0.000471
      5.93155      0.30655      5.67138        -0.000295      0.000331     -0.000429
      7.90401      5.93155      2.74318        -0.000331     -0.000295     -0.000429
      0.30655      2.27900      8.59959         0.000331      0.000295     -0.000429
      2.27900      7.90401     11.52780         0.000295     -0.000331     -0.000429
 -----------------------------------------------------------------------------------
    total drift:                                0.000000     -0.000000     -0.000000
```

The levels, in eV, are:

```
on the mesh  k = 0.0000 0.0000 0.0000  highest filled 4.2816  lowest empty 4.9943
at an edge   k = 0.0000 0.0000 0.0000  highest filled 4.2816  lowest empty 4.9943
```

The gap is 4.9943 − 4.2816 = 0.7127 eV.

At a target of 3.00 GPa the points were:

```
point 1
DAV:  12    -0.552510592854E+03   -0.38328E-06   -0.43530E-06  1712   0.808E-03
   1 F= -.55251059E+03 E0= -.55251059E+03  d E =-.541062E-44
  in kB      29.01342    29.01342    26.92978     0.00000    -0.00000    -0.00000
  largest force 40.2 meV/Å
point 2
DAV:  12    -0.552528980716E+03   -0.17816E-06   -0.32993E-07  1344   0.470E-03
   1 F= -.55252898E+03 E0= -.55252898E+03  d E =-.260975E-41
  in kB      28.42205    28.42205    27.79407     0.00000    -0.00000     0.00000
  largest force 2.3 meV/Å
point 3
DAV:   9    -0.552525625778E+03    0.12162E-05   -0.86434E-06  2120   0.196E-02
   1 F= -.55252563E+03 E0= -.55252563E+03  d E =-.803420E-40
  in kB      28.33810    28.33810    28.12575     0.00000     0.00000     0.00000
  largest force 4.4 meV/Å
```

The last point's cell, positions and forces are:

```
  volume of cell :      767.72
      direct lattice vectors                 reciprocal lattice vectors
     8.136216260  0.000000000  0.000000000     0.122907254  0.000000000  0.000000000
     0.000000000  8.136216260  0.000000000     0.000000000  0.122907254  0.000000000
     0.000000000  0.000000000 11.597257002     0.000000000  0.000000000  0.086227286

 POSITION                                       TOTAL-FORCE (eV/Angst)
 -----------------------------------------------------------------------------------
      4.06811      6.21045      5.79863        -0.000000      0.002684      0.000000
      6.21045      4.06811      8.69794         0.002684     -0.000000     -0.000000
      1.92577      4.06811      2.89931        -0.002684     -0.000000      0.000000
      4.06811      1.92577      0.00000        -0.000000     -0.002684     -0.000000
      2.25771      0.00000      2.89931         0.001877     -0.000000     -0.000000
      5.87851      0.00000      8.69794        -0.001877     -0.000000     -0.000000
      0.00000      2.25771      0.00000        -0.000000      0.001877      0.000000
      0.00000      5.87851      5.79863        -0.000000     -0.001877      0.000000
      7.87094      0.26527     10.14760         0.003100     -0.003100     -0.000000
      7.87094      7.87094      7.24829         0.003100      0.003100     -0.000000
      0.26527      0.26527      1.44966        -0.003100     -0.003100      0.000000
      0.26527      7.87094      4.34897        -0.003100      0.003100      0.000000
      2.01960      4.22998      5.79436        -0.000097     -0.000030      0.000169
      6.11662      3.90624     11.59298         0.000097      0.000030      0.000169
      3.90624      2.01960      2.89504         0.000030     -0.000097      0.000169
      4.22998      6.11662      8.69367        -0.000030      0.000097      0.000169
      2.27493      0.30246      5.98880         0.001508      0.000616      0.001232
      0.30246      5.86129      8.88811         0.000616     -0.001508      0.001232
      5.86129      7.83375      0.19017        -0.001508     -0.000616      0.001232
      7.83375      2.27493      3.08948        -0.000616      0.001508      0.001232
      4.22998      2.01960      8.70222        -0.000030     -0.000097     -0.000169
      3.90624      6.11662      2.90359         0.000030      0.000097     -0.000169
      6.11662      4.22998      5.80290         0.000097     -0.000030     -0.000169
      2.01960      3.90624      0.00427        -0.000097      0.000030     -0.000169
      5.86129      0.30246      5.60846        -0.001508      0.000616     -0.001232
      7.83375      5.86129      2.70915        -0.000616     -0.001508     -0.001232
      0.30246      2.27493      8.50778         0.000616      0.001508     -0.001232
      2.27493      7.83375     11.40709         0.001508     -0.000616     -0.001232
 -----------------------------------------------------------------------------------
    total drift:                               -0.000000      0.000000     -0.000000
```

The levels, in eV, are:

```
on the mesh  k = 0.0000 0.0000 0.0000  highest filled 4.6136  lowest empty 5.3043
at an edge   k = 0.0000 0.0000 0.0000  highest filled 4.6136  lowest empty 5.3044
```

The gap is 5.3043 − 4.6136 = 0.6907 eV.

Together, the points are:

| pressure (GPa) | volume (Å³/atom) | energy (meV/atom) | a, b, c (Å) | space group | gap (eV) | Ga–I (Å) | Li–I (Å) | Pd–I (Å) |
| --- | --- | --- | --- | --- | --- | --- | --- | --- |
| -0.493 | 31.362 | 1.44 | 8.4896, 8.4896, 12.1839 | P4322 | 0.808 | 2.6276 | 3.0103 | 2.8217 |
| 0.000 | 30.474 | 0.00 | 8.4140, 8.4140, 12.0526 | P4322 | 0.775 | 2.6265 | 2.9802 | 2.8140 |
| 0.501 | 29.774 | 1.18 | 8.3479, 8.3479, 11.9631 | P4322 | 0.758 | 2.6231 | 2.9566 | 2.8061 |
| 1.001 | 29.179 | 4.02 | 8.2973, 8.2973, 11.8673 | P4322 | 0.740 | 2.6193 | 2.9356 | 2.7992 |
| 1.999 | 28.200 | 13.22 | 8.2106, 8.2106, 11.7128 | P4322 | 0.713 | 2.6136 | 2.9008 | 2.7858 |
| 2.999 | 27.418 | 25.50 | 8.1362, 8.1362, 11.5973 | P4322 | 0.691 | 2.6070 | 2.8723 | 2.7734 |

By 3.00 GPa the crystal's lengths have changed by -3.46% on average, and its mean bond lengths by -0.74% for Ga–I, -3.62% for Li–I and -1.44% for Pd–I. The columns of bonds follow the same pairs of atoms at every pressure, those that at rest are within 1.2 times an atom's nearest distance and under 1 Å longer than the sum of the covalent radii, or else under 1.1 times that sum, counting only a cation's distances to anions.

The Birch–Murnaghan equation of third order is P = (3K/2)(x⁷ − x⁵)[1 + (3/4)(K′ − 4)(x² − 1)], with x = (V₀/V)^(1/3). With V₀ held at 30.474 Å³/atom, a fit to 6 points gives K = 19.5 ± 0.2 GPa and K′ = 7.22 ± 0.25, where the error bars are the standard errors of the fit. It returns the pressures -0.506 0.000 0.493 0.992 1.997 3.002 GPa, and misses none by more than 0.013. The same equation fitted to the energies, with V₀ free, gives V₀ = 30.499 Å³/atom, K = 20.0 GPa and K′ = 6.66. A single crystal under pressure has the same stress everywhere, so K should equal Reuss's bound from the elastic tensor, which is 19.7 GPa.

The parabola through the three points nearest to zero pressure gives the gap a slope of -50.0 ± 3.9 meV/GPa. Against the logarithm of the volume the slope, which is the gap's deformation potential, is +0.90 ± 0.07 eV. The error bar is the largest change as further points join the fit.

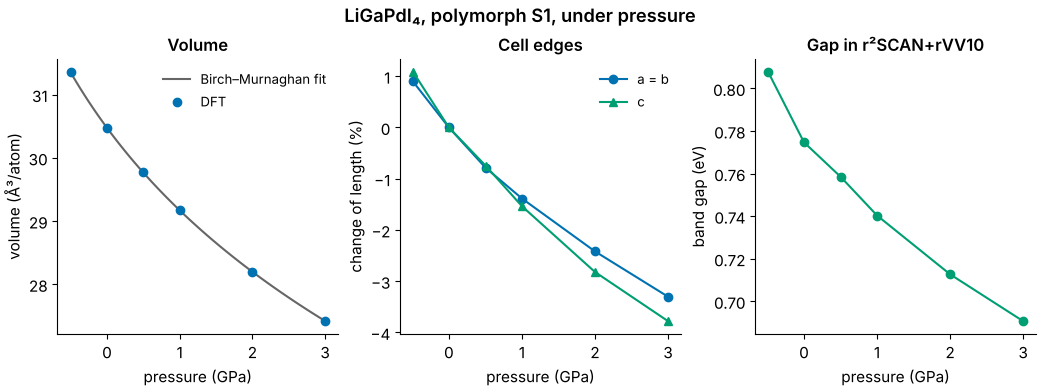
The volume of polymorph S1 against pressure (left), and the change in its cell's edges (middle) and its gap in DFT (right). That is the conventional P4322 cell of these runs, whose a, b and c at rest are 8.41, 8.41 and 12.05 Å. At 3.00 GPa the volume is 10.0% smaller than at rest.

### As a strained film

The (0 0 1) planes are the lattice's most widely spaced, with the normal (0.00, 0.00, 1.00), and are the one orientation tried for a film. That plane is stretched or squeezed equally in all directions, as a substrate would hold it, with a positive misfit for a stretch, while the atoms, the thickness and the tilt of the cell's third axis relax. The cell is bulk crystal, with no surface or interface.

At a misfit of -3.0% the points were:

```
point 1
DAV:  19    -0.553081272489E+03   -0.32540E-06   -0.21600E-07  1344   0.291E-03
   1 F= -.55308127E+03 E0= -.55308127E+03  d E =-.255145E-46
  in kB       8.70703     8.70703    -1.17901     0.00000     0.00000     0.00000
  largest force 28.2 meV/Å
point 2
DAV:  12    -0.553083592303E+03   -0.62595E-07   -0.55984E-07  1184   0.666E-03
   1 F= -.55308359E+03 E0= -.55308359E+03  d E =-.704570E-43
  in kB       8.66612     8.66612    -1.63287     0.00000     0.00000     0.00000
  largest force 3.4 meV/Å
```

The last point's cell, positions and forces are:

```
  volume of cell :      832.51
      direct lattice vectors                 reciprocal lattice vectors
     8.161546100  0.000000000  0.000000000     0.122525804  0.000000000  0.000000000
     0.000000000  8.161546100  0.000000000     0.000000000  0.122525804  0.000000000
     0.000000000  0.000000000 12.498122439     0.000000000  0.000000000  0.080012018

 POSITION                                       TOTAL-FORCE (eV/Angst)
 -----------------------------------------------------------------------------------
      4.08077      6.29604      6.24906         0.000000      0.003415     -0.000000
      6.29604      4.08077      9.37359         0.003415     -0.000000      0.000000
      1.86550      4.08077      3.12453        -0.003415     -0.000000     -0.000000
      4.08077      1.86550      0.00000         0.000000     -0.003415     -0.000000
      2.15341      0.00000      3.12453        -0.003386     -0.000000      0.000000
      6.00814      0.00000      9.37359         0.003386     -0.000000     -0.000000
      0.00000      2.15341      0.00000         0.000000     -0.003386     -0.000000
      0.00000      6.00814      6.24906         0.000000      0.003386     -0.000000
      7.92831      0.23323     10.93586         0.002231     -0.002231      0.000000
      7.92831      7.92831      7.81133         0.002231      0.002231      0.000000
      0.23323      0.23323      1.56227        -0.002231     -0.002231     -0.000000
      0.23323      7.92831      4.68680        -0.002231      0.002231      0.000000
      1.98960      4.31656      6.21020         0.000214     -0.000256      0.000270
      6.17195      3.84498     12.45926        -0.000214      0.000256      0.000270
      3.84498      1.98960      3.08567         0.000256      0.000214      0.000270
      4.31656      6.17195      9.33473        -0.000256     -0.000214      0.000270
      2.21994      0.36893      6.37890         0.001481     -0.001499      0.000829
      0.36893      5.94161      9.50343        -0.001499     -0.001481      0.000829
      5.94161      7.79261      0.12984        -0.001481      0.001499      0.000829
      7.79261      2.21994      3.25437         0.001499      0.001481      0.000829
      4.31656      1.98960      9.41245        -0.000256      0.000214     -0.000270
      3.84498      6.17195      3.16339         0.000256     -0.000214     -0.000270
      6.17195      4.31656      6.28792        -0.000214     -0.000256     -0.000270
      1.98960      3.84498      0.03886         0.000214      0.000256     -0.000270
      5.94161      0.36893      6.11922        -0.001481     -0.001499     -0.000829
      7.79261      5.94161      2.99469         0.001499     -0.001481     -0.000829
      0.36893      2.21994      9.24375        -0.001499      0.001481     -0.000829
      2.21994      7.79261     12.36828         0.001481      0.001499     -0.000829
 -----------------------------------------------------------------------------------
    total drift:                                0.000000     -0.000000     -0.000000
```

The levels, in eV, are:

```
on the mesh  k = 0.0000 0.0000 0.0000  highest filled 3.6680  lowest empty 4.5051
at an edge   k = 0.0000 0.0000 0.0000  highest filled 3.6679  lowest empty 4.5050
```

The gap is 4.5050 − 3.6680 = 0.8370 eV.

At a misfit of -1.5% the points were:

```
point 1
DAV:  22    -0.553201549600E+03    0.39776E-06   -0.27918E-07  1344   0.357E-03
   1 F= -.55320155E+03 E0= -.55320155E+03  d E =-.645985E-43
  in kB       2.99246     2.99246    -1.28479     0.00000     0.00000     0.00000
  largest force 12.1 meV/Å
point 2
DAV:   8    -0.553202110703E+03    0.94669E-06   -0.34526E-06  1648   0.201E-02
   1 F= -.55320211E+03 E0= -.55320211E+03  d E =-.297671E-41
  in kB       2.95372     2.95372    -1.60094     0.00000     0.00000     0.00000
  largest force 6.7 meV/Å
```

The last point's cell, positions and forces are:

```
  volume of cell :      842.46
      direct lattice vectors                 reciprocal lattice vectors
     8.287755600  0.000000000  0.000000000     0.120659929  0.000000000  0.000000000
     0.000000000  8.287755600  0.000000000     0.000000000  0.120659929  0.000000000
     0.000000000  0.000000000 12.265164612     0.000000000  0.000000000  0.081531723

 POSITION                                       TOTAL-FORCE (eV/Angst)
 -----------------------------------------------------------------------------------
      4.14388      6.38328      6.13258         0.000000      0.000678     -0.000000
      6.38328      4.14388      9.19887         0.000678     -0.000000     -0.000000
      1.90448      4.14388      3.06629        -0.000678     -0.000000     -0.000000
      4.14388      1.90448      0.00000         0.000000     -0.000678     -0.000000
      2.20155      0.00000      3.06629        -0.000444     -0.000000     -0.000000
      6.08620      0.00000      9.19887         0.000444     -0.000000     -0.000000
      0.00000      2.20155      0.00000         0.000000     -0.000444     -0.000000
      0.00000      6.08620      6.13258         0.000000      0.000444     -0.000000
      8.03296      0.25480     10.73202         0.004748     -0.004748     -0.000000
      8.03296      8.03296      7.66573         0.004748      0.004748     -0.000000
      0.25480      0.25480      1.53315        -0.004748     -0.004748     -0.000000
      0.25480      8.03296      4.59944        -0.004748      0.004748     -0.000000
      2.00573      4.40059      6.10435         0.000338     -0.000105      0.000516
      6.28203      3.88717     12.23694        -0.000338      0.000105      0.000516
      3.88717      2.00573      3.03806         0.000105      0.000338      0.000516
      4.40059      6.28203      9.17064        -0.000105     -0.000338      0.000516
      2.25223      0.34729      6.27968         0.000835     -0.000596      0.000808
      0.34729      6.03553      9.34597        -0.000596     -0.000835      0.000808
      6.03553      7.94047      0.14710        -0.000835      0.000596      0.000808
      7.94047      2.25223      3.21339         0.000596      0.000835      0.000808
      4.40059      2.00573      9.22710        -0.000105      0.000338     -0.000516
      3.88717      6.28203      3.09452         0.000105     -0.000338     -0.000516
      6.28203      4.40059      6.16081        -0.000338     -0.000105     -0.000516
      2.00573      3.88717      0.02823         0.000338      0.000105     -0.000516
      6.03553      0.34729      5.98549        -0.000835     -0.000596     -0.000808
      7.94047      6.03553      2.91920         0.000596     -0.000835     -0.000808
      0.34729      2.25223      9.05178        -0.000596      0.000835     -0.000808
      2.25223      7.94047     12.11807         0.000835      0.000596     -0.000808
 -----------------------------------------------------------------------------------
    total drift:                               -0.000000      0.000000      0.000000
```

The levels, in eV, are:

```
on the mesh  k = 0.0000 0.0000 0.0000  highest filled 3.5599  lowest empty 4.3550
at an edge   k = 0.0000 0.0000 0.0000  highest filled 3.5599  lowest empty 4.3550
```

The gap is 4.3550 − 3.5599 = 0.7951 eV.

At a misfit of +1.5% the points were:

```
point 1
DAV:  13    -0.553213185722E+03   -0.23028E-06   -0.28680E-06  1648   0.670E-03
   1 F= -.55321319E+03 E0= -.55321319E+03  d E =-.272023E-57
  in kB      -5.11736    -5.11736    -2.09740     0.00000    -0.00000    -0.00000
  largest force 21.6 meV/Å
point 2
DAV:  12    -0.553211517848E+03   -0.18178E-06   -0.23893E-06  1448   0.105E-02
   1 F= -.55321152E+03 E0= -.55321152E+03  d E =-.203247E-55
  in kB      -4.82289    -4.82289    -1.71081     0.00000    -0.00000     0.00000
  largest force 30.5 meV/Å
point 3
DAV:  10    -0.553214053971E+03    0.12936E-05   -0.82325E-06  2112   0.198E-02
   1 F= -.55321405E+03 E0= -.55321405E+03  d E =-.306304E-55
  in kB      -4.83715    -4.83715    -1.55537     0.00000     0.00000    -0.00000
  largest force 9.6 meV/Å
point 4
DAV:  11    -0.553213791844E+03    0.13634E-05   -0.17036E-06  1216   0.106E-02
   1 F= -.55321379E+03 E0= -.55321379E+03  d E =-.617067E-56
  in kB      -4.82151    -4.82151    -1.65982     0.00000    -0.00000     0.00000
  largest force 22.5 meV/Å
point 5
DAV:   8    -0.553214095796E+03    0.11390E-05   -0.48595E-06  1704   0.196E-02
   1 F= -.55321410E+03 E0= -.55321410E+03  d E =-.142044E-55
  in kB      -4.85714    -4.85714    -1.66420     0.00000     0.00000     0.00000
  largest force 2.1 meV/Å
```

The last point's cell, positions and forces are:

```
  volume of cell :      863.92
      direct lattice vectors                 reciprocal lattice vectors
     8.540174600  0.000000000  0.000000000     0.117093625  0.000000000  0.000000000
     0.000000000  8.540174600  0.000000000     0.000000000  0.117093625  0.000000000
     0.000000000  0.000000000 11.845087918     0.000000000  0.000000000  0.084423181

 POSITION                                       TOTAL-FORCE (eV/Angst)
 -----------------------------------------------------------------------------------
      4.27009      6.58745      5.92254        -0.000000     -0.000756     -0.000000
      6.58745      4.27009      8.88382        -0.000756     -0.000000      0.000000
      1.95273      4.27009      2.96127         0.000756     -0.000000     -0.000000
      4.27009      1.95273      0.00000        -0.000000      0.000756     -0.000000
      2.29221      0.00000      2.96127         0.000818     -0.000000      0.000000
      6.24797      0.00000      8.88382        -0.000818     -0.000000     -0.000000
      0.00000      2.29221      0.00000        -0.000000      0.000818     -0.000000
      0.00000      6.24797      5.92254        -0.000000     -0.000818      0.000000
      8.23814      0.30204     10.36445         0.001496     -0.001496     -0.000000
      8.23814      8.23814      7.40318         0.001496      0.001496     -0.000000
      0.30204      0.30204      1.48064        -0.001496     -0.001496      0.000000
      0.30204      8.23814      4.44191        -0.001496      0.001496     -0.000000
      2.03756      4.58177      5.92469         0.000453      0.000119     -0.000220
      6.50262      3.95841      0.00214        -0.000453     -0.000119     -0.000220
      3.95841      2.03756      2.96341        -0.000119      0.000453     -0.000220
      4.58177      6.50262      8.88596         0.000119     -0.000453     -0.000220
      2.30768      0.29402      6.11416        -0.000117      0.000236     -0.000061
      0.29402      6.23250      9.07544         0.000236      0.000117     -0.000061
      6.23250      8.24615      0.19162         0.000117     -0.000236     -0.000061
      8.24615      2.30768      3.15289        -0.000236     -0.000117     -0.000061
      4.58177      2.03756      8.88167         0.000119      0.000453      0.000220
      3.95841      6.50262      2.95913        -0.000119     -0.000453      0.000220
      6.50262      4.58177      5.92040        -0.000453      0.000119      0.000220
      2.03756      3.95841     11.84295         0.000453     -0.000119      0.000220
      6.23250      0.29402      5.73092         0.000117      0.000236      0.000061
      8.24615      6.23250      2.76965        -0.000236      0.000117      0.000061
      0.29402      2.30768      8.69220         0.000236     -0.000117      0.000061
      2.30768      8.24615     11.65347        -0.000117     -0.000236      0.000061
 -----------------------------------------------------------------------------------
    total drift:                               -0.000000      0.000000      0.000000
```

The levels, in eV, are:

```
on the mesh  k = 0.0000 0.0000 0.0000  highest filled 3.2879  lowest empty 4.0594
at an edge   k = 0.0000 0.0000 0.0000  highest filled 3.2879  lowest empty 4.0594
```

The gap is 4.0594 − 3.2879 = 0.7715 eV.

At a misfit of +3.0% the points were:

```
point 1
DAV:  20    -0.553140216296E+03    0.12702E-05   -0.14172E-07  1360   0.275E-03
   1 F= -.55314022E+03 E0= -.55314022E+03  d E =-.224281E-69
  in kB      -7.21782    -7.21782    -2.37605     0.00000     0.00000     0.00000
  largest force 59.5 meV/Å
point 2
DAV:  13    -0.553143169386E+03    0.38443E-07   -0.13320E-05  2328   0.148E-02
   1 F= -.55314317E+03 E0= -.55314317E+03  d E =-.110180E-64
  in kB      -7.15408    -7.15408    -1.71618     0.00000     0.00000     0.00000
  largest force 48.0 meV/Å
point 3
DAV:  13    -0.553143708143E+03    0.96529E-06   -0.69765E-06  1856   0.139E-02
   1 F= -.55314371E+03 E0= -.55314371E+03  d E =-.184503E-67
  in kB      -6.92623    -6.92623    -1.51016     0.00000     0.00000    -0.00000
  largest force 13.8 meV/Å
point 4
DAV:  11    -0.553143607962E+03    0.98421E-06   -0.12974E-06  1072   0.171E-02
   1 F= -.55314361E+03 E0= -.55314361E+03  d E =-.214623E-66
  in kB      -7.06276    -7.06276    -1.60931     0.00000     0.00000     0.00000
  largest force 2.9 meV/Å
```

The last point's cell, positions and forces are:

```
  volume of cell :      874.62
      direct lattice vectors                 reciprocal lattice vectors
     8.666384100  0.000000000  0.000000000     0.115388377  0.000000000  0.000000000
     0.000000000  8.666384100  0.000000000     0.000000000  0.115388377  0.000000000
     0.000000000  0.000000000 11.645091871     0.000000000  0.000000000  0.085873088

 POSITION                                       TOTAL-FORCE (eV/Angst)
 -----------------------------------------------------------------------------------
      4.33319      6.70250      5.82255         0.000000     -0.000643      0.000000
      6.70250      4.33319      8.73382        -0.000643      0.000000      0.000000
      1.96388      4.33319      2.91127         0.000643     -0.000000     -0.000000
      4.33319      1.96388      0.00000         0.000000      0.000643      0.000000
      2.33600      0.00000      2.91127         0.000954     -0.000000      0.000000
      6.33039      0.00000      8.73382        -0.000954     -0.000000      0.000000
      0.00000      2.33600      0.00000         0.000000      0.000954      0.000000
      0.00000      6.33039      5.82255         0.000000     -0.000954     -0.000000
      8.33823      0.32816     10.18946        -0.002026      0.002026     -0.000000
      8.33823      8.33823      7.27818        -0.002026     -0.002026     -0.000000
      0.32816      0.32816      1.45564         0.002026      0.002026      0.000000
      0.32816      8.33823      4.36691         0.002026     -0.002026      0.000000
      2.05238      4.67667      5.84393         0.000565     -0.000192      0.000283
      6.61401      3.98972      0.02138        -0.000565      0.000192      0.000283
      3.98972      2.05238      2.93265         0.000192      0.000565      0.000283
      4.67667      6.61401      8.75520        -0.000192     -0.000565      0.000283
      2.33251      0.26039      6.04276         0.000794     -0.000688      0.000086
      0.26039      6.33388      8.95403        -0.000688     -0.000794      0.000086
      6.33388      8.40599      0.22021        -0.000794      0.000688      0.000086
      8.40599      2.33251      3.13149         0.000688      0.000794      0.000086
      4.67667      2.05238      8.71244        -0.000192      0.000565     -0.000283
      3.98972      6.61401      2.88989         0.000192     -0.000565     -0.000283
      6.61401      4.67667      5.80116        -0.000565     -0.000192     -0.000283
      2.05238      3.98972     11.62371         0.000565      0.000192     -0.000283
      6.33388      0.26039      5.60233        -0.000794     -0.000688     -0.000086
      8.40599      6.33388      2.69106         0.000688     -0.000794     -0.000086
      0.26039      2.33251      8.51361        -0.000688      0.000794     -0.000086
      2.33251      8.40599     11.42488         0.000794      0.000688     -0.000086
 -----------------------------------------------------------------------------------
    total drift:                               -0.000000     -0.000000     -0.000000
```

The levels, in eV, are:

```
on the mesh  k = 0.0000 0.0000 0.0000  highest filled 3.1415  lowest empty 3.9194
at an edge   k = 0.0000 0.0000 0.0000  highest filled 3.1415  lowest empty 3.9194
```

The gap is 3.9194 − 3.1415 = 0.7779 eV.

The stress that the unstrained cell keeps does work on any strain, which would favour one sign. So the strain energy is the energy less V₀ σ₀:ε, where ε is the whole strain of the relaxed cell. Together, the points are:

| misfit (%) | energy (meV/atom) | strain energy (meV/atom) | from the elastic tensor (meV/atom) | mean tension in the plane (GPa) | strain along the normal (%) | space group | gap (eV) |
| --- | --- | --- | --- | --- | --- | --- | --- |
| -3.0 | 5.57 | 5.33 | 4.41 | -1.018 | 3.70 | P4322 | 0.837 |
| -1.5 | 1.34 | 1.22 | 1.10 | -0.444 | 1.76 | P4322 | 0.795 |
| 0.0 | 0.00 | 0.00 | 0.00 | 0.000 | 0.00 | P4322 | 0.775 |
| 1.5 | 0.91 | 1.03 | 1.10 | 0.341 | -1.72 | P4322 | 0.771 |
| 3.0 | 3.43 | 3.67 | 4.41 | 0.564 | -3.38 | P4322 | 0.778 |

The elastic tensor gives this plane a biaxial modulus M of 25.8 GPa, an energy of M e² per volume, and a strain along the normal of -1.17 e. The strain energies depart from that as the response stops being linear.

A strain can split a band edge or change which band it is, so the gap's slope is given for each side, from the unstrained point and the nearest other. For each 1% by which the misfit rises it is -14 ± 7 meV when squeezed and -2 ± 3 meV when stretched. The error bar is the change when the further point is used instead.

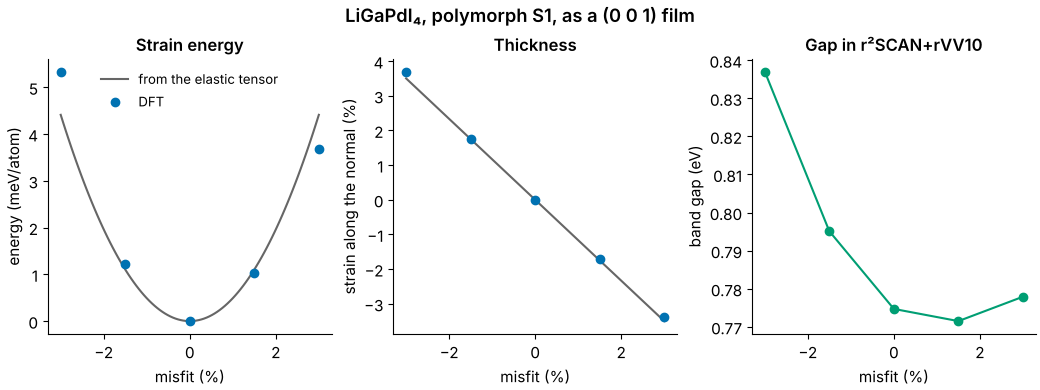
The strain energy of polymorph S1 when its (0 0 1) plane is stretched or squeezed equally in all directions (left), and its strain along the normal (middle) and its gap in DFT (right). The grey lines are what the elastic tensor predicts.

### How far to trust it

The error bars are those of the fits, and leave out the functional's error and the effect of temperature. These runs follow this polymorph alone, in its own cell and symmetry, so they would miss most transitions. These gaps are those of r²SCAN+rVV10, which are usually too small, so their changes mean more than their sizes.

Further known sources of error: the PAW files or their frozen cores.

## Ideal strength of LiGaPdI4, polymorph S1

The ideal strength is the highest stress that a perfect crystal bears before it gives way. A real one fails at its flaws far sooner, but the ideal strength sets the limit, and shows which bonds go first and whether shear or tension is the easier way to fail.

The settings and the unstrained structure are those of the elastic constants: VASP with plane waves up to 600 eV and r²SCAN+rVV10, in a cell of 28 atoms with a 3×3×2 k-mesh. There is no spin polarisation or spin–orbit coupling. A load is applied in steps, each to the last one's relaxed cell. One strain is imposed, and the other five and the atoms relax until those stresses match the unstrained cell's, to forces under 10 meV/Å, or 20 after eight points. A relaxation starts from a guess in the open learned potential PET-OMat, where that stays near the start. That guess could break a bond too soon, so where the stress falls by over 3% straight after its highest, the step is done again without it. A load ends once its stress has fallen by about 2% from its highest, or after twelve steps, or at a step that doesn't settle. So only the first peak is found, which may be a slip or a change of structure rather than a fracture. The first pull is across the most widely spaced planes. The shear slides the most widely spaced planes along their shortest repeat, in one sense only. The cell keeps whatever symmetry the load leaves it, so a weaker way of failing that breaks that symmetry, or needs a larger cell, would be missed. The numbers of k-points and of points in the Fourier grids stay as they were, so along a stretch the k-mesh gets finer and the grids coarser.

For each point the listings have VASP's last cycle, its energy in eV and its stress, and then the largest force. The stress is in kbar, in the order xx, yy, zz, xy, yz, zx, and is positive in compression. In the tables it is multiplied by −0.1 and resolved on the load. It is the true stress, and the strain is the engineering one. Normal stresses first have the finite basis's offset taken off, which is 0.172 GPa, with tension positive, times the unstrained volume over the cell's own. The unstrained cell keeps a stress of -0.025 -0.025 -0.007 0.000 0.000 0.000 GPa, with tension positive and in the order xx, yy, zz, yz, xz, xy. Indices are the conventional cell's, and Cartesian directions refer to the frame that has x along a, y along b and z along c. The unstrained cell's last point was:

```
DAV:  14    -0.553239592544E+03    0.75564E-07   -0.43279E-09   984   0.349E-04
   1 F= -.55323959E+03 E0= -.55323959E+03  d E =-.434304E-49
  in kB      -1.46631    -1.46631    -1.64717     0.00000    -0.00000     0.00000
```

Gaps are followed on the k-mesh alone, whose points are in the calculated cell's reciprocal vectors, so the true one may be smaller.

The levels, in eV, are:

```
on the mesh  k = 0.0000 0.0000 0.0000  highest filled 3.4273  lowest empty 4.2020
```

The gap is 4.2020 − 3.4273 = 0.7747 eV.

### The pull along [0 0 1]

In Cartesian axes the pull is along (0.00, 0.00, 1.00). Each step adds a strain of 3% to the last cell.

Step 1:

```
point 1
DAV:  20    -0.553203561336E+03    0.20540E-06   -0.21767E-07  1328   0.313E-03
   1 F= -.55320356E+03 E0= -.55320356E+03  d E =-.234595E-42
  in kB      -1.79020    -1.79020    -6.22050     0.00000    -0.00000     0.00000
  largest force 19.0 meV/Å
point 2
DAV:  10    -0.553203571152E+03   -0.73844E-06   -0.14098E-06  1280   0.669E-03
   1 F= -.55320357E+03 E0= -.55320357E+03  d E =-.185570E-40
  in kB      -1.43695    -1.43695    -6.05485     0.00000     0.00000     0.00000
  largest force 11.1 meV/Å
point 3
DAV:   8    -0.553203985438E+03   -0.97253E-06   -0.16360E-06  1192   0.167E-02
   1 F= -.55320399E+03 E0= -.55320399E+03  d E =-.273016E-40
  in kB      -1.40452    -1.40452    -6.00544     0.00000     0.00000     0.00000
  largest force 16.3 meV/Å
point 4
DAV:  14    -0.553159468112E+03   -0.48747E-06   -0.90459E-07  1152   0.899E-03
   1 F= -.55315947E+03 E0= -.55315947E+03  d E =-.913951E-41
  in kB      -1.00430    -1.00430    -6.73932     0.00000     0.00000     0.00000
  largest force 135.9 meV/Å
point 5
DAV:  14    -0.553203838233E+03   -0.33378E-06   -0.23194E-06  1144   0.843E-03
   1 F= -.55320384E+03 E0= -.55320384E+03  d E =-.199037E-40
  in kB      -1.43656    -1.43656    -6.06920     0.00000     0.00000     0.00000
  largest force 20.8 meV/Å
point 6
DAV:   7    -0.553204168132E+03   -0.92862E-06   -0.41700E-06  1472   0.117E-02
   1 F= -.55320417E+03 E0= -.55320417E+03  d E =-.191817E-40
  in kB      -1.45965    -1.45965    -6.06846     0.00000     0.00000     0.00000
  largest force 4.1 meV/Å
```

The last point's cell, positions and forces are:

```
  volume of cell :      861.88
      direct lattice vectors                 reciprocal lattice vectors
     8.332301370  0.000000000  0.000000000     0.120014862  0.000000000  0.000000000
     0.000000000  8.332301370  0.000000000     0.000000000  0.120014862  0.000000000
     0.000000000  0.000000000 12.414203500     0.000000000  0.000000000  0.080552892

 POSITION                                       TOTAL-FORCE (eV/Angst)
 -----------------------------------------------------------------------------------
      4.16615      6.44591      6.20710         0.000000     -0.000658     -0.000000
      6.44591      4.16615      9.31065        -0.000658     -0.000000      0.000000
      1.88639      4.16615      3.10355         0.000658     -0.000000      0.000000
      4.16615      1.88639      0.00000         0.000000      0.000658      0.000000
      2.18798      0.00000      3.10355         0.000424      0.000000      0.000000
      6.14432      0.00000      9.31065        -0.000424     -0.000000     -0.000000
      0.00000      2.18798      0.00000         0.000000      0.000424     -0.000000
      0.00000      6.14432      6.20710         0.000000     -0.000424      0.000000
      8.08031      0.25199     10.86243        -0.002902      0.002902      0.000000
      8.08031      8.08031      7.75888        -0.002902     -0.002902      0.000000
      0.25199      0.25199      1.55178         0.002902      0.002902     -0.000000
      0.25199      8.08031      4.65533         0.002902     -0.002902     -0.000000
      2.00568      4.45552      6.17539        -0.000036     -0.000568      0.000162
      6.32662      3.87678     12.38249         0.000036      0.000568      0.000162
      3.87678      2.00568      3.07184         0.000568     -0.000036      0.000162
      4.45552      6.32662      9.27894        -0.000568      0.000036      0.000162
      2.24498      0.35958      6.34482        -0.000978     -0.000101      0.000492
      0.35958      6.08732      9.44838        -0.000101      0.000978      0.000492
      6.08732      7.97272      0.13772         0.000978      0.000101      0.000492
      7.97272      2.24498      3.24127         0.000101     -0.000978      0.000492
      4.45552      2.00568      9.34236        -0.000568     -0.000036     -0.000162
      3.87678      6.32662      3.13526         0.000568      0.000036     -0.000162
      6.32662      4.45552      6.23881         0.000036     -0.000568     -0.000162
      2.00568      3.87678      0.03171        -0.000036      0.000568     -0.000162
      6.08732      0.35958      6.06938         0.000978     -0.000101     -0.000492
      7.97272      6.08732      2.96583         0.000101      0.000978     -0.000492
      0.35958      2.24498      9.17293        -0.000101     -0.000978     -0.000492
      2.24498      7.97272     12.27648        -0.000978      0.000101     -0.000492
 -----------------------------------------------------------------------------------
    total drift:                               -0.000000      0.000000      0.000000
```

The levels, in eV, are:

```
on the mesh  k = 0.0000 0.0000 0.0000  highest filled 3.3168  lowest empty 4.1439
```

The gap is 4.1439 − 3.3168 = 0.8271 eV.

Step 2:

```
point 1
DAV:  24    -0.553098966287E+03    0.82907E-06   -0.19513E-07  1344   0.297E-03
   1 F= -.55309897E+03 E0= -.55309897E+03  d E =-.155978E-50
  in kB      -1.55826    -1.55826    -9.93602     0.00000     0.00000     0.00000
  largest force 19.2 meV/Å
point 2
DAV:  10    -0.553099427144E+03   -0.10858E-05   -0.26748E-06  1288   0.944E-03
   1 F= -.55309943E+03 E0= -.55309943E+03  d E =-.306564E-50
  in kB      -1.39890    -1.39890    -9.77515     0.00000    -0.00000    -0.00000
  largest force 18.3 meV/Å
point 3
DAV:   9    -0.553099753247E+03    0.11344E-06   -0.12722E-05  2416   0.236E-02
   1 F= -.55309975E+03 E0= -.55309975E+03  d E =-.151589E-48
  in kB      -1.44150    -1.44150    -9.92515     0.00000    -0.00000     0.00000
  largest force 7.3 meV/Å
```

The last point's cell, positions and forces are:

```
  volume of cell :      873.40
      direct lattice vectors                 reciprocal lattice vectors
     8.264748522  0.000000000  0.000000000     0.120995817  0.000000000  0.000000000
     0.000000000  8.264748522  0.000000000     0.000000000  0.120995817  0.000000000
     0.000000000  0.000000000 12.786629600     0.000000000  0.000000000  0.078206692

 POSITION                                       TOTAL-FORCE (eV/Angst)
 -----------------------------------------------------------------------------------
      4.13237      6.42443      6.39331        -0.000000     -0.003250      0.000000
      6.42443      4.13237      9.58997        -0.003250     -0.000000     -0.000000
      1.84032      4.13237      3.19666         0.003250     -0.000000      0.000000
      4.13237      1.84032      0.00000        -0.000000      0.003250     -0.000000
      2.12949      0.00000      3.19666        -0.000841     -0.000000      0.000000
      6.13525      0.00000      9.58997         0.000841     -0.000000     -0.000000
      0.00000      2.12949      0.00000        -0.000000     -0.000841     -0.000000
      0.00000      6.13525      6.39331        -0.000000      0.000841     -0.000000
      8.03440      0.23034     11.18830         0.005180     -0.005180      0.000000
      8.03440      8.03440      7.99164         0.005180      0.005180     -0.000000
      0.23034      0.23034      1.59833        -0.005180     -0.005180      0.000000
      0.23034      8.03440      4.79499        -0.005180      0.005180      0.000000
      1.99334      4.43762      6.35248         0.001222      0.000532     -0.000171
      6.27141      3.82713     12.74579        -0.001222     -0.000532     -0.000171
      3.82713      1.99334      3.15582        -0.000532      0.001222     -0.000171
      4.43762      6.27141      9.54914         0.000532     -0.001222     -0.000171
      2.20748      0.38986      6.50689         0.000975      0.001320     -0.002235
      0.38986      6.05727      9.70355         0.001320     -0.000975     -0.002235
      6.05727      7.87489      0.11358        -0.000975     -0.001320     -0.002235
      7.87489      2.20748      3.31023        -0.001320      0.000975     -0.002235
      4.43762      1.99334      9.63081         0.000532      0.001222      0.000171
      3.82713      6.27141      3.23749        -0.000532     -0.001222      0.000171
      6.27141      4.43762      6.43415        -0.001222      0.000532      0.000171
      1.99334      3.82713      0.04084         0.001222     -0.000532      0.000171
      6.05727      0.38986      6.27974        -0.000975      0.001320      0.002235
      7.87489      6.05727      3.08308        -0.001320     -0.000975      0.002235
      0.38986      2.20748      9.47640         0.001320      0.000975      0.002235
      2.20748      7.87489     12.67305         0.000975     -0.001320      0.002235
 -----------------------------------------------------------------------------------
    total drift:                               -0.000000      0.000000      0.000000
```

The levels, in eV, are:

```
on the mesh  k = 0.0000 0.0000 0.0000  highest filled 3.1464  lowest empty 4.0547
```

The gap is 4.0547 − 3.1464 = 0.9083 eV.

Step 3:

```
point 1
DAV:  26    -0.552937700275E+03    0.99912E-06   -0.53526E-07  1232   0.620E-03
   1 F= -.55293770E+03 E0= -.55293770E+03  d E =-.985108E-73
  in kB      -1.19458    -1.19458   -12.89836     0.00000     0.00000     0.00000
  largest force 15.9 meV/Å
point 2
DAV:  11    -0.552938382721E+03   -0.13073E-06   -0.16594E-06  1208   0.934E-03
   1 F= -.55293838E+03 E0= -.55293838E+03  d E =-.693304E-73
  in kB      -1.45751    -1.45751   -13.02571     0.00000    -0.00000     0.00000
  largest force 10.8 meV/Å
point 3
DAV:  11    -0.552938358039E+03   -0.69030E-06   -0.93233E-06  1864   0.121E-02
   1 F= -.55293836E+03 E0= -.55293836E+03  d E =-.209909E-73
  in kB      -1.49317    -1.49317   -13.16845     0.00000     0.00000     0.00000
  largest force 6.0 meV/Å
```

The last point's cell, positions and forces are:

```
  volume of cell :      887.42
      direct lattice vectors                 reciprocal lattice vectors
     8.208566760  0.000000000  0.000000000     0.121823947  0.000000000  0.000000000
     0.000000000  8.208566760  0.000000000     0.000000000  0.121823947  0.000000000
     0.000000000  0.000000000 13.170228500     0.000000000  0.000000000  0.075928827

 POSITION                                       TOTAL-FORCE (eV/Angst)
 -----------------------------------------------------------------------------------
      4.10428      6.41437      6.58511         0.000000      0.005264     -0.000000
      6.41437      4.10428      9.87767         0.005264     -0.000000     -0.000000
      1.79420      4.10428      3.29256        -0.005264     -0.000000     -0.000000
      4.10428      1.79420      0.00000        -0.000000     -0.005264     -0.000000
      2.07086      0.00000      3.29256        -0.000223     -0.000000     -0.000000
      6.13771      0.00000      9.87767         0.000223     -0.000000     -0.000000
      0.00000      2.07086      0.00000         0.000000     -0.000223     -0.000000
      0.00000      6.13771      6.58511        -0.000000      0.000223     -0.000000
      7.99794      0.21063     11.52395         0.004276     -0.004276     -0.000000
      7.99794      7.99794      8.23139         0.004276      0.004276     -0.000000
      0.21063      0.21063      1.64628        -0.004276     -0.004276     -0.000000
      0.21063      7.99794      4.93884        -0.004276      0.004276     -0.000000
      1.98491      4.43435      6.54058         0.000008      0.000737      0.001038
      6.22366      3.77421     13.12570        -0.000008     -0.000737      0.001038
      3.77421      1.98491      3.24803        -0.000737      0.000008      0.001038
      4.43435      6.22366      9.83314         0.000737     -0.000008      0.001038
      2.16897      0.41959      6.67475         0.000152      0.002030     -0.002170
      0.41959      6.03960      9.96731         0.002030     -0.000152     -0.002170
      6.03960      7.78898      0.08964        -0.000152     -0.002030     -0.002170
      7.78898      2.16897      3.38220        -0.002030      0.000152     -0.002170
      4.43435      1.98491      9.92220         0.000737      0.000008     -0.001038
      3.77421      6.22366      3.33709        -0.000737     -0.000008     -0.001038
      6.22366      4.43435      6.62965        -0.000008      0.000737     -0.001038
      1.98491      3.77421      0.04453         0.000008     -0.000737     -0.001038
      6.03960      0.41959      6.49547        -0.000152      0.002030      0.002170
      7.78898      6.03960      3.20292        -0.002030     -0.000152      0.002170
      0.41959      2.16897      9.78803         0.002030      0.000152      0.002170
      2.16897      7.78898     13.08059         0.000152     -0.002030      0.002170
 -----------------------------------------------------------------------------------
    total drift:                               -0.000000      0.000000      0.000000
```

The levels, in eV, are:

```
on the mesh  k = 0.0000 0.0000 0.0000  highest filled 2.9253  lowest empty 3.9416
```

The gap is 3.9416 − 2.9253 = 1.0163 eV.

Step 4:

```
point 1
DAV:  18    -0.552724310857E+03    0.60437E-06   -0.34577E-07  1448   0.485E-03
   1 F= -.55272431E+03 E0= -.55272431E+03  d E =-.295336E-14
  in kB      -1.07557    -1.07557   -15.64257     0.00000     0.00000    -0.00000
  largest force 13.9 meV/Å
point 2
DAV:  11    -0.552724656476E+03    0.25761E-07   -0.10123E-06  1296   0.650E-03
   1 F= -.55272466E+03 E0= -.55272466E+03  d E =-.124342E-14
  in kB      -1.40792    -1.40792   -15.68024     0.00000     0.00000     0.00000
  largest force 7.7 meV/Å
```

The last point's cell, positions and forces are:

```
  volume of cell :      903.18
      direct lattice vectors                 reciprocal lattice vectors
     8.159647304  0.000000000  0.000000000     0.122554317  0.000000000  0.000000000
     0.000000000  8.159647304  0.000000000     0.000000000  0.122554317  0.000000000
     0.000000000  0.000000000 13.565335400     0.000000000  0.000000000  0.073717307

 POSITION                                       TOTAL-FORCE (eV/Angst)
 -----------------------------------------------------------------------------------
      4.07982      6.41653      6.78267         0.000000     -0.000790     -0.000000
      6.41653      4.07982     10.17400        -0.000790     -0.000000      0.000000
      1.74311      4.07982      3.39133         0.000790     -0.000000     -0.000000
      4.07982      1.74311      0.00000         0.000000      0.000790      0.000000
      2.00734      0.00000      3.39133        -0.001133     -0.000000      0.000000
      6.15231      0.00000     10.17400         0.001133     -0.000000     -0.000000
      0.00000      2.00734      0.00000         0.000000     -0.001133      0.000000
      0.00000      6.15231      6.78267         0.000000      0.001133     -0.000000
      7.97235      0.18730     11.86967        -0.005474      0.005474     -0.000000
      7.97235      7.97235      8.47833        -0.005474     -0.005474     -0.000000
      0.18730      0.18730      1.69567         0.005474      0.005474      0.000000
      0.18730      7.97235      5.08700         0.005474     -0.005474     -0.000000
      1.97901      4.44520      6.73895         0.000201     -0.000352      0.000840
      6.18064      3.71445     13.52161        -0.000201      0.000352      0.000840
      3.71445      1.97901      3.34761         0.000352      0.000201      0.000840
      4.44520      6.18064     10.13028        -0.000352     -0.000201      0.000840
      2.12853      0.45518      6.84405         0.000503      0.000386     -0.000792
      0.45518      6.03112     10.23538         0.000386     -0.000503     -0.000792
      6.03112      7.70447      0.06138        -0.000503     -0.000386     -0.000792
      7.70447      2.12853      3.45272        -0.000386      0.000503     -0.000792
      4.44520      1.97901     10.21772        -0.000352      0.000201     -0.000840
      3.71445      6.18064      3.43506         0.000352     -0.000201     -0.000840
      6.18064      4.44520      6.82639        -0.000201     -0.000352     -0.000840
      1.97901      3.71445      0.04372         0.000201      0.000352     -0.000840
      6.03112      0.45518      6.72129        -0.000503      0.000386      0.000792
      7.70447      6.03112      3.32995        -0.000386     -0.000503      0.000792
      0.45518      2.12853     10.11262         0.000386      0.000503      0.000792
      2.12853      7.70447     13.50395         0.000503     -0.000386      0.000792
 -----------------------------------------------------------------------------------
    total drift:                               -0.000000      0.000000      0.000000
```

The levels, in eV, are:

```
on the mesh  k = 0.0000 0.0000 0.0000  highest filled 2.7338  lowest empty 3.8230
```

The gap is 3.8230 − 2.7338 = 1.0892 eV.

Step 5:

```
point 1
DAV:  33    -0.552466819247E+03    0.91500E-06   -0.17929E-07  1224   0.197E-03
   1 F= -.55246682E+03 E0= -.55246682E+03  d E =-.402442E-88
  in kB      -0.62796    -0.62796   -17.36925     0.00000     0.00000     0.00000
  largest force 16.6 meV/Å
point 2
DAV:  11    -0.552468335273E+03    0.13940E-05   -0.16730E-06  1328   0.920E-03
   1 F= -.55246834E+03 E0= -.55246834E+03  d E =-.176340E-84
  in kB      -1.32308    -1.32308   -18.14620     0.00000     0.00000     0.00000
  largest force 7.3 meV/Å
```

The last point's cell, positions and forces are:

```
  volume of cell :      921.05
      direct lattice vectors                 reciprocal lattice vectors
     8.119092917  0.000000000  0.000000000     0.123166468  0.000000000  0.000000000
     0.000000000  8.119092917  0.000000000     0.000000000  0.123166468  0.000000000
     0.000000000  0.000000000 13.972295500     0.000000000  0.000000000  0.071570201

 POSITION                                       TOTAL-FORCE (eV/Angst)
 -----------------------------------------------------------------------------------
      4.05955      6.42842      6.98615        -0.000000     -0.007323     -0.000000
      6.42842      4.05955     10.47922        -0.007323     -0.000000     -0.000000
      1.69067      4.05955      3.49307         0.007323     -0.000000     -0.000000
      4.05955      1.69067      0.00000        -0.000000      0.007323     -0.000000
      1.94147      0.00000      3.49307        -0.001950     -0.000000     -0.000000
      6.17762      0.00000     10.47922         0.001950     -0.000000     -0.000000
      0.00000      1.94147      0.00000        -0.000000     -0.001950     -0.000000
      0.00000      6.17762      6.98615        -0.000000      0.001950      0.000000
      7.95485      0.16424     12.22576        -0.002975      0.002975      0.000000
      7.95485      7.95485      8.73268        -0.002975     -0.002975      0.000000
      0.16424      0.16424      1.74654         0.002975      0.002975     -0.000000
      0.16424      7.95485      5.23961         0.002975     -0.002975     -0.000000
      1.97482      4.46661      6.94702         0.000457      0.000766      0.001441
      6.14427      3.65248     13.93316        -0.000457     -0.000766      0.001441
      3.65248      1.97482      3.45394        -0.000766      0.000457      0.001441
      4.46661      6.14427     10.44009         0.000766     -0.000457      0.001441
      2.08786      0.49043      7.01871        -0.000925      0.002257     -0.000921
      0.49043      6.03124     10.51179         0.002257      0.000925     -0.000921
      6.03124      7.62866      0.03257         0.000925     -0.002257     -0.000921
      7.62866      2.08786      3.52564        -0.002257     -0.000925     -0.000921
      4.46661      1.97482     10.51835         0.000766      0.000457     -0.001441
      3.65248      6.14427      3.53221        -0.000766     -0.000457     -0.001441
      6.14427      4.46661      7.02528        -0.000457      0.000766     -0.001441
      1.97482      3.65248      0.03913         0.000457     -0.000766     -0.001441
      6.03124      0.49043      6.95358         0.000925      0.002257      0.000921
      7.62866      6.03124      3.46051        -0.002257      0.000925      0.000921
      0.49043      2.08786     10.44666         0.002257     -0.000925      0.000921
      2.08786      7.62866     13.93973        -0.000925     -0.002257      0.000921
 -----------------------------------------------------------------------------------
    total drift:                               -0.000000      0.000000     -0.000000
```

The levels, in eV, are:

```
on the mesh  k = 0.0000 0.0000 0.0000  highest filled 2.5369  lowest empty 3.6861
```

The gap is 3.6861 − 2.5369 = 1.1492 eV.

Step 6:

```
point 1
DAV:  22    -0.552162435210E+03   -0.27845E-06   -0.11219E-07  1296   0.201E-03
   1 F= -.55216244E+03 E0= -.55216244E+03  d E =-.765673E-13
  in kB      -0.41638    -0.41638   -19.80998     0.00000     0.00000     0.00000
  largest force 25.2 meV/Å
point 2
DAV:  11    -0.552164174129E+03    0.88123E-07   -0.86759E-07  1216   0.666E-03
   1 F= -.55216417E+03 E0= -.55216417E+03  d E =-.140040E-12
  in kB      -1.33928    -1.33928   -20.44791     0.00000     0.00000     0.00000
  largest force 2.7 meV/Å
```

The last point's cell, positions and forces are:

```
  volume of cell :      940.98
      direct lattice vectors                 reciprocal lattice vectors
     8.086058877  0.000000000  0.000000000     0.123669641  0.000000000  0.000000000
     0.000000000  8.086058877  0.000000000     0.000000000  0.123669641  0.000000000
     0.000000000  0.000000000 14.391464400     0.000000000  0.000000000  0.069485632

 POSITION                                       TOTAL-FORCE (eV/Angst)
 -----------------------------------------------------------------------------------
      4.04303      6.47177      7.19573        -0.000000      0.002691     -0.000000
      6.47177      4.04303     10.79360         0.002691     -0.000000     -0.000000
      1.61429      4.04303      3.59787        -0.002691      0.000000     -0.000000
      4.04303      1.61429      0.00000        -0.000000     -0.002691     -0.000000
      1.86801      0.00000      3.59787         0.000091     -0.000000     -0.000000
      6.21805      0.00000     10.79360        -0.000091     -0.000000     -0.000000
      0.00000      1.86801      0.00000        -0.000000      0.000091     -0.000000
      0.00000      6.21805      7.19573        -0.000000     -0.000091     -0.000000
      7.95044      0.13561     12.59253        -0.001325      0.001325     -0.000000
      7.95044      7.95044      8.99467        -0.001325     -0.001325     -0.000000
      0.13561      0.13561      1.79893         0.001325      0.001325     -0.000000
      0.13561      7.95044      5.39680         0.001325     -0.001325     -0.000000
      1.97546      4.50925      7.16556        -0.000795      0.000575      0.001124
      6.11060      3.57681     14.36129         0.000795     -0.000575      0.001124
      3.57681      1.97546      3.56769        -0.000575     -0.000795      0.001124
      4.50925      6.11060     10.76342         0.000575      0.000795      0.001124
      2.04530      0.54044      7.19111        -0.002340      0.001174      0.000078
      0.54044      6.04076     10.78898         0.001174      0.002340      0.000078
      6.04076      7.54562     14.38684         0.002340     -0.001174      0.000078
      7.54562      2.04530      3.59325        -0.001174     -0.002340      0.000078
      4.50925      1.97546     10.82377         0.000575     -0.000795     -0.001124
      3.57681      6.11060      3.62804        -0.000575      0.000795     -0.001124
      6.11060      4.50925      7.22591         0.000795      0.000575     -0.001124
      1.97546      3.57681      0.03018        -0.000795     -0.000575     -0.001124
      6.04076      0.54044      7.20035         0.002340      0.001174     -0.000078
      7.54562      6.04076      3.60249        -0.001174      0.002340     -0.000078
      0.54044      2.04530     10.79822         0.001174     -0.002340     -0.000078
      2.04530      7.54562      0.00462        -0.002340     -0.001174     -0.000078
 -----------------------------------------------------------------------------------
    total drift:                               -0.000000     -0.000000      0.000000
```

The levels, in eV, are:

```
on the mesh  k = 0.0000 0.0000 0.0000  highest filled 2.3230  lowest empty 3.5391
```

The gap is 3.5391 − 2.3230 = 1.2161 eV.

Step 7:

```
point 1
DAV:  16    -0.551805457466E+03    0.67663E-07   -0.76168E-07  1488   0.574E-03
   1 F= -.55180546E+03 E0= -.55180546E+03  d E =-.122536E-13
  in kB      -0.38445    -0.38445   -22.54551     0.00000     0.00000     0.00000
  largest force 23.0 meV/Å
point 2
DAV:  11    -0.551807077785E+03    0.61048E-06   -0.34011E-06  1648   0.945E-03
   1 F= -.55180708E+03 E0= -.55180708E+03  d E =-.449457E-11
  in kB      -1.33626    -1.33626   -23.13278     0.00000     0.00000     0.00000
  largest force 2.3 meV/Å
```

The last point's cell, positions and forces are:

```
  volume of cell :      962.88
      direct lattice vectors                 reciprocal lattice vectors
     8.059614292  0.000000000  0.000000000     0.124075416  0.000000000  0.000000000
     0.000000000  8.059614292  0.000000000     0.000000000  0.124075416  0.000000000
     0.000000000  0.000000000 14.823208300     0.000000000  0.000000000  0.067461779

 POSITION                                       TOTAL-FORCE (eV/Angst)
 -----------------------------------------------------------------------------------
      4.02981      6.53358      7.41160         0.000000      0.000141      0.000000
      6.53358      4.02981     11.11741         0.000141      0.000000      0.000000
      1.52604      4.02981      3.70580        -0.000141     -0.000000      0.000000
      4.02981      1.52604      0.00000         0.000000     -0.000141     -0.000000
      1.78897      0.00000      3.70580         0.000423     -0.000000     -0.000000
      6.27065      0.00000     11.11741        -0.000423      0.000000     -0.000000
      0.00000      1.78897      0.00000         0.000000      0.000423     -0.000000
      0.00000      6.27065      7.41160         0.000000     -0.000423     -0.000000
      7.95599      0.10363     12.97031         0.001605     -0.001605     -0.000000
      7.95599      7.95599      9.26451         0.001605      0.001605     -0.000000
      0.10363      0.10363      1.85290        -0.001605     -0.001605      0.000000
      0.10363      7.95599      5.55870        -0.001605      0.001605     -0.000000
      1.97779      4.56552      7.39019        -0.000583      0.000323      0.001578
      6.08182      3.49409     14.80180         0.000583     -0.000323      0.001578
      3.49409      1.97779      3.68439        -0.000323     -0.000583      0.001578
      4.56552      6.08182     11.09600         0.000323      0.000583      0.001578
      2.00340      0.59657      7.36465        -0.001651      0.001108     -0.000145
      0.59657      6.05621     11.07045         0.001108      0.001651     -0.000145
      6.05621      7.46304     14.77625         0.001651     -0.001108     -0.000145
      7.46304      2.00340      3.65885        -0.001108     -0.001651     -0.000145
      4.56552      1.97779     11.13882         0.000323     -0.000583     -0.001578
      3.49409      6.08182      3.72721        -0.000323      0.000583     -0.001578
      6.08182      4.56552      7.43301         0.000583      0.000323     -0.001578
      1.97779      3.49409      0.02141        -0.000583     -0.000323     -0.001578
      6.05621      0.59657      7.45856         0.001651      0.001108      0.000145
      7.46304      6.05621      3.75276        -0.001108      0.001651      0.000145
      0.59657      2.00340     11.16436         0.001108     -0.001651      0.000145
      2.00340      7.46304      0.04696        -0.001651     -0.001108      0.000145
 -----------------------------------------------------------------------------------
    total drift:                                0.000000     -0.000000      0.000000
```

The levels, in eV, are:

```
on the mesh  k = 0.0000 0.0000 0.0000  highest filled 2.0975  lowest empty 3.3766
```

The gap is 3.3766 − 2.0975 = 1.2791 eV.

Step 8:

```
point 1
DAV:  23    -0.551382005651E+03    0.13582E-05   -0.31522E-07  1296   0.302E-03
   1 F= -.55138201E+03 E0= -.55138201E+03  d E =-.300264E-15
  in kB      -0.76887    -0.76887   -26.16289     0.00000     0.00000    -0.00000
  largest force 20.9 meV/Å
point 2
DAV:  12    -0.551380613704E+03   -0.13163E-05   -0.14365E-06  1120   0.809E-03
   1 F= -.55138061E+03 E0= -.55138061E+03  d E =-.565135E-18
  in kB      -1.24234    -1.24234   -26.07474     0.00000     0.00000     0.00000
  largest force 31.1 meV/Å
point 3
DAV:  11    -0.551383494002E+03   -0.27635E-06   -0.85373E-07  1120   0.718E-03
   1 F= -.55138349E+03 E0= -.55138349E+03  d E =-.807848E-17
  in kB      -1.30809    -1.30809   -26.24083     0.00000     0.00000     0.00000
  largest force 10.9 meV/Å
point 4
DAV:  10    -0.551383080174E+03   -0.13957E-05   -0.33290E-06  1336   0.102E-02
   1 F= -.55138308E+03 E0= -.55138308E+03  d E =-.388682E-16
  in kB      -1.27828    -1.27828   -26.27341     0.00000     0.00000     0.00000
  largest force 22.9 meV/Å
point 5
DAV:  10    -0.551383520555E+03    0.11927E-05   -0.18750E-06  1048   0.106E-02
   1 F= -.55138352E+03 E0= -.55138352E+03  d E =-.168986E-16
  in kB      -1.23511    -1.23511   -26.22161     0.00000     0.00000     0.00000
  largest force 4.9 meV/Å
```

The last point's cell, positions and forces are:

```
  volume of cell :      985.76
      direct lattice vectors                 reciprocal lattice vectors
     8.035178970  0.000000000  0.000000000     0.124452735  0.000000000  0.000000000
     0.000000000  8.035178970  0.000000000     0.000000000  0.124452735  0.000000000
     0.000000000  0.000000000 15.267904500     0.000000000  0.000000000  0.065496873

 POSITION                                       TOTAL-FORCE (eV/Angst)
 -----------------------------------------------------------------------------------
      4.01759      6.59662      7.63395         0.000000     -0.000812     -0.000000
      6.59662      4.01759     11.45093        -0.000812      0.000000     -0.000000
      1.43856      4.01759      3.81698         0.000812      0.000000     -0.000000
      4.01759      1.43856      0.00000         0.000000      0.000812     -0.000000
      1.70564      0.00000      3.81698        -0.000283     -0.000000     -0.000000
      6.32954      0.00000     11.45093         0.000283      0.000000     -0.000000
      0.00000      1.70564      0.00000        -0.000000     -0.000283     -0.000000
      0.00000      6.32954      7.63395        -0.000000      0.000283     -0.000000
      7.96509      0.07009     13.35942         0.003449     -0.003449     -0.000000
      7.96509      7.96509      9.54244         0.003449      0.003449     -0.000000
      0.07009      0.07009      1.90849        -0.003449     -0.003449     -0.000000
      0.07009      7.96509      5.72546        -0.003449      0.003449     -0.000000
      1.97979      4.62630      7.62389        -0.000170     -0.000362      0.000603
      6.05539      3.40888     15.25784         0.000170      0.000362      0.000603
      3.40888      1.97979      3.80691         0.000362     -0.000170      0.000603
      4.62630      6.05539     11.44087        -0.000362      0.000170      0.000603
      1.96439      0.65399      7.54035         0.000878     -0.000627      0.000089
      0.65399      6.07079     11.35732        -0.000627     -0.000878      0.000089
      6.07079      7.38119     15.17430        -0.000878      0.000627      0.000089
      7.38119      1.96439      3.72337         0.000627      0.000878      0.000089
      4.62630      1.97979     11.46099        -0.000362     -0.000170     -0.000603
      3.40888      6.05539      3.82704         0.000362      0.000170     -0.000603
      6.05539      4.62630      7.64401         0.000170     -0.000362     -0.000603
      1.97979      3.40888      0.01006        -0.000170      0.000362     -0.000603
      6.07079      0.65399      7.72756        -0.000878     -0.000627     -0.000089
      7.38119      6.07079      3.91058         0.000627     -0.000878     -0.000089
      0.65399      1.96439     11.54453        -0.000627      0.000878     -0.000089
      1.96439      7.38119      0.09361         0.000878      0.000627     -0.000089
 -----------------------------------------------------------------------------------
    total drift:                               -0.000000      0.000000     -0.000000
```

The levels, in eV, are:

```
on the mesh  k = 0.0000 0.0000 0.0000  highest filled 1.8757  lowest empty 3.2010
```

The gap is 3.2010 − 1.8757 = 1.3253 eV.

Step 9:

```
point 1
DAV:  27    -0.550886677170E+03   -0.13531E-05   -0.12560E-07  1272   0.255E-03
   1 F= -.55088668E+03 E0= -.55088668E+03  d E =-.244953E-20
  in kB      -0.85908    -0.85908   -29.95818     0.00000     0.00000    -0.00000
  largest force 15.0 meV/Å
point 2
DAV:  10    -0.550886783810E+03   -0.11562E-05   -0.44812E-06  1744   0.220E-02
   1 F= -.55088678E+03 E0= -.55088678E+03  d E =-.376946E-21
  in kB      -1.14509    -1.14509   -29.73475     0.00000     0.00000     0.00000
  largest force 38.0 meV/Å
point 3
DAV:  11    -0.550887489305E+03   -0.30899E-06   -0.17090E-06  1280   0.700E-03
   1 F= -.55088749E+03 E0= -.55088749E+03  d E =-.158711E-18
  in kB      -1.07347    -1.07347   -29.97684     0.00000     0.00000    -0.00000
  largest force 8.2 meV/Å
point 4
DAV:  11    -0.550887724130E+03    0.12649E-05   -0.19840E-06  1200   0.794E-03
   1 F= -.55088772E+03 E0= -.55088772E+03  d E =-.209532E-19
  in kB      -1.19847    -1.19847   -29.86735     0.00000     0.00000     0.00000
  largest force 8.2 meV/Å
```

The last point's cell, positions and forces are:

```
  volume of cell :     1010.02
      direct lattice vectors                 reciprocal lattice vectors
     8.014150459  0.000000000  0.000000000     0.124779289  0.000000000  0.000000000
     0.000000000  8.014150459  0.000000000     0.000000000  0.124779289  0.000000000
     0.000000000  0.000000000 15.725941600     0.000000000  0.000000000  0.063589197

 POSITION                                       TOTAL-FORCE (eV/Angst)
 -----------------------------------------------------------------------------------
      4.00708      6.65336      7.86297         0.000000     -0.007999      0.000000
      6.65336      4.00708     11.79446        -0.007999     -0.000000      0.000000
      1.36079      4.00708      3.93149         0.007999      0.000000      0.000000
      4.00708      1.36079      0.00000         0.000000      0.007999      0.000000
      1.62367      0.00000      3.93149         0.001532     -0.000000     -0.000000
      6.39048      0.00000     11.79446        -0.001532      0.000000     -0.000000
      0.00000      1.62367      0.00000         0.000000      0.001532     -0.000000
      0.00000      6.39048      7.86297         0.000000     -0.001532     -0.000000
      7.97532      0.03883     13.76020        -0.005773      0.005773      0.000000
      7.97532      7.97532      9.82871        -0.005773     -0.005773      0.000000
      0.03883      0.03883      1.96574         0.005773      0.005773      0.000000
      0.03883      7.97532      5.89723         0.005773     -0.005773      0.000000
      1.97911      4.68442      7.86176         0.001348     -0.000789     -0.000197
      6.03504      3.32973     15.72473        -0.001348      0.000789     -0.000197
      3.32973      1.97911      3.93027         0.000789      0.001348     -0.000197
      4.68442      6.03504     11.79324        -0.000789     -0.001348     -0.000197
      1.93243      0.70421      7.71930        -0.002426      0.003215      0.000366
      0.70421      6.08172     11.65078         0.003215      0.002426      0.000366
      6.08172      7.30994     15.58227         0.002426     -0.003215      0.000366
      7.30994      1.93243      3.78781        -0.003215     -0.002426      0.000366
      4.68442      1.97911     11.79567        -0.000789      0.001348      0.000197
      3.32973      6.03504      3.93270         0.000789     -0.001348      0.000197
      6.03504      4.68442      7.86419        -0.001348     -0.000789      0.000197
      1.97911      3.32973      0.00122         0.001348      0.000789      0.000197
      6.08172      0.70421      8.00664         0.002426      0.003215     -0.000366
      7.30994      6.08172      4.07516        -0.003215      0.002426     -0.000366
      0.70421      1.93243     11.93813         0.003215     -0.002426     -0.000366
      1.93243      7.30994      0.14367        -0.002426     -0.003215     -0.000366
 -----------------------------------------------------------------------------------
    total drift:                                0.000000     -0.000000     -0.000000
```

The levels, in eV, are:

```
on the mesh  k = 0.0000 0.0000 0.0000  highest filled 1.6586  lowest empty 3.0088
```

The gap is 3.0088 − 1.6586 = 1.3502 eV.

Step 10:

```
point 1
DAV:  16    -0.550312231878E+03   -0.13704E-05   -0.81415E-06  1880   0.103E-02
   1 F= -.55031223E+03 E0= -.55031223E+03  d E =-.840516E-13
  in kB      -0.88966    -0.88966   -32.96454     0.00000     0.00000    -0.00000
  largest force 11.0 meV/Å
point 2
DAV:  14    -0.550312935736E+03   -0.31248E-06   -0.85717E-07  1288   0.672E-03
   1 F= -.55031294E+03 E0= -.55031294E+03  d E =-.692995E-12
  in kB      -1.28717    -1.28717   -33.25882     0.00000     0.00000    -0.00000
  largest force 3.8 meV/Å
```

The last point's cell, positions and forces are:

```
  volume of cell :     1035.70
      direct lattice vectors                 reciprocal lattice vectors
     7.996306371  0.000000000  0.000000000     0.125057740  0.000000000  0.000000000
     0.000000000  7.996306371  0.000000000     0.000000000  0.125057740  0.000000000
     0.000000000  0.000000000 16.197719800     0.000000000  0.000000000  0.061737085

 POSITION                                       TOTAL-FORCE (eV/Angst)
 -----------------------------------------------------------------------------------
      3.99815      6.68412      8.09886        -0.000000     -0.003779     -0.000000
      6.68412      3.99815     12.14829        -0.003779     -0.000000     -0.000000
      1.31218      3.99815      4.04943         0.003779     -0.000000     -0.000000
      3.99815      1.31218      0.00000        -0.000000      0.003779      0.000000
      1.55662      0.00000      4.04943        -0.002917     -0.000000      0.000000
      6.43968      0.00000     12.14829         0.002917     -0.000000     -0.000000
      0.00000      1.55662      0.00000        -0.000000     -0.002917      0.000000
      0.00000      6.43968      8.09886        -0.000000      0.002917     -0.000000
      7.97203      0.02428     14.17300        -0.002160      0.002160     -0.000000
      7.97203      7.97203     10.12357        -0.002160     -0.002160      0.000000
      0.02428      0.02428      2.02471         0.002160      0.002160     -0.000000
      0.02428      7.97203      6.07414         0.002160     -0.002160      0.000000
      1.97675      4.72737      8.11384         0.001492     -0.001761     -0.000005
      6.01956      3.26894      0.01498        -0.001492      0.001761     -0.000005
      3.26894      1.97675      4.06441         0.001761      0.001492     -0.000005
      4.72737      6.01956     12.16327        -0.001761     -0.001492     -0.000005
      1.90747      0.73918      7.90499        -0.000235      0.000774      0.000400
      0.73918      6.08884     11.95442         0.000774      0.000235      0.000400
      6.08884      7.25713     16.00385         0.000235     -0.000774      0.000400
      7.25713      1.90747      3.85556        -0.000774     -0.000235      0.000400
      4.72737      1.97675     12.13331        -0.001761      0.001492      0.000005
      3.26894      6.01956      4.03445         0.001761     -0.001492      0.000005
      6.01956      4.72737      8.08388        -0.001492     -0.001761      0.000005
      1.97675      3.26894     16.18274         0.001492      0.001761      0.000005
      6.08884      0.73918      8.29273         0.000235      0.000774     -0.000400
      7.25713      6.08884      4.24330        -0.000774      0.000235     -0.000400
      0.73918      1.90747     12.34216         0.000774     -0.000235     -0.000400
      1.90747      7.25713      0.19387        -0.000235     -0.000774     -0.000400
 -----------------------------------------------------------------------------------
    total drift:                               -0.000000      0.000000     -0.000000
```

The levels, in eV, are:

```
on the mesh  k = 0.0000 0.0000 0.0000  highest filled 1.4561  lowest empty 2.7779
```

The gap is 2.7779 − 1.4561 = 1.3218 eV.

Step 11:

```
point 1
DAV:  20    -0.549667886401E+03   -0.95408E-06   -0.29321E-07  1360   0.378E-03
   1 F= -.54966789E+03 E0= -.54966789E+03  d E =-.957536E-17
  in kB      -1.18496    -1.18496   -35.06411     0.00000     0.00000     0.00000
  largest force 22.5 meV/Å
point 2
DAV:  11    -0.549670433651E+03   -0.12136E-05   -0.75944E-06  1952   0.291E-02
   1 F= -.54967043E+03 E0= -.54967043E+03  d E =-.883426E-16
  in kB      -1.11881    -1.11881   -35.16907     0.00000     0.00000     0.00000
  largest force 19.5 meV/Å
point 3
DAV:  17    -0.549669316656E+03   -0.61522E-07   -0.33985E-07  1072   0.360E-03
   1 F= -.54966932E+03 E0= -.54966932E+03  d E =-.141261E-15
  in kB      -1.16372    -1.16372   -35.18374     0.00000     0.00000     0.00000
  largest force 4.0 meV/Å
```

The last point's cell, positions and forces are:

```
  volume of cell :     1061.07
      direct lattice vectors                 reciprocal lattice vectors
     7.974933437  0.000000000  0.000000000     0.125392896  0.000000000  0.000000000
     0.000000000  7.974933437  0.000000000     0.000000000  0.125392896  0.000000000
     0.000000000  0.000000000 16.683651400     0.000000000  0.000000000  0.059938917

 POSITION                                       TOTAL-FORCE (eV/Angst)
 -----------------------------------------------------------------------------------
      3.98747      6.72106      8.34183        -0.000000     -0.000687      0.000000
      6.72106      3.98747     12.51274        -0.000687     -0.000000      0.000000
      1.25387      3.98747      4.17091         0.000687     -0.000000      0.000000
      3.98747      1.25387      0.00000        -0.000000      0.000687      0.000000
      1.49115      0.00000      4.17091        -0.001842     -0.000000      0.000000
      6.48378      0.00000     12.51274         0.001842     -0.000000      0.000000
      0.00000      1.49115      0.00000        -0.000000     -0.001842      0.000000
      0.00000      6.48378      8.34183        -0.000000      0.001842      0.000000
      7.95847      0.01646     14.59819         0.002864     -0.002864      0.000000
      7.95847      7.95847     10.42728         0.002864      0.002864      0.000000
      0.01646      0.01646      2.08546        -0.002864     -0.002864      0.000000
      0.01646      7.95847      6.25637        -0.002864      0.002864      0.000000
      1.97522      4.76802      8.38687         0.000843     -0.001691      0.000347
      5.99971      3.20692      0.04504        -0.000843      0.001691      0.000347
      3.20692      1.97522      4.21596         0.001691      0.000843      0.000347
      4.76802      5.99971     12.55778        -0.001691     -0.000843      0.000347
      1.88761      0.77632      8.07988         0.001000      0.002538     -0.000120
      0.77632      6.08733     12.25079         0.002538     -0.001000     -0.000120
      6.08733      7.19861     16.42170        -0.001000     -0.002538     -0.000120
      7.19861      1.88761      3.90896        -0.002538      0.001000     -0.000120
      4.76802      1.97522     12.46770        -0.001691      0.000843     -0.000347
      3.20692      5.99971      4.12587         0.001691     -0.000843     -0.000347
      5.99971      4.76802      8.29678        -0.000843     -0.001691     -0.000347
      1.97522      3.20692     16.63861         0.000843      0.001691     -0.000347
      6.08733      0.77632      8.60377        -0.001000      0.002538      0.000120
      7.19861      6.08733      4.43286        -0.002538     -0.001000      0.000120
      0.77632      1.88761     12.77469         0.002538      0.001000      0.000120
      1.88761      7.19861      0.26195         0.001000     -0.002538      0.000120
 -----------------------------------------------------------------------------------
    total drift:                               -0.000000      0.000000     -0.000000
```

The levels, in eV, are:

```
on the mesh  k = 0.0000 0.0000 0.0000  highest filled 1.2680  lowest empty 2.5336
```

The gap is 2.5336 − 1.2680 = 1.2656 eV.

Step 12:

```
point 1
DAV:  20    -0.548997320462E+03    0.18578E-06   -0.20594E-07  1376   0.290E-03
   1 F= -.54899732E+03 E0= -.54899732E+03  d E =-.737043E-24
  in kB      -1.09259    -1.09259   -33.91932     0.00000    -0.00000     0.00000
  largest force 26.1 meV/Å
point 2
DAV:  14    -0.549002409977E+03    0.12498E-05   -0.38891E-06  1424   0.127E-02
   1 F= -.54900241E+03 E0= -.54900241E+03  d E =-.421382E-23
  in kB      -1.12460    -1.12460   -33.96769     0.00000     0.00000    -0.00000
  largest force 12.9 meV/Å
point 3
DAV:  16    -0.549003522346E+03   -0.51528E-06   -0.10140E-07  1056   0.214E-03
   1 F= -.54900352E+03 E0= -.54900352E+03  d E =-.278642E-21
  in kB      -1.17192    -1.17192   -34.15108     0.00000     0.00000     0.00000
  largest force 7.1 meV/Å
```

The last point's cell, positions and forces are:

```
  volume of cell :     1085.61
      direct lattice vectors                 reciprocal lattice vectors
     7.948261880  0.000000000  0.000000000     0.125813670  0.000000000  0.000000000
     0.000000000  7.948261880  0.000000000     0.000000000  0.125813670  0.000000000
     0.000000000  0.000000000 17.184160900     0.000000000  0.000000000  0.058193124

 POSITION                                       TOTAL-FORCE (eV/Angst)
 -----------------------------------------------------------------------------------
      3.97413      6.76402      8.59208        -0.000000      0.005131      0.000000
      6.76402      3.97413     12.88812         0.005131     -0.000000     -0.000000
      1.18424      3.97413      4.29604        -0.005131     -0.000000      0.000000
      3.97413      1.18424      0.00000        -0.000000     -0.005131     -0.000000
      1.42568      0.00000      4.29604        -0.000707     -0.000000     -0.000000
      6.52258      0.00000     12.88812         0.000707     -0.000000      0.000000
      0.00000      1.42568      0.00000        -0.000000     -0.000707      0.000000
      0.00000      6.52258      8.59208        -0.000000      0.000707      0.000000
      7.93293      0.01533     15.03614        -0.005044      0.005044      0.000000
      7.93293      7.93293     10.74010        -0.005044     -0.005044     -0.000000
      0.01533      0.01533      2.14802         0.005044      0.005044     -0.000000
      0.01533      7.93293      6.44406         0.005044     -0.005044     -0.000000
      1.97450      4.80790      8.68248         0.000548     -0.000421      0.000150
      5.97376      3.14036      0.09040        -0.000548      0.000421      0.000150
      3.14036      1.97450      4.38644         0.000421      0.000548      0.000150
      4.80790      5.97376     12.97852        -0.000421     -0.000548      0.000150
      1.87175      0.82058      8.23665         0.001526      0.002249     -0.000057
      0.82058      6.07651     12.53269         0.002249     -0.001526     -0.000057
      6.07651      7.12768     16.82873        -0.001526     -0.002249     -0.000057
      7.12768      1.87175      3.94060        -0.002249      0.001526     -0.000057
      4.80790      1.97450     12.79772        -0.000421      0.000548     -0.000150
      3.14036      5.97376      4.20564         0.000421     -0.000548     -0.000150
      5.97376      4.80790      8.50168        -0.000548     -0.000421     -0.000150
      1.97450      3.14036     17.09376         0.000548      0.000421     -0.000150
      6.07651      0.82058      8.94752        -0.001526      0.002249      0.000057
      7.12768      6.07651      4.65148        -0.002249     -0.001526      0.000057
      0.82058      1.87175     13.24356         0.002249      0.001526      0.000057
      1.87175      7.12768      0.35544         0.001526     -0.002249      0.000057
 -----------------------------------------------------------------------------------
    total drift:                                0.000000     -0.000000      0.000000
```

The levels, in eV, are:

```
on the mesh  k = 0.0000 0.0000 0.0000  highest filled 1.0908  lowest empty 2.2789
```

The gap is 2.2789 − 1.0908 = 1.1881 eV.

The table follows the longest of each kind of bond that the unstrained crystal has, which are the contacts within 1.2 times an atom's nearest distance and under 1 Å longer than the sum of the covalent radii, or else under 1.1 times that sum, counting only a cation's distances to anions. Together, the steps are:

| strain (%) | stress (GPa) | energy (meV/atom) | volume (Å³/atom) | space group | gap on the mesh (eV) | longest Ga–I (Å) | longest Li–I (Å) | longest Pd–I (Å) |
| --- | --- | --- | --- | --- | --- | --- | --- | --- |
| 0.00 | -0.007 | 0.00 | 30.474 | P4322 | 0.775 | 2.626 | 3.014 | 2.950 |
| 3.00 | 0.437 | 1.27 | 30.782 | P4322 | 0.827 | 2.622 | 3.088 | 2.934 |
| 6.09 | 0.825 | 4.99 | 31.193 | P4322 | 0.908 | 2.619 | 3.174 | 2.921 |
| 9.27 | 1.152 | 10.76 | 31.693 | P4322 | 1.016 | 2.616 | 3.270 | 2.913 |
| 12.55 | 1.406 | 18.39 | 32.256 | P4322 | 1.089 | 2.614 | 3.376 | 2.906 |
| 15.93 | 1.655 | 27.54 | 32.895 | P4322 | 1.149 | 2.613 | 3.489 | 2.905 |
| 19.41 | 1.889 | 38.41 | 33.606 | P4322 | 1.216 | 2.612 | 3.616 | 2.910 |
| 22.99 | 2.161 | 51.16 | 34.388 | P4322 | 1.279 | 2.611 | 3.750 | 2.922 |
| 26.68 | 2.473 | 66.29 | 35.206 | P4322 | 1.325 | 2.612 | 3.893 | 2.945 |
| 30.48 | 2.842 | 84.00 | 36.072 | P4322 | 1.350 | 2.613 | 4.036 | 2.981 |
| 34.39 | 3.184 | 104.52 | 36.989 | P4322 | 1.322 | 2.615 | 4.182 | 3.039 |
| 38.42 | 3.380 | 127.51 | 37.895 | P4322 | 1.266 | 2.617 | 4.348 | 3.125 |
| 42.58 | 3.280 | 151.29 | 38.772 | P4322 | 1.188 | 2.617 | 4.534 | 3.245 |

In the relaxed steps the other five stresses stay within 0.012 GPa of the unstrained cell's. The first step's rise in stress over its strain is 14.8 GPa, where the elastic tensor, calculated separately, gives 15.7 for a very small one. The work of a step is the mean of stress times volume at its two ends, times its logarithmic strain, summed over the components. Up to step 11 that comes to 126.8 meV per atom, against a rise in energy of 127.5.

The highest stress is 3.38 GPa, at step 11, so the peak lies at a strain between 34.4 and 42.6%. If the curve bends downwards, no step rises by more than the one before it, so the peak is at most 2 × 3.380 − 3.184 = 3.58 GPa. The strength is then 3.38 to 3.58 GPa. At step 12 the bond that has stretched most in proportion, which need not be the longest, is Li–I, from 3.01 Å at rest to 4.53. By the last relaxed step a new bond has formed, Ga–I, from 3.44 Å at rest to 2.95, so the structure is rearranging and not only stretching. A contact that was no bond at rest counts as a new one once it comes from beyond 1.25 to within 1.15 times its atom's nearest distance at rest, or from beyond 1.5 to within 1.2, if it is then under 1 Å longer than the sum of the covalent radii.

### The pull along [0 1 0]

In Cartesian axes the pull is along (0.00, 1.00, 0.00). Each step adds a strain of 3% to the last cell.

Step 1:

```
point 1
DAV:  21    -0.553183306092E+03   -0.88009E-06   -0.17133E-07  1784   0.202E-03
   1 F= -.55318331E+03 E0= -.55318331E+03  d E =-.140187E-45
  in kB      -1.13603    -8.30320    -2.02005     0.00000     0.00000     0.00000
  largest force 30.8 meV/Å
point 2
DAV:  13    -0.553184271604E+03   -0.51409E-06   -0.48112E-07  1616   0.758E-03
   1 F= -.55318427E+03 E0= -.55318427E+03  d E =-.604895E-47
  in kB      -1.44347    -8.31536    -1.73765     0.00000     0.00000     0.00000
  largest force 22.3 meV/Å
point 3
DAV:  10    -0.553184886550E+03   -0.10544E-06   -0.13020E-05  2784   0.144E-02
   1 F= -.55318489E+03 E0= -.55318489E+03  d E =-.625617E-47
  in kB      -1.42051    -8.19048    -1.57212     0.00000     0.00000     0.00000
  largest force 7.7 meV/Å
```

The last point's cell, positions and forces are:

```
  volume of cell :      865.15
      direct lattice vectors                 reciprocal lattice vectors
     8.438873952  0.000000000  0.000000000     0.118499222  0.000000000  0.000000000
     0.000000000  8.666384100  0.000000000     0.000000000  0.115388377  0.000000000
     0.000000000  0.000000000 11.829548638     0.000000000  0.000000000  0.084534079

 POSITION                                       TOTAL-FORCE (eV/Angst)
 -----------------------------------------------------------------------------------
      4.21944      6.71039      5.91477        -0.000000     -0.001140      0.000000
      6.50959      4.33319      8.87216        -0.007656     -0.000000     -0.000000
      1.92929      4.33319      2.95739         0.007656     -0.000000      0.000000
      4.21944      1.95599      0.00000        -0.000000      0.001140      0.000000
      2.27683      0.00000      2.95739         0.001295     -0.000000      0.000000
      6.16205      0.00000      8.87216        -0.001295     -0.000000      0.000000
      0.00000      2.31266      0.00000        -0.000000     -0.002795      0.000000
      0.00000      6.35373      5.91477        -0.000000      0.002795      0.000000
      8.15590      0.32324     10.34067         0.001415     -0.003736      0.001146
      8.15590      8.34314      7.40365         0.001415      0.003736     -0.001146
      0.28297      0.32324      1.48888        -0.001415     -0.003736     -0.001146
      0.28297      8.34314      4.42590        -0.001415      0.003736      0.001146
      2.02987      4.67760      5.91466        -0.001306     -0.002044     -0.001001
      6.40900      3.98878     11.82944         0.001306      0.002044     -0.001001
      3.92869      2.04818      2.96340        -0.000387     -0.001047      0.000784
      4.51019      6.61820      8.87817         0.000387      0.001047      0.000784
      2.28406      0.29334      6.10002        -0.000434      0.001669     -0.000355
      0.29321      6.33121      9.07303         0.000206      0.002431      0.000948
      6.15482      8.37305      0.18525         0.000434     -0.001669     -0.000355
      8.14566      2.33517      3.15825        -0.000206     -0.002431      0.000948
      4.51019      2.04818      8.86615         0.000387     -0.001047     -0.000784
      3.92869      6.61820      2.95138        -0.000387      0.001047     -0.000784
      6.40900      4.67760      5.91488         0.001306     -0.002044      0.001001
      2.02987      3.98878      0.00011        -0.001306      0.002044      0.001001
      6.15482      0.29334      5.72952         0.000434      0.001669      0.000355
      8.14566      6.33121      2.75652        -0.000206      0.002431     -0.000948
      0.29321      2.33517      8.67130         0.000206     -0.002431     -0.000948
      2.28406      8.37305     11.64430        -0.000434     -0.001669      0.000355
 -----------------------------------------------------------------------------------
    total drift:                               -0.000000     -0.000000     -0.000000
```

The levels, in eV, are:

```
on the mesh  k = 0.0000 0.0000 0.0000  highest filled 3.2731  lowest empty 4.0432
```

The gap is 4.0432 − 3.2731 = 0.7701 eV.

Step 2:

```
point 1
DAV:  24    -0.553040128249E+03    0.72378E-06   -0.13552E-07  1792   0.194E-03
   1 F= -.55304013E+03 E0= -.55304013E+03  d E =-.128773E-53
  in kB      -1.38863   -12.44459    -1.93819     0.00000     0.00000     0.00000
  largest force 48.8 meV/Å
point 2
DAV:  15    -0.553041937621E+03   -0.95419E-06   -0.85059E-07  1744   0.177E-02
   1 F= -.55304194E+03 E0= -.55304194E+03  d E =-.124456E-48
  in kB      -1.35630   -12.71656    -1.75732     0.00000     0.00000     0.00000
  largest force 34.9 meV/Å
point 3
DAV:  12    -0.553042335869E+03    0.28716E-06   -0.56028E-06  2424   0.204E-02
   1 F= -.55304234E+03 E0= -.55304234E+03  d E =-.305626E-52
  in kB      -1.40257   -12.44997    -1.61983     0.00000     0.00000     0.00000
  largest force 5.3 meV/Å
```

The last point's cell, positions and forces are:

```
  volume of cell :      876.90
      direct lattice vectors                 reciprocal lattice vectors
     8.477388827  0.000000000  0.000000000     0.117960851  0.000000000  0.000000000
     0.000000000  8.926375600  0.000000000     0.000000000  0.112027551  0.000000000
     0.000000000  0.000000000 11.588178042     0.000000000  0.000000000  0.086294843

 POSITION                                       TOTAL-FORCE (eV/Angst)
 -----------------------------------------------------------------------------------
      4.23869      6.90894      5.79409        -0.000000     -0.005330     -0.000000
      6.56256      4.46319      8.69113        -0.000095     -0.000000     -0.000000
      1.91483      4.46319      2.89704         0.000095     -0.000000     -0.000000
      4.23869      2.01744      0.00000        -0.000000      0.005330     -0.000000
      2.31450      0.00000      2.89704         0.001044     -0.000000     -0.000000
      6.16289      0.00000      8.69113        -0.001044     -0.000000     -0.000000
      0.00000      2.38486      0.00000        -0.000000     -0.001001     -0.000000
      0.00000      6.54152      5.79409        -0.000000      0.001001     -0.000000
      8.17993      0.37811     10.12121         0.001096     -0.001648      0.000613
      8.17993      8.54827      7.26106         0.001096      0.001648     -0.000613
      0.29746      0.37811      1.46697        -0.001096     -0.001648     -0.000613
      0.29746      8.54827      4.32712        -0.001096      0.001648      0.000613
      2.03474      4.86344      5.81099         0.000275      0.000942     -0.001106
      6.44265      4.06294      0.01690        -0.000275     -0.000942     -0.001106
      3.93793      2.07481      2.93314        -0.000660      0.001338      0.000223
      4.53946      6.85157      8.72723         0.000660     -0.001338      0.000223
      2.29533      0.23550      6.00577        -0.000321     -0.000818     -0.000387
      0.26067      6.54240      8.93819        -0.000289      0.001240     -0.000388
      6.18205      8.69088      0.21168         0.000321      0.000818     -0.000387
      8.21672      2.38398      3.14411         0.000289     -0.001240     -0.000388
      4.53946      2.07481      8.65503         0.000660      0.001338     -0.000223
      3.93793      6.85157      2.86095        -0.000660     -0.001338     -0.000223
      6.44265      4.86344      5.77719        -0.000275      0.000942      0.001106
      2.03474      4.06294     11.57128         0.000275     -0.000942      0.001106
      6.18205      0.23550      5.58241         0.000321     -0.000818      0.000387
      8.21672      6.54240      2.64998         0.000289      0.001240      0.000388
      0.26067      2.38398      8.44407        -0.000289     -0.001240      0.000388
      2.29533      8.69088     11.37649        -0.000321      0.000818      0.000387
 -----------------------------------------------------------------------------------
    total drift:                               -0.000000     -0.000000      0.000000
```

The levels, in eV, are:

```
on the mesh  k = 0.0000 0.0000 0.0000  highest filled 3.1165  lowest empty 3.8761
```

The gap is 3.8761 − 3.1165 = 0.7596 eV.

Step 3:

```
point 1
DAV:  19    -0.552833438662E+03    0.10988E-05   -0.13909E-07  1920   0.221E-03
   1 F= -.55283344E+03 E0= -.55283344E+03  d E =-.550046E-54
  in kB      -1.62791   -14.66391    -1.59869     0.00000     0.00000     0.00000
  largest force 94.4 meV/Å
point 2
DAV:  18    -0.552833707660E+03   -0.31037E-06   -0.79708E-07  1792   0.861E-03
   1 F= -.55283371E+03 E0= -.55283371E+03  d E =-.106290E-48
  in kB      -0.95600   -14.71787    -2.02799     0.00000     0.00000     0.00000
  largest force 72.7 meV/Å
point 3
DAV:  12    -0.552845241677E+03    0.69199E-06   -0.45447E-06  2552   0.774E-03
   1 F= -.55284524E+03 E0= -.55284524E+03  d E =-.370723E-58
  in kB      -1.46448   -15.03770    -1.67795     0.00000     0.00000     0.00000
  largest force 18.2 meV/Å
point 4
DAV:  11    -0.552844785155E+03   -0.21898E-06   -0.59430E-06  2272   0.264E-02
   1 F= -.55284479E+03 E0= -.55284479E+03  d E =-.592239E-56
  in kB      -1.33398   -15.08568    -1.54122     0.00000     0.00000     0.00000
  largest force 20.8 meV/Å
point 5
DAV:  12    -0.552845056745E+03   -0.21341E-06   -0.77736E-07  1408   0.602E-03
   1 F= -.55284506E+03 E0= -.55284506E+03  d E =-.892384E-57
  in kB      -1.35551   -14.93755    -1.57136     0.00000     0.00000     0.00000
  largest force 16.8 meV/Å
point 6
DAV:  12    -0.552844589232E+03    0.59397E-06   -0.70399E-06  2624   0.179E-02
   1 F= -.55284459E+03 E0= -.55284459E+03  d E =-.294288E-62
  in kB      -1.47251   -14.31025    -1.56058     0.00000     0.00000     0.00000
  largest force 21.4 meV/Å
point 7
DAV:  13    -0.552845283810E+03    0.64733E-06   -0.66316E-07  1624   0.110E-02
   1 F= -.55284528E+03 E0= -.55284528E+03  d E =-.733613E-58
  in kB      -1.34039   -14.73996    -1.55506     0.00000     0.00000     0.00000
  largest force 7.7 meV/Å
```

The last point's cell, positions and forces are:

```
  volume of cell :      889.68
      direct lattice vectors                 reciprocal lattice vectors
     8.528773739  0.000000000  0.000000000     0.117250150  0.000000000  0.000000000
     0.000000000  9.194166900  0.000000000     0.000000000  0.108764612  0.000000000
     0.000000000  0.000000000 11.345827982     0.000000000  0.000000000  0.088138125

 POSITION                                       TOTAL-FORCE (eV/Angst)
 -----------------------------------------------------------------------------------
      4.26439      7.12929      5.67291         0.000000     -0.002195     -0.000000
      6.66246      4.59708      8.50937        -0.007685      0.000000     -0.000000
      1.86632      4.59708      2.83646         0.007685      0.000000      0.000000
      4.26439      2.06488      0.00000         0.000000      0.002195      0.000000
      2.34955      0.00000      2.83646         0.000461      0.000000     -0.000000
      6.17922      0.00000      8.50937        -0.000461      0.000000     -0.000000
      0.00000      2.45214      0.00000         0.000000      0.002952     -0.000000
      0.00000      6.74203      5.67291         0.000000     -0.002952     -0.000000
      8.21789      0.42897      9.90235        -0.000125      0.000047      0.000019
      8.21789      8.76520      7.11639        -0.000125     -0.000047     -0.000019
      0.31089      0.42897      1.44348         0.000125      0.000047     -0.000019
      0.31089      8.76520      4.22943         0.000125     -0.000047      0.000019
      2.03908      5.06397      5.70536         0.000288     -0.000407      0.000196
      6.48969      4.13019      0.03245        -0.000288      0.000407      0.000196
      3.94598      2.09733      2.90645         0.000221     -0.000166      0.000424
      4.58280      7.09684      8.57937        -0.000221      0.000166      0.000424
      2.30864      0.17014      5.91414         0.000162     -0.000692      0.000724
      0.23145      6.76699      8.80693        -0.000077     -0.000717      0.000212
      6.22014      9.02403      0.24123        -0.000162      0.000692      0.000724
      8.29732      2.42717      3.13401         0.000077      0.000717      0.000212
      4.58280      2.09733      8.43938        -0.000221     -0.000166     -0.000424
      3.94598      7.09684      2.76646         0.000221      0.000166     -0.000424
      6.48969      5.06397      5.64047        -0.000288     -0.000407     -0.000196
      2.03908      4.13019     11.31338         0.000288      0.000407     -0.000196
      6.22014      0.17014      5.43169        -0.000162     -0.000692     -0.000724
      8.29732      6.76699      2.53890         0.000077     -0.000717     -0.000212
      0.23145      2.42717      8.21182        -0.000077      0.000717     -0.000212
      2.30864      9.02403     11.10460         0.000162      0.000692     -0.000724
 -----------------------------------------------------------------------------------
    total drift:                               -0.000000      0.000000     -0.000000
```

The levels, in eV, are:

```
on the mesh  k = 0.0000 0.0000 0.0000  highest filled 2.9559  lowest empty 3.7120
```

The gap is 3.7120 − 2.9559 = 0.7561 eV.

Step 4:

```
point 1
DAV:  18    -0.552610714062E+03    0.20380E-06   -0.23514E-07  1984   0.317E-03
   1 F= -.55261071E+03 E0= -.55261071E+03  d E =-.628417E-13
  in kB      -1.60539   -14.59882    -1.13376     0.00000     0.00000     0.00000
  largest force 93.5 meV/Å
point 2
DAV:  18    -0.552612685157E+03   -0.47477E-06   -0.89314E-07  1792   0.902E-03
   1 F= -.55261269E+03 E0= -.55261269E+03  d E =-.657129E-50
  in kB      -0.87320   -15.58783    -1.85833     0.00000     0.00000     0.00000
  largest force 62.5 meV/Å
point 3
DAV:  17    -0.552620676954E+03    0.32207E-06   -0.79144E-07  1640   0.667E-03
   1 F= -.55262068E+03 E0= -.55262068E+03  d E =-.170173E-65
  in kB      -1.44141   -15.61684    -1.59405     0.00000     0.00000     0.00000
  largest force 13.1 meV/Å
point 4
DAV:  10    -0.552621146418E+03    0.59675E-06   -0.80223E-06  2736   0.218E-02
   1 F= -.55262115E+03 E0= -.55262115E+03  d E =-.963723E-65
  in kB      -1.40758   -15.43191    -1.60171     0.00000     0.00000     0.00000
  largest force 28.9 meV/Å
point 5
DAV:  12    -0.552620842472E+03    0.27201E-06   -0.33818E-06  1856   0.130E-02
   1 F= -.55262084E+03 E0= -.55262084E+03  d E =-.866588E-63
  in kB      -1.35392   -15.36949    -1.49196     0.00000     0.00000     0.00000
  largest force 22.2 meV/Å
point 6
DAV:  11    -0.552621153905E+03    0.82358E-06   -0.14222E-06  1408   0.158E-02
   1 F= -.55262115E+03 E0= -.55262115E+03  d E =-.432609E-64
  in kB      -1.36576   -15.43844    -1.52320     0.00000     0.00000     0.00000
  largest force 13.6 meV/Å
point 7
DAV:   7    -0.552621255853E+03    0.63834E-06   -0.11467E-05  2584   0.180E-02
   1 F= -.55262126E+03 E0= -.55262126E+03  d E =-.319056E-64
  in kB      -1.33532   -15.34601    -1.51237     0.00000     0.00000     0.00000
  largest force 3.8 meV/Å
```

The last point's cell, positions and forces are:

```
  volume of cell :      901.77
      direct lattice vectors                 reciprocal lattice vectors
     8.595728274  0.000000000  0.000000000     0.116336856  0.000000000  0.000000000
     0.000000000  9.469991900  0.000000000     0.000000000  0.105596711  0.000000000
     0.000000000  0.000000000 11.078078368     0.000000000  0.000000000  0.090268363

 POSITION                                       TOTAL-FORCE (eV/Angst)
 -----------------------------------------------------------------------------------
      4.29786      7.32410      5.53904        -0.000000      0.002055      0.000000
      6.86559      4.73500      8.30856         0.001798     -0.000000      0.000000
      1.73014      4.73500      2.76952        -0.001798     -0.000000      0.000000
      4.29786      2.14590      0.00000         0.000000     -0.002055      0.000000
      2.39566      0.00000      2.76952         0.000813     -0.000000      0.000000
      6.20007      0.00000      8.30856        -0.000813     -0.000000      0.000000
      0.00000      2.52308      0.00000        -0.000000      0.000088      0.000000
      0.00000      6.94692      5.53904        -0.000000     -0.000088      0.000000
      8.26320      0.48801      9.66044        -0.003252      0.001475     -0.001307
      8.26320      8.98199      6.95668        -0.003252     -0.001475      0.001307
      0.33253      0.48801      1.41764         0.003252      0.001475      0.001307
      0.33253      8.98199      4.12140         0.003252     -0.001475     -0.001307
      2.03972      5.26497      5.58474        -0.000155      0.000762     -0.000007
      6.55601      4.20502      0.04570         0.000155     -0.000762     -0.000007
      3.95867      2.11787      2.88438        -0.000415     -0.000309      0.000008
      4.63706      7.35212      8.42342         0.000415      0.000309      0.000008
      2.32600      0.08367      5.81704         0.000223      0.000208     -0.000054
      0.20861      7.00443      8.67044         0.000487      0.000160      0.000390
      6.26973      9.38632      0.27800        -0.000223     -0.000208     -0.000054
      8.38712      2.46556      3.13140        -0.000487     -0.000160      0.000390
      4.63706      2.11787      8.19369         0.000415     -0.000309     -0.000008
      3.95867      7.35212      2.65466        -0.000415      0.000309     -0.000008
      6.55601      5.26497      5.49334         0.000155      0.000762      0.000007
      2.03972      4.20502     11.03238        -0.000155     -0.000762      0.000007
      6.26973      0.08367      5.26104        -0.000223      0.000208      0.000054
      8.38712      7.00443      2.40764        -0.000487      0.000160     -0.000390
      0.20861      2.46556      7.94668         0.000487     -0.000160     -0.000390
      2.32600      9.38632     10.80008         0.000223     -0.000208      0.000054
 -----------------------------------------------------------------------------------
    total drift:                               -0.000000     -0.000000     -0.000000
```

The levels, in eV, are:

```
on the mesh  k = 0.0000 0.0000 0.0000  highest filled 2.8116  lowest empty 3.5438
```

The gap is 3.5438 − 2.8116 = 0.7322 eV.

Step 5:

```
point 1
DAV:  22    -0.552377612281E+03    0.13300E-05   -0.16944E-07  1792   0.299E-03
   1 F= -.55237761E+03 E0= -.55237761E+03  d E =-.132780E-11
  in kB      -1.75245   -14.07195    -0.88735     0.00000     0.00000     0.00000
  largest force 87.7 meV/Å
point 2
DAV:  18    -0.552385181613E+03   -0.82606E-06   -0.61198E-07  1744   0.715E-03
   1 F= -.55238518E+03 E0= -.55238518E+03  d E =-.575536E-57
  in kB      -1.05837   -15.98053    -1.79054     0.00000     0.00000     0.00000
  largest force 54.7 meV/Å
point 3
DAV:  18    -0.552388300750E+03    0.70841E-06   -0.63137E-07  1408   0.472E-03
   1 F= -.55238830E+03 E0= -.55238830E+03  d E =-.128254E-57
  in kB      -1.38056   -15.41262    -1.50796     0.00000     0.00000     0.00000
  largest force 14.7 meV/Å
point 4
DAV:  12    -0.552387852654E+03   -0.93361E-06   -0.13828E-06  1736   0.931E-03
   1 F= -.55238785E+03 E0= -.55238785E+03  d E =-.156200E-52
  in kB      -1.45226   -15.50245    -1.50072     0.00000     0.00000     0.00000
  largest force 18.5 meV/Å
point 5
DAV:   9    -0.552387924101E+03   -0.73709E-06   -0.57213E-06  2264   0.328E-02
   1 F= -.55238792E+03 E0= -.55238792E+03  d E =-.447872E-56
  in kB      -1.39658   -15.69600    -1.54502     0.00000     0.00000     0.00000
  largest force 23.2 meV/Å
point 6
DAV:  13    -0.552387823240E+03    0.11483E-05   -0.50438E-07  1416   0.657E-03
   1 F= -.55238782E+03 E0= -.55238782E+03  d E =-.130396E-60
  in kB      -1.21682   -15.58618    -1.55614     0.00000     0.00000     0.00000
  largest force 13.7 meV/Å
point 7
DAV:  10    -0.552388276031E+03   -0.18963E-06   -0.11985E-05  2528   0.165E-02
   1 F= -.55238828E+03 E0= -.55238828E+03  d E =-.514075E-57
  in kB      -1.33688   -15.56178    -1.55290     0.00000     0.00000     0.00000
  largest force 19.1 meV/Å
point 8
DAV:  11    -0.552388104737E+03   -0.13183E-05   -0.80778E-07  1408   0.739E-03
   1 F= -.55238810E+03 E0= -.55238810E+03  d E =-.177900E-58
  in kB      -1.38128   -15.60041    -1.48364     0.00000     0.00000     0.00000
  largest force 10.1 meV/Å
point 9
DAV:   8    -0.552388164561E+03    0.58182E-07   -0.12946E-06  1408   0.146E-02
   1 F= -.55238816E+03 E0= -.55238816E+03  d E =-.155918E-58
  in kB      -1.34021   -15.56802    -1.53918     0.00000     0.00000     0.00000
  largest force 8.4 meV/Å
```

The last point's cell, positions and forces are:

```
  volume of cell :      914.66
      direct lattice vectors                 reciprocal lattice vectors
     8.661735718  0.000000000  0.000000000     0.115450301  0.000000000  0.000000000
     0.000000000  9.754091700  0.000000000     0.000000000  0.102521078  0.000000000
     0.000000000  0.000000000 10.826026352     0.000000000  0.000000000  0.092369995

 POSITION                                       TOTAL-FORCE (eV/Angst)
 -----------------------------------------------------------------------------------
      4.33087      7.56052      5.41301         0.000000      0.004693     -0.000000
      7.05401      4.87705      8.11952        -0.002664      0.000000     -0.000000
      1.60772      4.87705      2.70651         0.002664      0.000000     -0.000000
      4.33087      2.19357      0.00000        -0.000000     -0.004693     -0.000000
      2.43403      0.00000      2.70651        -0.000308      0.000000     -0.000000
      6.22771      0.00000      8.11952         0.000308      0.000000     -0.000000
      0.00000      2.59952      0.00000         0.000000     -0.000392     -0.000000
      0.00000      7.15457      5.41301         0.000000      0.000392     -0.000000
      8.30807      0.55148      9.43107         0.001717     -0.008079      0.001642
      8.30807      9.20261      6.80797         0.001717      0.008079     -0.001642
      0.35366      0.55148      1.39496        -0.001717     -0.008079     -0.001642
      0.35366      9.20261      4.01805        -0.001717      0.008079      0.001642
      2.04308      5.47485      5.46678         0.000113     -0.000159     -0.000075
      6.61865      4.27924      0.05376        -0.000113      0.000159     -0.000075
      3.97647      2.12819      2.86308         0.000142      0.000083     -0.000463
      4.68526      7.62590      8.27609        -0.000142     -0.000083     -0.000463
      2.33346      0.01060      5.72709        -0.000008      0.001576     -0.000406
      0.18447      7.24262      8.54004         0.000204     -0.000195     -0.000263
      6.32828      9.74349      0.31408         0.000008     -0.001576     -0.000406
      8.47726      2.51147      3.12702        -0.000204      0.000195     -0.000263
      4.68526      2.12819      7.96295        -0.000142      0.000083      0.000463
      3.97647      7.62590      2.54994         0.000142     -0.000083      0.000463
      6.61865      5.47485      5.35925        -0.000113     -0.000159      0.000075
      2.04308      4.27924     10.77226         0.000113      0.000159      0.000075
      6.32828      0.01060      5.09894         0.000008      0.001576      0.000406
      8.47726      7.24262      2.28599        -0.000204     -0.000195      0.000263
      0.18447      2.51147      7.69900         0.000204      0.000195      0.000263
      2.33346      9.74349     10.51195        -0.000008     -0.001576      0.000406
 -----------------------------------------------------------------------------------
    total drift:                               -0.000000      0.000000     -0.000000
```

The levels, in eV, are:

```
on the mesh  k = 0.0000 0.0000 0.0000  highest filled 2.6622  lowest empty 3.3565
```

The gap is 3.3565 − 2.6622 = 0.6943 eV.

Step 6:

```
point 1
DAV:  16    -0.552146779105E+03    0.13803E-05   -0.16476E-06  1984   0.627E-03
   1 F= -.55214678E+03 E0= -.55214678E+03  d E =-.366959E-27
  in kB      -1.45294   -15.04519    -1.09672     0.00000     0.00000     0.00000
  largest force 58.7 meV/Å
point 2
DAV:  14    -0.552151175046E+03   -0.13315E-07   -0.37759E-06  2224   0.117E-02
   1 F= -.55215118E+03 E0= -.55215118E+03  d E =-.551763E-46
  in kB      -1.27463   -15.79723    -1.47175     0.00000     0.00000     0.00000
  largest force 24.1 meV/Å
point 3
DAV:   8    -0.552151712274E+03   -0.13321E-06   -0.84155E-06  2816   0.268E-02
   1 F= -.55215171E+03 E0= -.55215171E+03  d E =-.170481E-42
  in kB      -1.26881   -15.43972    -1.40500     0.00000     0.00000     0.00000
  largest force 7.3 meV/Å
point 4
DAV:  10    -0.552152025205E+03   -0.62639E-07   -0.31227E-06  1712   0.119E-02
   1 F= -.55215203E+03 E0= -.55215203E+03  d E =-.134208E-43
  in kB      -1.38350   -15.49574    -1.49481     0.00000     0.00000     0.00000
  largest force 22.4 meV/Å
point 5
DAV:  15    -0.552127316971E+03    0.17608E-07   -0.90462E-07  1792   0.150E-02
   1 F= -.55212732E+03 E0= -.55212732E+03  d E =-.552470E-53
  in kB      -2.05693   -16.19676    -2.16239     0.00000     0.00000     0.00000
  largest force 77.3 meV/Å
point 6
DAV:  13    -0.552152055001E+03    0.12541E-05   -0.56793E-07  1792   0.568E-03
   1 F= -.55215206E+03 E0= -.55215206E+03  d E =-.474163E-45
  in kB      -1.53008   -15.80312    -1.66208     0.00000     0.00000     0.00000
  largest force 18.0 meV/Å
point 7
DAV:   9    -0.552151820912E+03    0.13922E-05   -0.12113E-05  3112   0.181E-02
   1 F= -.55215182E+03 E0= -.55215182E+03  d E =-.129279E-45
  in kB      -1.34868   -15.80120    -1.51830     0.00000     0.00000     0.00000
  largest force 15.7 meV/Å
point 8
DAV:  11    -0.552151967812E+03   -0.80392E-06   -0.13441E-06  1664   0.150E-02
   1 F= -.55215197E+03 E0= -.55215197E+03  d E =-.177203E-43
  in kB      -1.24163   -15.65505    -1.49579     0.00000     0.00000     0.00000
  largest force 20.8 meV/Å
point 9
DAV:  10    -0.552152164322E+03    0.21044E-06   -0.17080E-06  1424   0.113E-02
   1 F= -.55215216E+03 E0= -.55215216E+03  d E =-.150620E-44
  in kB      -1.30197   -15.72470    -1.46000     0.00000     0.00000     0.00000
  largest force 13.7 meV/Å
```

The last point's cell, positions and forces are:

```
  volume of cell :      930.41
      direct lattice vectors                 reciprocal lattice vectors
     8.720116701  0.000000000  0.000000000     0.114677364  0.000000000  0.000000000
     0.000000000 10.046714500  0.000000000     0.000000000  0.099535027  0.000000000
     0.000000000  0.000000000 10.620065977     0.000000000  0.000000000  0.094161374

 POSITION                                       TOTAL-FORCE (eV/Angst)
 -----------------------------------------------------------------------------------
      4.36006      7.82112      5.31003         0.000000     -0.003027      0.000000
      7.28930      5.02336      7.96505        -0.005331      0.000000     -0.000000
      1.43082      5.02336      2.65502         0.005331      0.000000      0.000000
      4.36006      2.22560      0.00000         0.000000      0.003027      0.000000
      2.46762      0.00000      2.65502        -0.000215      0.000000     -0.000000
      6.25250      0.00000      7.96505         0.000215      0.000000      0.000000
      0.00000      2.66358      0.00000         0.000000      0.000251     -0.000000
      0.00000      7.38313      5.31003         0.000000     -0.000251     -0.000000
      8.34598      0.60563      9.24274         0.001775      0.013513     -0.001212
      8.34598      9.44109      6.68736         0.001775     -0.013513      0.001212
      0.37414      0.60563      1.37733        -0.001775      0.013513      0.001212
      0.37414      9.44109      3.93271        -0.001775     -0.013513     -0.001212
      2.04062      5.69751      5.35492         0.000109     -0.000567     -0.000439
      6.67949      4.34921      0.04489        -0.000109      0.000567     -0.000439
      3.99439      2.13250      2.84327         0.000113      0.000247      0.000045
      4.72572      7.91421      8.15330        -0.000113     -0.000247      0.000045
      2.33584     10.00385      5.65245        -0.000843     -0.000328      0.000410
      0.17581      7.49178      8.42857         0.000345     -0.000329     -0.000277
      6.38427      0.04287      0.34241         0.000843      0.000328      0.000410
      8.54431      2.55494      3.11853        -0.000345      0.000329     -0.000277
      4.72572      2.13250      7.77680        -0.000113      0.000247     -0.000045
      3.99439      7.91421      2.46676         0.000113     -0.000247     -0.000045
      6.67949      5.69751      5.26514        -0.000109     -0.000567      0.000439
      2.04062      4.34921     10.57518         0.000109      0.000567      0.000439
      6.38427     10.00385      4.96762         0.000843     -0.000328     -0.000410
      8.54431      7.49178      2.19150        -0.000345     -0.000329      0.000277
      0.17581      2.55494      7.50153         0.000345      0.000329      0.000277
      2.33584      0.04287     10.27765        -0.000843      0.000328     -0.000410
 -----------------------------------------------------------------------------------
    total drift:                                0.000000      0.000000      0.000000
```

The levels, in eV, are:

```
on the mesh  k = 0.0000 0.0000 0.0000  highest filled 2.4953  lowest empty 3.1429
on the mesh  k = 0.0000 0.3333 0.0000  highest filled 2.4787  lowest empty 3.1274
```

The gap is 3.1274 − 2.4953 = 0.6321 eV.

Step 7:

```
point 1
DAV:  17    -0.551901501323E+03   -0.13841E-05   -0.45442E-07  1984   0.357E-03
   1 F= -.55190150E+03 E0= -.55190150E+03  d E =-.454432E-18
  in kB      -1.23516   -16.03620    -1.16540     0.00000     0.00000     0.00000
  largest force 30.4 meV/Å
point 2
DAV:  13    -0.551901133700E+03    0.12308E-05   -0.19880E-06  1896   0.110E-02
   1 F= -.55190113E+03 E0= -.55190113E+03  d E =-.147273E-23
  in kB      -1.25668   -16.26553    -1.64793     0.00000     0.00000     0.00000
  largest force 61.2 meV/Å
point 3
DAV:  12    -0.551903821073E+03    0.14381E-06   -0.49674E-07  1520   0.922E-03
   1 F= -.55190382E+03 E0= -.55190382E+03  d E =-.255777E-23
  in kB      -1.30971   -16.23214    -1.50000     0.00000     0.00000     0.00000
  largest force 18.7 meV/Å
point 4
DAV:  11    -0.551903494737E+03    0.84972E-06   -0.70239E-07  1408   0.568E-03
   1 F= -.55190349E+03 E0= -.55190349E+03  d E =-.705976E-23
  in kB      -1.31667   -16.13633    -1.50359     0.00000     0.00000     0.00000
  largest force 12.4 meV/Å
point 5
DAV:  11    -0.551903508382E+03   -0.13319E-05   -0.95206E-07  1400   0.796E-03
   1 F= -.55190351E+03 E0= -.55190351E+03  d E =-.796084E-24
  in kB      -1.28409   -16.20851    -1.45661     0.00000     0.00000     0.00000
  largest force 16.0 meV/Å
point 6
DAV:  11    -0.551903495286E+03   -0.10505E-05   -0.76461E-07  1408   0.529E-03
   1 F= -.55190350E+03 E0= -.55190350E+03  d E =-.322009E-24
  in kB      -1.28634   -16.23794    -1.45799     0.00000     0.00000     0.00000
  largest force 27.8 meV/Å
point 7
DAV:  11    -0.551903865287E+03    0.52739E-06   -0.64636E-07  1408   0.520E-03
   1 F= -.55190387E+03 E0= -.55190387E+03  d E =-.105957E-23
  in kB      -1.32988   -16.23870    -1.52360     0.00000     0.00000     0.00000
  largest force 5.2 meV/Å
```

The last point's cell, positions and forces are:

```
  volume of cell :      944.60
      direct lattice vectors                 reciprocal lattice vectors
     8.751230684  0.000000000  0.000000000     0.114269642  0.000000000  0.000000000
     0.000000000 10.348115900  0.000000000     0.000000000  0.096635949  0.000000000
     0.000000000  0.000000000 10.430761062     0.000000000  0.000000000  0.095870282

 POSITION                                       TOTAL-FORCE (eV/Angst)
 -----------------------------------------------------------------------------------
      4.37562      8.06930      5.21538        -0.000000      0.004392     -0.000000
      7.47707      5.17406      7.82307         0.003972      0.000000     -0.000000
      1.27416      5.17406      2.60769        -0.003972      0.000000     -0.000000
      4.37562      2.27881      0.00000         0.000000     -0.004392     -0.000000
      2.49015      0.00000      2.60769         0.000215      0.000000     -0.000000
      6.26108      0.00000      7.82307        -0.000215      0.000000     -0.000000
      0.00000      2.74035      0.00000        -0.000000     -0.000041     -0.000000
      0.00000      7.60777      5.21538        -0.000000      0.000041     -0.000000
      8.36275      0.67431      9.06458         0.002246     -0.004685      0.000776
      8.36275      9.67380      6.58156         0.002246      0.004685     -0.000776
      0.38848      0.67431      1.36618        -0.002246     -0.004685     -0.000776
      0.38848      9.67380      3.84920        -0.002246      0.004685      0.000776
      2.04057      5.91836      5.24473        -0.000075      0.000211     -0.000281
      6.71066      4.42976      0.02935         0.000075     -0.000211     -0.000281
      4.00604      2.13633      2.82746        -0.000128     -0.000177      0.000111
      4.74519      8.21178      8.04284         0.000128      0.000177      0.000111
      2.32638     10.25566      5.57930        -0.000259      0.000638      0.000007
      0.17499      7.72937      8.32086         0.000247      0.000087     -0.000111
      6.42485      0.09245      0.36392         0.000259     -0.000638      0.000007
      8.57624      2.61875      3.10548        -0.000247     -0.000087     -0.000111
      4.74519      2.13633      7.60330         0.000128     -0.000177     -0.000111
      4.00604      8.21178      2.38792        -0.000128      0.000177     -0.000111
      6.71066      5.91836      5.18603         0.000075      0.000211      0.000281
      2.04057      4.42976     10.40141        -0.000075     -0.000211      0.000281
      6.42485     10.25566      4.85146         0.000259      0.000638     -0.000007
      8.57624      7.72937      2.10990        -0.000247      0.000087      0.000111
      0.17499      2.61875      7.32528         0.000247     -0.000087      0.000111
      2.32638      0.09245     10.06684        -0.000259     -0.000638     -0.000007
 -----------------------------------------------------------------------------------
    total drift:                               -0.000000      0.000000      0.000000
```

The levels, in eV, are:

```
on the mesh  k = 0.0000 0.0000 0.0000  highest filled 2.3700  lowest empty 2.9275
on the mesh  k = 0.0000 0.3333 0.0000  highest filled 2.3627  lowest empty 2.8937
```

The gap is 2.8937 − 2.3700 = 0.5237 eV.

Step 8:

```
point 1
DAV:  20    -0.551633845583E+03   -0.13953E-05   -0.14052E-07  1864   0.189E-03
   1 F= -.55163385E+03 E0= -.55163385E+03  d E =-.338066E-15
  in kB      -1.13410   -17.09248    -1.00361     0.00000     0.00000     0.00000
  largest force 34.1 meV/Å
point 2
DAV:  13    -0.551637330770E+03   -0.21851E-06   -0.10733E-06  1984   0.113E-02
   1 F= -.55163733E+03 E0= -.55163733E+03  d E =-.204825E-11
  in kB      -1.34406   -17.58584    -1.63689     0.00000     0.00000     0.00000
  largest force 25.7 meV/Å
point 3
DAV:  12    -0.551636162240E+03    0.98962E-06   -0.34952E-07  1440   0.466E-03
   1 F= -.55163616E+03 E0= -.55163616E+03  d E =-.302086E-12
  in kB      -1.32870   -17.55624    -1.62411     0.00000     0.00000     0.00000
  largest force 63.1 meV/Å
point 4
DAV:  14    -0.551638231080E+03    0.44654E-06   -0.63301E-07  1408   0.527E-03
   1 F= -.55163823E+03 E0= -.55163823E+03  d E =-.448593E-14
  in kB      -1.24708   -17.33658    -1.37178     0.00000     0.00000     0.00000
  largest force 8.4 meV/Å
```

The last point's cell, positions and forces are:

```
  volume of cell :      960.49
      direct lattice vectors                 reciprocal lattice vectors
     8.766997441  0.000000000  0.000000000     0.114064137  0.000000000  0.000000000
     0.000000000 10.658559400  0.000000000     0.000000000  0.093821309  0.000000000
     0.000000000  0.000000000 10.278842082     0.000000000  0.000000000  0.097287223

 POSITION                                       TOTAL-FORCE (eV/Angst)
 -----------------------------------------------------------------------------------
      4.38350      8.31684      5.13942         0.000000     -0.008395      0.000000
      7.61744      5.32928      7.70913         0.000416     -0.000000     -0.000000
      1.14956      5.32928      2.56971        -0.000416      0.000000      0.000000
      4.38350      2.34172      0.00000         0.000000      0.008395     -0.000000
      2.50230      0.00000      2.56971         0.000074      0.000000     -0.000000
      6.26470      0.00000      7.70913        -0.000074     -0.000000     -0.000000
      0.00000      2.81291      0.00000         0.000000      0.003636     -0.000000
      0.00000      7.84565      5.13942         0.000000     -0.003636      0.000000
      8.36756      0.73596      8.92048         0.003164     -0.001091     -0.000010
      8.36756      9.92260      6.49778         0.003164      0.001091      0.000010
      0.39944      0.73596      1.35836        -0.003164     -0.001091      0.000010
      0.39944      9.92260      3.78106        -0.003164      0.001091     -0.000010
      2.03997      6.14879      5.14866        -0.000599      0.000582     -0.000219
      6.72703      4.50977      0.00923         0.000599     -0.000582     -0.000219
      4.01414      2.13845      2.81090         0.000764      0.001044     -0.000382
      4.75285      8.52011      7.95032        -0.000764     -0.001044     -0.000382
      2.31094     10.53477      5.51781         0.004748     -0.003623      0.001193
      0.17760      7.96847      8.22349         0.000238     -0.003568      0.001044
      6.45606      0.12379      0.37839        -0.004748      0.003623      0.001193
      8.58940      2.69009      3.08407        -0.000238      0.003568      0.001044
      4.75285      2.13845      7.46795        -0.000764      0.001044      0.000382
      4.01414      8.52011      2.32853         0.000764     -0.001044      0.000382
      6.72703      6.14879      5.13019         0.000599      0.000582      0.000219
      2.03997      4.50977     10.26961        -0.000599     -0.000582      0.000219
      6.45606     10.53477      4.76103        -0.004748     -0.003623     -0.001193
      8.58940      7.96847      2.05535        -0.000238     -0.003568     -0.001044
      0.17760      2.69009      7.19477         0.000238      0.003568     -0.001044
      2.31094      0.12379      9.90045         0.004748      0.003623     -0.001193
 -----------------------------------------------------------------------------------
    total drift:                               -0.000000      0.000000     -0.000000
```

The levels, in eV, are:

```
on the mesh  k = 0.0000 0.0000 0.0000  highest filled 2.2594  lowest empty 2.7092
on the mesh  k = 0.0000 0.3333 0.0000  highest filled 2.2577  lowest empty 2.6649
```

The gap is 2.6649 − 2.2594 = 0.4055 eV.

Step 9:

```
point 1
DAV:  22    -0.551340591419E+03    0.57603E-06   -0.12249E-07  1792   0.254E-03
   1 F= -.55134059E+03 E0= -.55134059E+03  d E =-.479407E-07
  in kB      -0.89790   -18.00111    -0.91745     0.00000     0.00000     0.00000
  largest force 50.4 meV/Å
point 2
DAV:  17    -0.551338126272E+03    0.12376E-05   -0.64817E-07  1792   0.729E-03
   1 F= -.55133813E+03 E0= -.55133813E+03  d E =-.148791E-11
  in kB      -1.68965   -18.33463    -1.92814     0.00000     0.00000     0.00000
  largest force 116.7 meV/Å
point 3
DAV:  17    -0.551348485376E+03    0.32976E-06   -0.76566E-07  1768   0.602E-03
   1 F= -.55134849E+03 E0= -.55134849E+03  d E =-.239041E-10
  in kB      -1.08663   -18.09803    -1.34470     0.00000     0.00000     0.00000
  largest force 30.9 meV/Å
point 4
DAV:  14    -0.551352547947E+03   -0.24932E-06   -0.33701E-07  1496   0.357E-03
   1 F= -.55135255E+03 E0= -.55135255E+03  d E =-.744909E-11
  in kB      -1.25466   -18.02990    -1.50442     0.00000     0.00000     0.00000
  largest force 15.8 meV/Å
point 5
DAV:   9    -0.551352980587E+03   -0.10687E-05   -0.45174E-06  2344   0.112E-02
   1 F= -.55135298E+03 E0= -.55135298E+03  d E =-.102936E-11
  in kB      -1.14610   -17.80241    -1.33999     0.00000     0.00000     0.00000
  largest force 10.8 meV/Å
point 6
DAV:  13    -0.551353068564E+03    0.39483E-07   -0.36179E-06  2136   0.845E-03
   1 F= -.55135307E+03 E0= -.55135307E+03  d E =-.711146E-13
  in kB      -1.35965   -17.93290    -1.47695     0.00000     0.00000     0.00000
  largest force 22.7 meV/Å
point 7
DAV:  10    -0.551352328591E+03   -0.12727E-05   -0.76976E-06  2528   0.120E-02
   1 F= -.55135233E+03 E0= -.55135233E+03  d E =-.217318E-13
  in kB      -1.23071   -17.68430    -1.33770     0.00000     0.00000     0.00000
  largest force 9.2 meV/Å
point 8
DAV:  14    -0.551351613299E+03    0.77025E-06   -0.77790E-07  1472   0.819E-03
   1 F= -.55135161E+03 E0= -.55135161E+03  d E =-.478445E-12
  in kB      -1.41161   -17.77661    -1.51771     0.00000     0.00000     0.00000
  largest force 21.0 meV/Å
point 9
DAV:  11    -0.551352277229E+03    0.79243E-06   -0.22490E-06  1808   0.225E-02
   1 F= -.55135228E+03 E0= -.55135228E+03  d E =-.678728E-14
  in kB      -1.35088   -17.91867    -1.51340     0.00000     0.00000     0.00000
  largest force 18.0 meV/Å
```

The last point's cell, positions and forces are:

```
  volume of cell :      979.16
      direct lattice vectors                 reciprocal lattice vectors
     8.779936939  0.000000000  0.000000000     0.113896034  0.000000000  0.000000000
     0.000000000 10.978316200  0.000000000     0.000000000  0.091088650  0.000000000
     0.000000000  0.000000000 10.158449503     0.000000000  0.000000000  0.098440220

 POSITION                                       TOTAL-FORCE (eV/Angst)
 -----------------------------------------------------------------------------------
      4.38997      8.55399      5.07922        -0.000000      0.005490      0.000000
      7.79286      5.48916      7.61884        -0.006428     -0.000000      0.000000
      0.98708      5.48916      2.53961         0.006428     -0.000000      0.000000
      4.38997      2.42432      0.00000        -0.000000     -0.005490      0.000000
      2.51074      0.00000      2.53961        -0.000068     -0.000000      0.000000
      6.26919      0.00000      7.61884         0.000068     -0.000000      0.000000
      0.00000      2.86443      0.00000        -0.000000     -0.002490      0.000000
      0.00000      8.11389      5.07922        -0.000000      0.002490      0.000000
      8.37430      0.77963      8.80631        -0.003180      0.017669     -0.001462
      8.37430     10.19869      6.43136        -0.003180     -0.017669      0.001462
      0.40564      0.77963      1.35213         0.003180      0.017669      0.001462
      0.40564     10.19869      3.72709         0.003180     -0.017669     -0.001462
      2.03033      6.39545      5.05747        -0.000439      0.000582     -0.000747
      6.74960      4.58287     10.13670         0.000439     -0.000582     -0.000747
      4.01863      2.14074      2.79665         0.000029      0.000171      0.000566
      4.76131      8.83758      7.87588        -0.000029     -0.000171      0.000566
      2.30249     10.82319      5.46731         0.000872      0.001188      0.000167
      0.18957      8.22933      8.14292         0.000668      0.001767     -0.000004
      6.47745      0.15512      0.38808        -0.000872     -0.001188      0.000167
      8.59036      2.74898      3.06369        -0.000668     -0.001767     -0.000004
      4.76131      2.14074      7.36180        -0.000029      0.000171     -0.000566
      4.01863      8.83758      2.28257         0.000029     -0.000171     -0.000566
      6.74960      6.39545      5.10098         0.000439      0.000582      0.000747
      2.03033      4.58287      0.02175        -0.000439     -0.000582      0.000747
      6.47745     10.82319      4.69114        -0.000872      0.001188     -0.000167
      8.59036      8.22933      2.01553        -0.000668      0.001767      0.000004
      0.18957      2.74898      7.09476         0.000668     -0.001767      0.000004
      2.30249      0.15512      9.77037         0.000872     -0.001188     -0.000167
 -----------------------------------------------------------------------------------
    total drift:                                0.000000      0.000000      0.000000
```

The levels, in eV, are:

```
on the mesh  k = 0.0000 0.3333 0.0000  highest filled 2.1354  lowest empty 2.4520
```

The gap is 2.4520 − 2.1354 = 0.3166 eV.

Step 10:

```
point 1
DAV:  23    -0.551039944431E+03   -0.32308E-06   -0.11729E-07  1792   0.274E-03
   1 F= -.55103994E+03 E0= -.55103867E+03  d E =-.255616E-02
  in kB      -0.99471   -18.24674    -1.01324     0.00000     0.00000     0.00000
  largest force 59.3 meV/Å
point 2
DAV:  15    -0.551059801173E+03    0.11295E-05   -0.24142E-06  2136   0.114E-02
   1 F= -.55105980E+03 E0= -.55105980E+03  d E =-.103694E-09
  in kB      -1.06418   -18.39554    -1.79650     0.00000     0.00000     0.00000
  largest force 141.6 meV/Å
point 3
DAV:  16    -0.551029434506E+03    0.13686E-07   -0.13002E-06  1752   0.942E-03
   1 F= -.55102943E+03 E0= -.55102943E+03  d E =-.842220E-12
  in kB      -0.60680   -17.74460    -2.03281     0.00000     0.00000     0.00000
  largest force 162.2 meV/Å
point 4
DAV:  22    -0.551075900173E+03   -0.42154E-06   -0.54545E-07  1408   0.561E-03
   1 F= -.55107590E+03 E0= -.55107590E+03  d E =-.895033E-09
  in kB      -0.56609   -17.47151    -1.29498     0.00000     0.00000     0.00000
  largest force 36.7 meV/Å
point 5
DAV:  15    -0.551076898423E+03    0.11836E-06   -0.45857E-07  1520   0.532E-03
   1 F= -.55107690E+03 E0= -.55107690E+03  d E =-.200854E-06
  in kB      -1.13107   -17.24391    -1.16937     0.00000     0.00000     0.00000
  largest force 21.9 meV/Å
point 6
DAV:  14    -0.551079294269E+03    0.57015E-06   -0.89741E-07  1776   0.856E-03
   1 F= -.55107929E+03 E0= -.55107929E+03  d E =-.927167E-09
  in kB      -1.32561   -17.36760    -1.37498     0.00000     0.00000     0.00000
  largest force 32.2 meV/Å
point 7
DAV:  12    -0.551079276238E+03   -0.81983E-06   -0.11907E-06  1616   0.857E-03
   1 F= -.55107928E+03 E0= -.55107928E+03  d E =-.164505E-08
  in kB      -1.25068   -17.52262    -1.51263     0.00000     0.00000     0.00000
  largest force 22.1 meV/Å
point 8
DAV:  10    -0.551079534747E+03   -0.51674E-06   -0.48042E-06  1880   0.105E-02
   1 F= -.55107953E+03 E0= -.55107953E+03  d E =-.170887E-08
  in kB      -1.15458   -17.39250    -1.35659     0.00000     0.00000     0.00000
  largest force 6.0 meV/Å
```

The last point's cell, positions and forces are:

```
  volume of cell :     1002.47
      direct lattice vectors                 reciprocal lattice vectors
     8.817212319  0.000000000  0.000000000     0.113414531  0.000000000  0.000000000
     0.000000000 11.307665700  0.000000000     0.000000000  0.088435582  0.000000000
     0.000000000  0.000000000 10.054643480     0.000000000  0.000000000  0.099456535

 POSITION                                       TOTAL-FORCE (eV/Angst)
 -----------------------------------------------------------------------------------
      4.40861      9.00367      5.02732        -0.000000     -0.000523      0.000000
      7.89010      5.65383      7.54098        -0.005200      0.000000      0.000000
      0.92712      5.65383      2.51366         0.005200      0.000000      0.000000
      4.40861      2.30400      0.00000         0.000000      0.000523      0.000000
      2.51449      0.00000      2.51366         0.000686      0.000000      0.000000
      6.30272      0.00000      7.54098        -0.000686      0.000000      0.000000
      0.00000      2.93134      0.00000         0.000000     -0.006001      0.000000
      0.00000      8.37632      5.02732        -0.000000      0.006001      0.000000
      8.39631      0.83398      8.70782         0.003157      0.003091     -0.002243
      8.39631     10.47369      6.37415         0.003157     -0.003091      0.002243
      0.42090      0.83398      1.34682        -0.003157      0.003091      0.002243
      0.42090     10.47369      3.68050        -0.003157     -0.003091     -0.002243
      2.03265      6.66314      4.97886         0.000243     -0.000120     -0.000148
      6.78456      4.64453     10.00618        -0.000243      0.000120     -0.000148
      4.03283      2.13335      2.77839        -0.000006      0.000120     -0.000247
      4.78438      9.17432      7.80571         0.000006     -0.000120     -0.000247
      2.28161     11.15290      5.43085        -0.000187     -0.000201     -0.000203
      0.19171      8.49165      8.06695        -0.000304     -0.000551      0.000012
      6.53560      0.15477      0.40353         0.000187      0.000201     -0.000203
      8.62550      2.81602      3.03962         0.000304      0.000551      0.000012
      4.78438      2.13335      7.27626         0.000006      0.000120      0.000247
      4.03283      9.17432      2.24893        -0.000006     -0.000120      0.000247
      6.78456      6.66314      5.07578        -0.000243     -0.000120      0.000148
      2.03265      4.64453      0.04846         0.000243      0.000120      0.000148
      6.53560     11.15290      4.62380         0.000187     -0.000201      0.000203
      8.62550      8.49165      1.98770         0.000304     -0.000551     -0.000012
      0.19171      2.81602      7.01502        -0.000304      0.000551     -0.000012
      2.28161      0.15477      9.65112        -0.000187      0.000201      0.000203
 -----------------------------------------------------------------------------------
    total drift:                               -0.000000      0.000000      0.000000
```

The levels, in eV, are:

```
on the mesh  k = 0.0000 0.3333 0.0000  highest filled 1.9627  lowest empty 2.1932
```

The gap is 2.1932 − 1.9627 = 0.2305 eV.

The table follows the longest of each kind of bond that the unstrained crystal has, which are the contacts within 1.2 times an atom's nearest distance and under 1 Å longer than the sum of the covalent radii, or else under 1.1 times that sum, counting only a cation's distances to anions. Together, the steps are:

| strain (%) | stress (GPa) | energy (meV/atom) | volume (Å³/atom) | space group | gap on the mesh (eV) | longest Ga–I (Å) | longest Li–I (Å) | longest Pd–I (Å) |
| --- | --- | --- | --- | --- | --- | --- | --- | --- |
| 0.00 | -0.025 | 0.00 | 30.474 | P4322 | 0.775 | 2.626 | 3.014 | 2.950 |
| 3.00 | 0.650 | 1.95 | 30.898 | P2221 | 0.770 | 2.632 | 3.036 | 3.001 |
| 6.09 | 1.078 | 7.04 | 31.318 | P2221 | 0.760 | 2.637 | 3.130 | 3.056 |
| 9.27 | 1.309 | 14.08 | 31.774 | P2221 | 0.756 | 2.641 | 3.252 | 3.107 |
| 12.55 | 1.372 | 22.08 | 32.206 | P2221 | 0.732 | 2.644 | 3.439 | 3.162 |
| 15.93 | 1.396 | 30.41 | 32.667 | P2221 | 0.694 | 2.645 | 3.632 | 3.235 |
| 19.41 | 1.415 | 38.84 | 33.229 | P2221 | 0.632 | 2.647 | 3.868 | 3.310 |
| 22.99 | 1.469 | 47.70 | 33.736 | P2221 | 0.524 | 2.649 | 4.091 | 3.423 |
| 26.68 | 1.581 | 57.19 | 34.303 | P2221 | 0.406 | 2.653 | 4.295 | 3.544 |
| 30.48 | 1.642 | 67.40 | 34.970 | P2221 | 0.317 | 2.660 | 4.524 | 3.639 |
| 34.39 | 1.593 | 77.14 | 35.802 | P2221 | 0.231 | 2.659 | 4.702 | 3.756 |

In the relaxed steps the other five stresses stay within 0.011 GPa of the unstrained cell's. The first step's rise in stress over its strain is 22.5 GPa, where the elastic tensor, calculated separately, gives 27.9 for a very small one. The work of a step is the mean of stress times volume at its two ends, times its logarithmic strain, summed over the components. Up to step 9 that comes to 67.3 meV per atom, against a rise in energy of 67.4.

The highest stress is 1.64 GPa, at step 9, so the peak lies at a strain between 26.7 and 34.4%. The curve doesn't bend steadily downwards before it, so the steps set no upper limit, and the strength is at least that. At step 10 the bond that has stretched most in proportion, which need not be the longest, is Li–I, from 2.96 Å at rest to 4.70.

### The shear on (0 0 1) along [0 1 0]

In Cartesian axes the plane's normal is (0.00, 0.00, 1.00), and the side that it faces slides along (0.00, 1.00, 0.00). Each step adds a strain of 4% to the last cell. At step 4 the stress fell when the relaxation started from the guess, so that run is set aside, and from that step on the listings are of runs without one.

Step 1:

```
point 1
DAV:  21    -0.553181033156E+03   -0.41924E-07   -0.23713E-07  1784   0.381E-03
   1 F= -.55318103E+03 E0= -.55318103E+03  d E =-.431736E-51
  in kB      -1.52294    -1.58247    -1.57949     0.00000    -5.20110     0.00000
  largest force 22.9 meV/Å
point 2
DAV:  10    -0.553181620695E+03   -0.21615E-06   -0.16918E-06  1808   0.182E-02
   1 F= -.55318162E+03 E0= -.55318162E+03  d E =-.130862E-49
  in kB      -1.50853    -1.46948    -1.65699     0.00000    -5.38500     0.00000
  largest force 20.3 meV/Å
point 3
DAV:   9    -0.553181606769E+03    0.12501E-05   -0.56483E-06  2616   0.231E-02
   1 F= -.55318161E+03 E0= -.55318161E+03  d E =-.743235E-49
  in kB      -1.46877    -1.47803    -1.66675     0.00000    -5.45551     0.00000
  largest force 13.0 meV/Å
point 4
DAV:   8    -0.553181767565E+03    0.13793E-05   -0.51140E-06  2448   0.259E-02
   1 F= -.55318177E+03 E0= -.55318177E+03  d E =-.882578E-49
  in kB      -1.35476    -1.38605    -1.58777     0.00000    -5.38018     0.00000
  largest force 9.5 meV/Å
```

The last point's cell, positions and forces are:

```
  volume of cell :      854.84
      direct lattice vectors                 reciprocal lattice vectors
     8.404779270  0.000000000  0.000000000     0.118979924  0.000000000  0.000000000
     0.000000000  8.401985537 -0.000000000     0.000000000  0.119019486 -0.004733307
    -0.000000000  0.481418533 12.105318522    -0.000000000  0.000000000  0.082608318

 POSITION                                       TOTAL-FORCE (eV/Angst)
 -----------------------------------------------------------------------------------
      4.20914      6.73746      6.09316        -0.003575      0.005096     -0.006221
      6.48278      4.56206      9.07899         0.001301      0.000000     -0.000000
      1.91721      4.32135      3.02633         0.002319      0.000000     -0.000000
      4.20914      2.38665     12.06481        -0.003575     -0.005096      0.006221
      2.22674      0.12035      3.02633         0.000324      0.000000     -0.000000
      6.15508      0.36106      9.07899         0.000314      0.000000     -0.000000
      0.01776      2.71136     12.00687         0.000079     -0.000066      0.004487
      0.01776      6.41275      6.15111         0.000079      0.000066     -0.004487
      8.11793      0.67238     10.58399        -0.002603     -0.002315     -0.008840
      8.11793      8.45173      7.57399        -0.002603      0.002315      0.008840
      0.26311      0.34243      1.50257        -0.001289      0.001811     -0.006051
      0.26311      8.30026      4.55008        -0.001289     -0.001811      0.006051
      2.03155      4.72733      6.09382         0.001184     -0.000077      0.001039
      6.39276      4.37709     12.03016         0.000623      0.000590      0.000089
      3.91431      2.13150      2.96510         0.000721     -0.000236     -0.000316
      4.48288      6.74005      9.09730         0.000647     -0.000049      0.001792
      2.26100      0.57912      6.20612         0.000914      0.000238      0.000184
      0.34498      6.48828      9.26630         0.000026      0.000268     -0.001025
      6.11745      8.05915      0.17165         0.000187      0.000275     -0.000620
      8.08729      2.39494      3.14615         0.000958      0.000085      0.000911
      4.48288      2.38407      9.06067         0.000647      0.000049     -0.001792
      3.91431      6.51120      3.08755         0.000721      0.000236      0.000316
      6.39276      4.74703      6.12782         0.000623     -0.000590     -0.000089
      2.03155      4.39678     12.06416         0.001184      0.000077     -0.001039
      6.11745      0.58354      5.88100         0.000187     -0.000275      0.000620
      8.08729      6.24776      2.90651         0.000958     -0.000085     -0.000911
      0.34498      2.63584      8.89168         0.000026     -0.000268      0.001025
      2.26100      8.54500     11.95186         0.000914     -0.000238     -0.000184
 -----------------------------------------------------------------------------------
    total drift:                               -0.004950      0.000000      0.000002
```

The levels, in eV, are:

```
on the mesh  k = 0.0000 0.0000 0.0000  highest filled 3.4072  lowest empty 4.1991
```

The gap is 4.1991 − 3.4072 = 0.7919 eV.

Step 2:

```
point 1
DAV:  21    -0.553017905937E+03    0.73805E-06   -0.25084E-07  1784   0.366E-03
   1 F= -.55301791E+03 E0= -.55301791E+03  d E =-.101022E-39
  in kB      -1.59090    -1.37924    -1.13624     0.00000    -9.50340     0.00000
  largest force 25.9 meV/Å
point 2
DAV:  10    -0.553019203844E+03   -0.38009E-06   -0.29763E-06  1848   0.220E-02
   1 F= -.55301920E+03 E0= -.55301920E+03  d E =-.238866E-40
  in kB      -1.47532    -1.42357    -1.51556     0.00000    -9.68968     0.00000
  largest force 17.4 meV/Å
point 3
DAV:  10    -0.553019037202E+03    0.11006E-05   -0.12338E-06  1720   0.135E-02
   1 F= -.55301904E+03 E0= -.55301904E+03  d E =-.187837E-41
  in kB      -1.45559    -1.51855    -1.82252     0.00000    -9.64978     0.00000
  largest force 7.9 meV/Å
point 4
DAV:   8    -0.553019195586E+03   -0.76046E-06   -0.15260E-06  1624   0.190E-02
   1 F= -.55301920E+03 E0= -.55301920E+03  d E =-.283985E-41
  in kB      -1.49210    -1.51569    -1.79124     0.00000    -9.59737     0.00000
  largest force 14.5 meV/Å
point 5
DAV:  11    -0.553019110127E+03    0.80683E-06   -0.13971E-06  1600   0.842E-03
   1 F= -.55301911E+03 E0= -.55301911E+03  d E =-.462318E-41
  in kB      -1.50010    -1.41927    -1.52777     0.00000    -9.63186     0.00000
  largest force 15.0 meV/Å
point 6
DAV:   8    -0.553019241557E+03   -0.84294E-06   -0.10813E-06  1488   0.156E-02
   1 F= -.55301924E+03 E0= -.55301924E+03  d E =-.694438E-41
  in kB      -1.41886    -1.34118    -1.42606     0.00000    -9.65030     0.00000
  largest force 14.2 meV/Å
point 7
DAV:  10    -0.553019014252E+03    0.25948E-06   -0.91545E-07  1648   0.126E-02
   1 F= -.55301901E+03 E0= -.55301901E+03  d E =-.845820E-41
  in kB      -1.34479    -1.44567    -1.66174     0.00000    -9.70588     0.00000
  largest force 22.3 meV/Å
point 8
DAV:   8    -0.553019396536E+03   -0.12800E-05   -0.88430E-06  2912   0.259E-02
   1 F= -.55301940E+03 E0= -.55301940E+03  d E =-.764345E-41
  in kB      -1.44082    -1.46859    -1.61655     0.00000    -9.68800     0.00000
  largest force 12.4 meV/Å
point 9
DAV:  12    -0.553019231356E+03    0.13028E-06   -0.17623E-06  1456   0.118E-02
   1 F= -.55301923E+03 E0= -.55301923E+03  d E =-.764787E-41
  in kB      -1.46735    -1.49062    -1.68609     0.00000    -9.70940     0.00000
  largest force 18.8 meV/Å
```

The last point's cell, positions and forces are:

```
  volume of cell :      860.36
      direct lattice vectors                 reciprocal lattice vectors
     8.381596195  0.000000000  0.000000000     0.119309017 -0.000000000  0.000000000
     0.000000000  8.381273238 -0.000000000     0.000000000  0.119313614 -0.009383945
     0.000000000  0.963250839 12.247401215    -0.000000000  0.000000000  0.081649975

 POSITION                                       TOTAL-FORCE (eV/Angst)
 -----------------------------------------------------------------------------------
      4.19861      7.00954      6.20510        -0.001834      0.001559     -0.000717
      6.44381      4.91307      9.18555         0.002920      0.000000      0.000000
      1.91588      4.43145      3.06185        -0.000646      0.000000      0.000000
      4.19861      2.81661     12.16600        -0.001834     -0.001559      0.000717
      2.19465      0.24081      3.06185         0.000553      0.000000     -0.000000
      6.13735      0.72244      9.18555         0.005907      0.000000     -0.000000
      0.03774      3.14605     12.04788         0.001629     -0.002586     -0.006900
      0.03774      6.68010      6.32322         0.001629      0.002586      0.006900
      8.08931      1.05016     10.69251        -0.004367      0.009525      0.012829
      8.08931      8.77599      7.67859        -0.004367     -0.009525     -0.012829
      0.25410      0.38777      1.49983        -0.011625      0.001388      0.014679
      0.25410      8.47513      4.62387        -0.011625     -0.001388     -0.014679
      2.04488      4.98879      6.23390         0.000541     -0.002713      0.002886
      6.37973      4.80039     12.10038         0.002438     -0.001240      0.002306
      3.90115      2.23278      2.94560         0.000462      0.000150      0.000924
      4.46121      7.08945      9.22734        -0.002027     -0.001985      0.000054
      2.23432      0.86232      6.26196         0.005121      0.001672      0.000007
      0.36185      6.83748      9.37778         0.002546     -0.006900      0.001117
      6.10317      7.99333      0.16973         0.001789      0.000583     -0.000574
      8.06847      2.49569      3.10624         0.000960     -0.004576     -0.006452
      4.46121      2.73670      9.14376        -0.002027      0.001985     -0.000054
      3.90115      6.63012      3.17811         0.000462     -0.000150     -0.000924
      6.37973      5.02576      6.27072         0.002438      0.001240     -0.002306
      2.04488      4.83736     12.13720         0.000541      0.002713     -0.002886
      6.10317      0.86957      5.95397         0.001789     -0.000583      0.000574
      8.06847      6.36721      3.01747         0.000960      0.004576      0.006452
      0.36185      2.98867      8.99332         0.002546      0.006900     -0.001117
      2.23432      8.96383     12.10914         0.005121     -0.001672     -0.000007
 -----------------------------------------------------------------------------------
    total drift:                               -0.003897     -0.000000     -0.000000
```

The levels, in eV, are:

```
on the mesh  k = 0.0000 0.0000 0.0000  highest filled 3.3361  lowest empty 4.1726
```

The gap is 4.1726 − 3.3361 = 0.8365 eV.

Step 3:

```
point 1
DAV:  37    -0.552785970672E+03   -0.12367E-05   -0.38003E-07  1528   0.457E-03
   1 F= -.55278597E+03 E0= -.55278597E+03  d E =-.226389E-42
  in kB      -1.56490    -1.46307    -1.14042     0.00000   -11.69144     0.00000
  largest force 25.9 meV/Å
point 2
DAV:  14    -0.552787755791E+03   -0.10087E-05   -0.57221E-07  1792   0.549E-03
   1 F= -.55278776E+03 E0= -.55278776E+03  d E =-.199464E-43
  in kB      -1.44150    -1.50865    -1.39467     0.00000   -11.78344     0.00000
  largest force 11.4 meV/Å
point 3
DAV:  11    -0.552788049167E+03   -0.97225E-07   -0.13405E-06  1776   0.131E-02
   1 F= -.55278805E+03 E0= -.55278805E+03  d E =-.199069E-45
  in kB      -1.42619    -1.43133    -1.56392     0.00000   -11.47448     0.00000
  largest force 27.9 meV/Å
point 4
DAV:  14    -0.552786667243E+03   -0.10363E-05   -0.10344E-06  1784   0.831E-03
   1 F= -.55278667E+03 E0= -.55278667E+03  d E =-.208520E-48
  in kB      -1.43892    -1.39097    -1.94809     0.00000   -10.95446     0.00000
  largest force 30.1 meV/Å
point 5
DAV:  13    -0.552788323567E+03    0.11680E-05   -0.26133E-06  1832   0.975E-03
   1 F= -.55278832E+03 E0= -.55278832E+03  d E =-.220758E-45
  in kB      -1.46446    -1.45068    -1.64668     0.00000   -11.42190     0.00000
  largest force 9.5 meV/Å
point 6
DAV:  11    -0.552788280839E+03    0.82073E-08   -0.21143E-06  1584   0.974E-03
   1 F= -.55278828E+03 E0= -.55278828E+03  d E =-.138596E-45
  in kB      -1.45687    -1.44232    -1.64076     0.00000   -11.42750     0.00000
  largest force 22.2 meV/Å
point 7
DAV:   8    -0.552788412220E+03   -0.77984E-07   -0.51776E-06  2456   0.204E-02
   1 F= -.55278841E+03 E0= -.55278841E+03  d E =-.186487E-45
  in kB      -1.39164    -1.36034    -1.56854     0.00000   -11.44032     0.00000
  largest force 5.4 meV/Å
```

The last point's cell, positions and forces are:

```
  volume of cell :      871.09
      direct lattice vectors                 reciprocal lattice vectors
     8.326426150  0.000000000  0.000000000     0.120099546  0.000000000 -0.000000000
    -0.000000000  8.331585901 -0.000000000     0.000000000  0.120025168 -0.013807733
     0.000000000  1.444532066 12.556746696    -0.000000000  0.000000000  0.079638462

 POSITION                                       TOTAL-FORCE (eV/Angst)
 -----------------------------------------------------------------------------------
      4.17082      7.30567      6.45123        -0.002148     -0.004739      0.001585
      6.43112      5.24919      9.41756         0.002251     -0.000000     -0.000000
      1.89262      4.52693      3.13919         0.001369     -0.000000     -0.000000
      4.17082      3.19271     12.38389        -0.002148      0.004739     -0.001585
      2.15538      0.36113      3.13919         0.000578     -0.000000     -0.000000
      6.14069      1.08340      9.41756         0.000054     -0.000000     -0.000000
      0.03866      3.53094     12.30438         0.000498     -0.000069      0.000967
      0.03866      6.96744      6.53074         0.000498      0.000069     -0.000967
      8.04321      1.42350     10.98284        -0.001306     -0.000819     -0.000748
      8.04321      9.07489      7.85228        -0.001306      0.000819      0.000748
      0.23329      0.40229      1.55422        -0.002043     -0.000050      0.002089
      0.23329      8.65156      4.72416        -0.002043      0.000050     -0.002089
      2.05305      5.29539      6.51611        -0.000307     -0.000765     -0.000006
      6.33062      5.18640     12.31005         0.000313      0.000280      0.000032
      3.86319      2.33875      2.94777         0.000248      0.000409     -0.000225
      4.43916      7.42507      9.47586         0.000501     -0.000197      0.000447
      2.18967      1.18480      6.35391         0.000978     -0.000739      0.000243
      0.38030      7.20846      9.62798         0.000554      0.000041     -0.000159
      6.07896      7.86876      0.18600         0.000511      0.000430     -0.000369
      7.99095      2.59454      3.05609         0.000074     -0.000410     -0.000042
      4.43916      3.07332      9.35926         0.000501      0.000197     -0.000447
      3.86319      6.71510      3.33060         0.000248     -0.000409      0.000225
      6.33062      5.31198      6.52507         0.000313     -0.000280     -0.000032
      2.05305      5.20299     12.31901        -0.000307      0.000765      0.000006
      6.07896      1.18509      6.09237         0.000511     -0.000430      0.000369
      7.99095      6.45931      3.22228         0.000074      0.000410      0.000042
      0.38030      3.28993      9.20714         0.000554     -0.000041      0.000159
      2.18967      9.31358     12.48121         0.000978      0.000739     -0.000243
 -----------------------------------------------------------------------------------
    total drift:                               -0.028906      0.000000      0.000000
```

The levels, in eV, are:

```
on the mesh  k = 0.0000 0.0000 0.0000  highest filled 3.2036  lowest empty 4.1280
```

The gap is 4.1280 − 3.2036 = 0.9244 eV.

Step 4:

```
point 1
DAV:  24    -0.552437541219E+03   -0.32196E-06   -0.13552E-07  1736   0.237E-03
   1 F= -.55243754E+03 E0= -.55243754E+03  d E =-.126083E-38
  in kB      -0.90069    -1.46395     2.50263     0.00000   -20.82184     0.00000
  largest force 268.2 meV/Å
point 2
DAV:  15    -0.552525133394E+03   -0.11587E-05   -0.11422E-06  1792   0.717E-03
   1 F= -.55252513E+03 E0= -.55252513E+03  d E =-.301425E-54
  in kB      -1.66037    -1.27229    -0.06694    -0.00000   -14.43207     0.00000
  largest force 55.8 meV/Å
point 3
DAV:  17    -0.552550263562E+03    0.22702E-06   -0.84473E-07  1792   0.835E-03
   1 F= -.55255026E+03 E0= -.55255026E+03  d E =-.403200E-12
  in kB      -1.70394    -1.39874    -1.01442    -0.00000   -10.85092    -0.00000
  largest force 43.3 meV/Å
point 4
DAV:  16    -0.552554484118E+03   -0.71218E-06   -0.97753E-07  1768   0.760E-03
   1 F= -.55255448E+03 E0= -.55255448E+03  d E =-.297848E-14
  in kB      -1.48077    -1.65010    -1.89625    -0.00000    -9.84105    -0.00000
  largest force 23.3 meV/Å
point 5
DAV:  12    -0.552555633976E+03    0.13872E-05   -0.74480E-06  2816   0.223E-02
   1 F= -.55255563E+03 E0= -.55255563E+03  d E =-.905633E-15
  in kB      -1.42193    -1.37850    -1.69875    -0.00000    -9.82673    -0.00000
  largest force 27.6 meV/Å
point 6
DAV:  11    -0.552555794031E+03    0.79079E-06   -0.15404E-06  1704   0.792E-03
   1 F= -.55255579E+03 E0= -.55255579E+03  d E =-.124444E-14
  in kB      -1.45026    -1.34206    -1.59494    -0.00000   -10.01791    -0.00000
  largest force 19.5 meV/Å
point 7
DAV:  10    -0.552555757401E+03    0.10625E-05   -0.84051E-06  2712   0.160E-02
   1 F= -.55255576E+03 E0= -.55255576E+03  d E =-.192106E-14
  in kB      -1.36227    -1.36749    -1.48673    -0.00000   -10.07478    -0.00000
  largest force 17.4 meV/Å
point 8
DAV:  12    -0.552555865033E+03   -0.29222E-06   -0.12067E-06  1408   0.114E-02
   1 F= -.55255587E+03 E0= -.55255587E+03  d E =-.116215E-14
  in kB      -1.41326    -1.33896    -1.55386    -0.00000    -9.99685    -0.00000
  largest force 9.0 meV/Å
point 9
DAV:   9    -0.552555974094E+03    0.40266E-06   -0.17504E-06  1416   0.162E-02
   1 F= -.55255597E+03 E0= -.55255597E+03  d E =-.114252E-14
  in kB      -1.38954    -1.37235    -1.56588    -0.00000    -9.96355    -0.00000
  largest force 8.4 meV/Å
```

The last point's cell, positions and forces are:

```
  volume of cell :      886.30
      direct lattice vectors                 reciprocal lattice vectors
     8.251901674  0.000000000  0.000000000     0.121184188  0.000000000 -0.000000000
     0.000000000  8.254792376  0.000000000     0.000000000  0.121141751 -0.017958739
     0.000000000  1.928858023 13.011227670     0.000000000 -0.000000000  0.076856698

 POSITION                                       TOTAL-FORCE (eV/Angst)
 -----------------------------------------------------------------------------------
      4.13383      7.65135      6.84177         0.000278     -0.000542     -0.001608
      6.39516      5.57404      9.75842        -0.000063     -0.000000      0.000000
      1.87311      4.60961      3.25281         0.004197     -0.000000      0.000000
      4.13383      3.49673     12.67507         0.000278      0.000542      0.001608
      2.12650      0.48221      3.25281         0.002465     -0.000000      0.000000
      6.18706      1.44664      9.75842        -0.000686     -0.000000      0.000000
      0.02299      3.89420     12.76945        -0.000486     -0.000342      0.001482
      0.02299      7.25388      6.74739        -0.000486      0.000342     -0.001482
      7.98572      1.80069     11.45116         0.001771      0.001106      0.008180
      7.98572      9.34739      8.06568         0.001771     -0.001106     -0.008180
      0.21343      0.40555      1.66720        -0.003019      0.001378      0.007053
      0.21343      8.81367      4.83841        -0.003019     -0.001378     -0.007053
      2.06310      5.64520      6.92797         0.001135     -0.000174     -0.000303
      6.25442      5.54789     12.64527         0.000219     -0.001189     -0.000706
      3.81133      2.45359      2.96835        -0.002449     -0.000719     -0.000222
      4.42467      7.75208      9.83475        -0.000900      0.000229      0.000208
      2.12171      1.54585      6.46903        -0.000858      0.000980      0.000978
      0.37976      7.61452      9.98941         0.000876     -0.000463      0.001905
      6.04948      7.70681      0.24346         0.001057     -0.001062     -0.000201
      7.88602      2.69532      3.00642        -0.000582     -0.002794      0.001542
      4.42467      3.39600      9.68209        -0.000900     -0.000229     -0.000208
      3.81133      6.76563      3.53726        -0.002449      0.000719      0.000222
      6.25442      5.60019      6.87157         0.000219      0.001189      0.000706
      2.06310      5.50288     12.58887         0.001135      0.000174      0.000303
      6.04948      1.51241      6.26215         0.001057      0.001062      0.000201
      7.88602      6.52390      3.49920        -0.000582      0.002794     -0.001542
      0.37976      3.53355      9.52743         0.000876      0.000463     -0.001905
      2.12171      7.67337      0.03659        -0.000858     -0.000980     -0.000978
 -----------------------------------------------------------------------------------
    total drift:                               -0.040105     -0.000000     -0.000002
```

The levels, in eV, are:

```
on the mesh  k = 0.0000 0.0000 0.0000  highest filled 2.9611  lowest empty 4.0660
```

The gap is 4.0660 − 2.9611 = 1.1049 eV.

The table follows the longest of each kind of bond that the unstrained crystal has, which are the contacts within 1.2 times an atom's nearest distance and under 1 Å longer than the sum of the covalent radii, or else under 1.1 times that sum, counting only a cation's distances to anions. Together, the steps are:

| strain (%) | stress (GPa) | energy (meV/atom) | volume (Å³/atom) | space group | gap on the mesh (eV) | longest Ga–I (Å) | longest Li–I (Å) | longest Pd–I (Å) |
| --- | --- | --- | --- | --- | --- | --- | --- | --- |
| 0.00 | 0.000 | 0.00 | 30.474 | P4322 | 0.775 | 2.626 | 3.014 | 2.950 |
| 3.99 | 0.538 | 2.07 | 30.530 | P2 | 0.792 | 2.627 | 3.096 | 2.970 |
| 7.99 | 0.971 | 7.87 | 30.727 | P2 | 0.837 | 2.627 | 3.223 | 2.981 |
| 11.99 | 1.144 | 16.11 | 31.110 | P2 | 0.924 | 2.623 | 3.467 | 2.962 |
| 16.00 | 0.996 | 24.41 | 31.653 | P2 | 1.105 | 2.629 | 3.823 | 2.962 |

In the relaxed steps the other five stresses stay within 0.011 GPa of the unstrained cell's. The first step's rise in stress over its strain is 13.5 GPa, where the elastic tensor, calculated separately, gives 13.6 for a very small one. The work of a step is the mean of stress times volume at its two ends, times its logarithmic strain, summed over the components. Up to step 3 that comes to 15.9 meV per atom, against a rise in energy of 16.1.

The highest stress is 1.14 GPa, at step 3, so the peak lies at a strain between 8.0 and 16.0%. If the curve bends downwards, no step rises by more than the one before it, so the peak is at most 2 × 0.971 − 0.538 = 1.40 GPa. The strength is then 1.14 to 1.40 GPa. At step 4 the bond that has stretched most in proportion, which need not be the longest, is Li–I, from 3.01 Å at rest to 3.82.

### All the loads

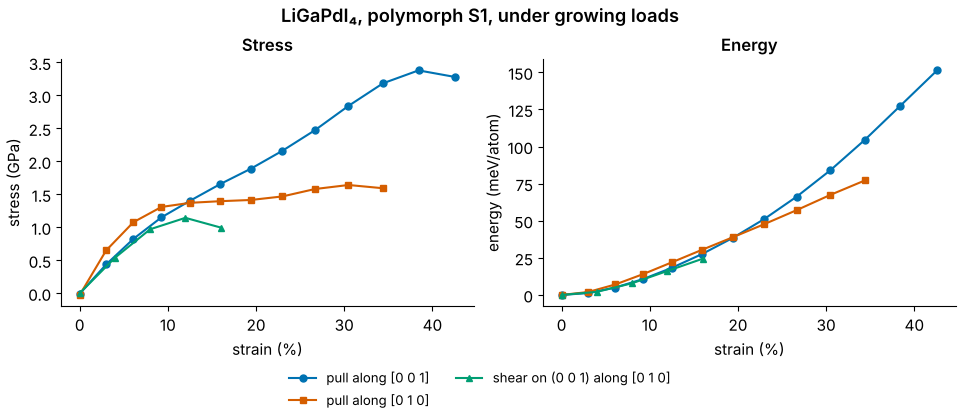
The stress (left) and the energy (right) of polymorph S1 along each load, with the other strains and the atoms relaxed at every step. A curve's peak, which lies near its highest point, is its ideal strength.

These strengths are for a perfect crystal at 0 K, with its symmetry kept, and along these loads alone. The weakest direction may be another, and vibrations and flaws would lower them all. Their ranges come from the steps' size alone, and leave out the k-mesh and the functional's error.

## Vibrations at the zone centre, in DFT: polymorph S1 of LiGaPdI4

### The relaxed cell

Frequencies are curvatures of the energy at its minimum, and a low one moves a lot with a small error in the structure. So the cell and the atoms were relaxed again with the settings that give the forces: r²SCAN+rVV10 in our DFT code, with projector-augmented waves up to 500 eV and a mesh of 4×4×3 k-points through Γ. All the runs here are without spin polarisation or spin–orbit coupling. Our DFT code's steps follow, between which the energy can also shift slightly as the basis follows the cell. The aim was forces under 0.004 eV/Å and stresses under 0.01 GPa.

| Step | Energy above the lowest (meV/atom) | Largest force component (eV/Å) | Pressure (GPa) |
| --- | --- | --- | --- |
| 1 | 0.533 | 0.0320 | -0.318 |
| 2 | 0.204 | 0.0465 | 0.036 |
| 3 | 0.045 | 0.0138 | -0.018 |
| 4 | 0.011 | 0.0135 | 0.014 |
| 5 | 0.004 | 0.0066 | 0.004 |
| 6 | 0.000 | 0.0008 | 0.000 |

The volume went from 30.765 to 30.326 Å³ per atom. The total energy at rest is -5869.5451 eV per atom, which compares only with runs of the same build and settings. The space group is P4_322 and the point group 422. The gap on this mesh is 0.78 eV. The primitive cell that it returned, averaged over that symmetry, has these vectors, as rows in Å. They fix the Cartesian axes x, y and z of every tensor below:

```
 8.4049   0.0000   0.0000
 0.0000   8.4049   0.0000
 0.0000   0.0000  12.0200
```

These are also the axes a, b and c to which the modes' labels refer.

| Atom | Fractional coordinates in the primitive cell |
| --- | --- |
| Li1 | 0.50000 0.77138 0.50000 |
| Li2 | 0.77138 0.50000 0.75000 |
| Li3 | 0.22862 0.50000 0.25000 |
| Li4 | 0.50000 0.22862 0.00000 |
| Ga1 | 0.26728 0.00000 0.25000 |
| Ga2 | 0.73272 0.00000 0.75000 |
| Ga3 | 0.00000 0.26728 0.00000 |
| Ga4 | 0.00000 0.73272 0.50000 |
| Pd1 | 0.96724 0.03276 0.87500 |
| Pd2 | 0.96724 0.96724 0.62500 |
| Pd3 | 0.03276 0.03276 0.12500 |
| Pd4 | 0.03276 0.96724 0.37500 |
| I1 | 0.24056 0.53367 0.49887 |
| I2 | 0.75944 0.46633 0.99887 |
| I3 | 0.46633 0.24056 0.24887 |
| I4 | 0.53367 0.75944 0.74887 |
| I5 | 0.27145 0.03825 0.51410 |
| I6 | 0.03825 0.72855 0.76410 |
| I7 | 0.72855 0.96175 0.01410 |
| I8 | 0.96175 0.27145 0.26410 |
| I9 | 0.53367 0.24056 0.75113 |
| I10 | 0.46633 0.75944 0.25113 |
| I11 | 0.75944 0.53367 0.50113 |
| I12 | 0.24056 0.46633 0.00113 |
| I13 | 0.72855 0.03825 0.48590 |
| I14 | 0.96175 0.72855 0.23590 |
| I15 | 0.03825 0.27145 0.73590 |
| I16 | 0.27145 0.96175 0.98590 |

### Displaced cells and force constants

Each atom that symmetry doesn't relate to an earlier one was moved by 0.015 Å, in as many directions as its site's symmetry needs, and in both senses unless symmetry turns one into the other. That takes 21 cells, where there would be 168 without symmetry. Our DFT code returned these energies in eV (at zero smearing) and forces along x, y and z in eV/Å, with the shifts in Å:

```
at rest; energy -164347.263994
Li1 0.00000 -0.00026 0.00000
Li2 -0.00026 0.00000 0.00000
Li3 0.00026 0.00000 0.00000
Li4 0.00000 0.00026 0.00000
Ga1 -0.00030 0.00000 0.00000
Ga2 0.00030 0.00000 0.00000
Ga3 0.00000 -0.00030 0.00000
Ga4 0.00000 0.00030 0.00000
Pd1 0.00066 -0.00066 0.00000
Pd2 0.00066 0.00066 0.00000
Pd3 -0.00066 -0.00066 0.00000
Pd4 -0.00066 0.00066 0.00000
I1 -0.00033 -0.00018 -0.00012
I2 0.00033 0.00018 -0.00012
I3 0.00018 -0.00033 -0.00012
I4 -0.00018 0.00033 -0.00012
I5 0.00000 0.00060 0.00081
I6 0.00060 0.00000 0.00081
I7 0.00000 -0.00060 0.00081
I8 -0.00060 0.00000 0.00081
I9 -0.00018 -0.00033 0.00012
I10 0.00018 0.00033 0.00012
I11 0.00033 -0.00018 0.00012
I12 -0.00033 0.00018 0.00012
I13 0.00000 0.00060 -0.00081
I14 -0.00060 0.00000 -0.00081
I15 0.00060 0.00000 -0.00081
I16 0.00000 -0.00060 -0.00081

Li1 moved by 0.01061 0.01061 0.00000; energy -164347.263857
Li1 -0.01155 -0.01414 -0.00067
Li2 -0.00018 0.00006 -0.00008
Li3 0.00040 0.00016 0.00174
Li4 0.00004 0.00017 0.00016
Ga1 0.00047 -0.00040 -0.00029
Ga2 0.00065 -0.00001 0.00385
Ga3 -0.00019 -0.00042 -0.00015
Ga4 0.00723 -0.00607 -0.00027
Pd1 0.00076 -0.00083 -0.00025
Pd2 0.00092 0.00064 0.00038
Pd3 -0.00081 -0.00087 0.00032
Pd4 -0.00004 0.00039 -0.00020
I1 0.00155 0.00714 -0.00087
I2 0.00028 0.00023 -0.00013
I3 0.00008 -0.00041 -0.00029
I4 0.00054 0.00155 -0.00108
I5 -0.00107 0.00271 0.00087
I6 0.00007 0.00059 0.00070
I7 0.00003 -0.00055 0.00104
I8 -0.00059 -0.00009 0.00071
I9 -0.00002 -0.00055 -0.00037
I10 0.00011 0.00139 0.00050
I11 -0.00081 0.00171 0.00014
I12 -0.00032 0.00023 0.00008
I13 0.00271 0.00746 -0.00259
I14 -0.00083 0.00051 -0.00102
I15 0.00073 -0.00012 -0.00127
I16 -0.00018 -0.00052 -0.00097

Li1 moved by -0.01061 -0.01061 0.00000; energy -164347.263861
Li1 0.01167 0.01357 0.00069
Li2 -0.00038 -0.00003 0.00007
Li3 0.00013 -0.00022 -0.00176
Li4 -0.00011 0.00034 -0.00016
Ga1 -0.00105 0.00038 0.00029
Ga2 -0.00006 0.00000 -0.00382
Ga3 0.00019 -0.00018 0.00015
Ga4 -0.00727 0.00669 0.00026
Pd1 0.00057 -0.00050 0.00025
Pd2 0.00043 0.00069 -0.00036
Pd3 -0.00052 -0.00046 -0.00032
Pd4 -0.00128 0.00094 0.00020
I1 -0.00268 -0.00797 0.00065
I2 0.00037 0.00012 -0.00010
I3 0.00030 -0.00027 0.00006
I4 -0.00091 -0.00086 0.00081
I5 0.00109 -0.00157 0.00074
I6 0.00112 -0.00060 0.00091
I7 -0.00002 -0.00065 0.00058
I8 -0.00062 0.00007 0.00091
I9 -0.00033 -0.00010 0.00060
I10 0.00024 -0.00072 -0.00022
I11 0.00147 -0.00204 0.00009
I12 -0.00036 0.00015 0.00015
I13 -0.00230 -0.00573 0.00092
I14 -0.00037 -0.00051 -0.00060
I15 0.00047 0.00012 -0.00035
I16 0.00016 -0.00068 -0.00065

Li1 moved by 0.00000 0.00000 0.01500; energy -164347.263897
Li1 -0.00092 -0.00024 -0.01299
Li2 0.00102 -0.00118 -0.00018
Li3 0.00155 0.00115 -0.00017
Li4 -0.00026 0.00026 0.00045
Ga1 0.00434 -0.00487 0.00021
Ga2 0.00498 0.00491 0.00019
Ga3 0.00065 -0.00030 -0.00034
Ga4 -0.00012 0.00029 -0.00074
Pd1 0.00036 -0.00092 0.00014
Pd2 0.00021 0.00086 -0.00008
Pd3 -0.00097 -0.00041 0.00013
Pd4 -0.00112 0.00048 -0.00007
I1 -0.00024 -0.00005 0.00064
I2 0.00006 0.00037 -0.00006
I3 -0.00025 0.00016 -0.00011
I4 -0.00272 -0.00198 0.00499
I5 -0.00077 0.00149 0.00203
I6 0.00044 -0.00026 0.00107
I7 -0.00068 -0.00121 0.00023
I8 -0.00066 -0.00042 0.00097
I9 -0.00062 -0.00083 0.00012
I10 -0.00238 0.00261 0.00467
I11 0.00038 -0.00025 0.00088
I12 -0.00060 0.00000 0.00017
I13 -0.00080 -0.00034 0.00043
I14 -0.00075 0.00026 -0.00055
I15 0.00055 0.00041 -0.00065
I16 -0.00068 0.00001 -0.00138

Ga1 moved by 0.01061 0.01061 0.00000; energy -164347.263016
Li1 0.00041 -0.00024 -0.00017
Li2 -0.00040 -0.00018 -0.00046
Li3 -0.00612 0.00722 -0.00009
Li4 0.00072 -0.00015 -0.00678
Ga1 -0.11287 -0.07219 0.00466
Ga2 0.00092 0.00047 -0.00001
Ga3 -0.00083 -0.00607 0.00243
Ga4 -0.00064 0.00462 -0.00805
Pd1 -0.00058 0.00021 -0.00094
Pd2 -0.00102 0.00025 0.00040
Pd3 0.02691 0.00362 0.01798
Pd4 0.02972 0.00208 -0.02023
I1 0.00156 -0.00190 0.00073
I2 -0.00085 0.00028 0.00034
I3 0.04883 0.05192 0.00160
I4 -0.00015 0.00032 -0.00010
I5 0.00297 0.00192 -0.00187
I6 0.00088 0.00012 0.00038
I7 -0.00006 -0.00126 0.00223
I8 0.00153 -0.00193 0.00091
I9 -0.00016 -0.00015 0.00048
I10 0.00058 0.00638 0.00070
I11 -0.00023 -0.00079 0.00164
I12 0.00205 0.00048 0.00132
I13 -0.00057 -0.00018 0.00000
I14 0.00450 0.00402 0.00110
I15 0.00086 0.00050 -0.00043
I16 0.00202 0.00061 0.00223

Ga1 moved by -0.01061 -0.01061 0.00000; energy -164347.263045
Li1 -0.00032 -0.00025 0.00015
Li2 -0.00016 0.00020 0.00046
Li3 0.00664 -0.00728 0.00009
Li4 -0.00078 0.00065 0.00673
Ga1 0.11108 0.06724 -0.00524
Ga2 -0.00033 -0.00047 0.00001
Ga3 0.00083 0.00547 -0.00244
Ga4 0.00063 -0.00400 0.00813
Pd1 0.00193 -0.00154 0.00096
Pd2 0.00236 0.00108 -0.00040
Pd3 -0.02873 -0.00454 -0.01862
Pd4 -0.03233 -0.00064 0.02159
I1 -0.00221 0.00153 -0.00099
I2 0.00150 0.00008 -0.00057
I3 -0.04514 -0.04852 -0.00185
I4 -0.00023 0.00036 -0.00013
I5 -0.00297 -0.00072 0.00340
I6 0.00031 -0.00012 0.00124
I7 0.00003 0.00007 -0.00061
I8 -0.00269 0.00190 0.00071
I9 -0.00020 -0.00050 -0.00024
I10 -0.00049 -0.00533 -0.00046
I11 0.00092 0.00042 -0.00143
I12 -0.00271 -0.00010 -0.00106
I13 0.00052 0.00142 -0.00162
I14 -0.00578 -0.00415 -0.00280
I15 0.00034 -0.00050 -0.00119
I16 -0.00203 -0.00178 -0.00382

Ga1 moved by 0.00000 0.00000 0.01500; energy -164347.263591
Li1 0.00257 -0.00318 0.00019
Li2 -0.00028 0.00023 -0.00034
Li3 0.00028 -0.00041 -0.00074
Li4 -0.00252 -0.00264 0.00021
Ga1 0.00155 0.00700 -0.05375
Ga2 0.00029 0.00001 0.00548
Ga3 0.00397 -0.00773 0.00443
Ga4 -0.00403 -0.00715 0.00440
Pd1 0.00131 -0.00228 -0.00163
Pd2 -0.00004 -0.00098 -0.00161
Pd3 0.02660 -0.00016 0.01727
Pd4 -0.02966 0.00086 0.01784
I1 -0.00001 0.00135 -0.00023
I2 -0.00006 0.00065 0.00006
I3 -0.00010 -0.00007 0.00306
I4 0.00032 0.00082 -0.00163
I5 0.00481 0.00503 0.00433
I6 0.00069 -0.00025 -0.00088
I7 -0.00032 -0.00017 0.00038
I8 -0.00109 0.00068 0.00197
I9 -0.00069 0.00016 -0.00139
I10 0.00016 0.00092 0.00332
I11 0.00073 0.00028 0.00030
I12 -0.00064 0.00171 -0.00001
I13 0.00027 0.00106 -0.00121
I14 -0.00004 0.00079 0.00037
I15 0.00054 -0.00026 -0.00251
I16 -0.00462 0.00371 0.00232

Pd1 moved by 0.01500 0.00000 0.00000; energy -164347.263301
Li1 0.00001 -0.00008 -0.00030
Li2 -0.00050 -0.00016 0.00018
Li3 0.00001 -0.00001 -0.00025
Li4 0.00057 0.00051 0.00046
Ga1 -0.00234 0.00032 0.00067
Ga2 0.04076 0.00204 0.02712
Ga3 0.00391 -0.00226 -0.00039
Ga4 0.00033 0.00119 -0.00161
Pd1 -0.09237 -0.01127 0.00033
Pd2 -0.00334 0.00067 0.00106
Pd3 0.00012 -0.00069 0.00800
Pd4 -0.00042 -0.00009 0.00026
I1 -0.00012 -0.00036 0.00024
I2 0.00210 -0.00294 -0.00135
I3 0.00055 -0.00023 -0.00003
I4 0.00012 0.00013 0.00083
I5 0.00014 0.00051 0.00087
I6 0.00369 -0.00351 0.00102
I7 0.02813 0.01030 -0.03012
I8 -0.00030 -0.00030 0.00016
I9 0.00307 -0.00256 0.00225
I10 -0.00005 0.00032 -0.00013
I11 0.00021 -0.00041 0.00052
I12 0.00104 0.00122 0.00110
I13 0.00006 0.00056 -0.00077
I14 -0.00062 -0.00118 -0.00026
I15 0.00255 0.01305 -0.01136
I16 0.01267 -0.00480 0.00148

Pd1 moved by -0.01500 0.00000 0.00000; energy -164347.263263
Li1 0.00008 -0.00043 0.00031
Li2 -0.00008 0.00019 -0.00020
Li3 0.00053 -0.00006 0.00025
Li4 -0.00064 -0.00002 -0.00044
Ga1 0.00182 -0.00030 -0.00068
Ga2 -0.04248 -0.00249 -0.02916
Ga3 -0.00380 0.00159 0.00033
Ga4 -0.00032 -0.00064 0.00165
Pd1 0.09745 0.01125 -0.00076
Pd2 0.00467 0.00071 -0.00087
Pd3 -0.00169 -0.00073 -0.00811
Pd4 -0.00093 0.00143 -0.00028
I1 -0.00054 0.00001 -0.00048
I2 -0.00141 0.00328 0.00112
I3 -0.00018 -0.00044 -0.00019
I4 -0.00061 0.00047 -0.00110
I5 -0.00017 0.00069 0.00075
I6 -0.00242 0.00342 0.00053
I7 -0.03001 -0.01205 0.03362
I8 -0.00093 0.00032 0.00148
I9 -0.00354 0.00201 -0.00208
I10 0.00039 0.00033 0.00037
I11 0.00048 0.00005 -0.00029
I12 -0.00167 -0.00078 -0.00085
I13 -0.00004 0.00066 -0.00087
I14 -0.00057 0.00123 -0.00137
I15 -0.00161 -0.01307 0.00988
I16 -0.01180 0.00335 -0.00256

Pd1 moved by 0.00000 0.00000 0.01500; energy -164347.263192
Li1 0.00009 -0.00065 0.00013
Li2 0.00014 -0.00011 -0.00009
Li3 -0.00014 0.00001 0.00014
Li4 -0.00016 0.00064 -0.00006
Ga1 -0.00123 -0.00039 -0.00162
Ga2 0.02733 0.00170 0.01718
Ga3 0.00199 0.02812 0.01793
Ga4 -0.00039 -0.00067 -0.00162
Pd1 0.00210 -0.00100 -0.10690
Pd2 -0.00027 0.00859 0.01217
Pd3 0.00753 -0.00166 0.01289
Pd4 -0.00094 0.00039 -0.00003
I1 -0.00030 0.00047 0.00005
I2 0.00008 0.00125 0.00038
I3 0.00057 -0.00024 0.00025
I4 -0.00131 -0.00103 -0.00028
I5 -0.00187 0.00009 0.00091
I6 -0.00162 0.00932 0.00577
I7 -0.03266 -0.00979 0.01997
I8 -0.00023 0.00075 0.00093
I9 0.00093 -0.00060 0.00063
I10 0.00082 0.00033 0.00030
I11 0.00043 0.00020 0.00047
I12 -0.00171 -0.00091 -0.00005
I13 0.00068 0.00099 -0.00079
I14 -0.00112 -0.00185 -0.00071
I15 -0.00842 -0.03112 0.01775
I16 0.00966 -0.00284 0.00429

I1 moved by 0.01500 0.00000 0.00000; energy -164347.263471
Li1 0.00084 0.00215 0.00006
Li2 -0.00050 -0.00010 0.00049
Li3 0.00187 -0.00013 0.00230
Li4 -0.00005 0.00021 0.00026
Ga1 0.00273 -0.00035 0.00030
Ga2 -0.00095 -0.00043 0.00039
Ga3 0.00011 -0.00016 -0.00049
Ga4 0.03862 -0.02998 0.00044
Pd1 0.00088 -0.00067 0.00002
Pd2 0.00202 0.00084 0.00137
Pd3 -0.00080 -0.00077 0.00010
Pd4 0.00110 -0.00163 0.00026
I1 -0.06902 0.03014 0.00358
I2 0.00050 0.00023 0.00007
I3 0.00054 -0.00165 -0.00180
I4 0.00146 0.00165 0.00063
I5 -0.00036 0.00149 0.00049
I6 0.00221 -0.00238 -0.00292
I7 0.00067 -0.00062 0.00112
I8 0.00003 0.00014 0.00270
I9 0.00004 -0.00047 -0.00010
I10 0.00154 0.00424 -0.00519
I11 0.01602 -0.00160 -0.00019
I12 -0.00063 0.00013 0.00002
I13 0.00006 0.00032 -0.00087
I14 -0.00002 -0.00147 0.00076
I15 0.00147 0.00144 -0.00277
I16 -0.00040 -0.00057 -0.00105

I1 moved by -0.01500 0.00000 0.00000; energy -164347.263470
Li1 -0.00053 -0.00245 -0.00007
Li2 -0.00008 0.00012 -0.00051
Li3 -0.00132 0.00007 -0.00231
Li4 -0.00002 0.00030 -0.00026
Ga1 -0.00330 0.00035 -0.00031
Ga2 0.00152 0.00042 -0.00039
Ga3 -0.00011 -0.00044 0.00048
Ga4 -0.04065 0.03274 -0.00042
Pd1 0.00046 -0.00066 -0.00001
Pd2 -0.00069 0.00050 -0.00137
Pd3 -0.00053 -0.00056 -0.00010
Pd4 -0.00242 0.00294 -0.00025
I1 0.07052 -0.03291 -0.00377
I2 0.00015 0.00012 -0.00030
I3 -0.00017 0.00095 0.00154
I4 -0.00181 -0.00094 -0.00084
I5 0.00034 -0.00029 0.00113
I6 -0.00101 0.00239 0.00457
I7 -0.00066 -0.00058 0.00051
I8 -0.00124 -0.00017 -0.00110
I9 -0.00038 -0.00020 0.00033
I10 -0.00121 -0.00355 0.00537
I11 -0.01570 0.00126 0.00043
I12 -0.00005 0.00025 0.00021
I13 -0.00004 0.00089 -0.00075
I14 -0.00120 0.00150 -0.00244
I15 -0.00027 -0.00145 0.00117
I16 0.00038 -0.00063 -0.00057

I1 moved by 0.00000 0.01500 0.00000; energy -164347.263532
Li1 0.00419 0.00653 0.00009
Li2 -0.00009 0.00004 0.00045
Li3 -0.00029 0.00043 -0.00254
Li4 -0.00002 0.00033 -0.00019
Ga1 -0.00172 -0.00099 0.00152
Ga2 0.00080 -0.00034 -0.00046
Ga3 -0.00001 -0.00026 0.00051
Ga4 -0.03370 0.03434 0.00016
Pd1 0.00048 -0.00089 0.00064
Pd2 -0.00035 0.00105 -0.00111
Pd3 -0.00043 -0.00030 -0.00039
Pd4 -0.00379 0.00401 -0.00111
I1 0.03191 -0.06156 0.00289
I2 0.00038 -0.00010 -0.00025
I3 -0.00032 0.00127 0.00135
I4 0.00032 0.00069 0.00059
I5 -0.00138 0.00818 0.00063
I6 -0.00165 0.00162 0.00419
I7 0.00018 -0.00032 0.00057
I8 0.00038 0.00257 0.00196
I9 -0.00038 -0.00013 0.00027
I10 0.00312 0.00169 -0.00405
I11 0.00181 -0.00079 0.00003
I12 -0.00028 0.00014 0.00023
I13 0.00030 0.00070 -0.00082
I14 -0.00105 0.00054 -0.00121
I15 0.00151 0.00208 -0.00325
I16 0.00005 -0.00054 -0.00070

I1 moved by 0.00000 -0.01500 0.00000; energy -164347.263544
Li1 -0.00384 -0.00680 -0.00009
Li2 -0.00047 -0.00002 -0.00044
Li3 0.00082 -0.00051 0.00255
Li4 -0.00005 0.00019 0.00019
Ga1 0.00111 0.00103 -0.00153
Ga2 -0.00019 0.00037 0.00047
Ga3 0.00001 -0.00034 -0.00052
Ga4 0.03197 -0.03282 -0.00011
Pd1 0.00085 -0.00044 -0.00064
Pd2 0.00165 0.00033 0.00112
Pd3 -0.00089 -0.00103 0.00039
Pd4 0.00242 -0.00261 0.00107
I1 -0.03112 0.06000 -0.00317
I2 0.00027 0.00045 0.00003
I3 0.00071 -0.00199 -0.00162
I4 -0.00070 -0.00002 -0.00082
I5 0.00141 -0.00691 0.00101
I6 0.00281 -0.00163 -0.00252
I7 -0.00019 -0.00089 0.00105
I8 -0.00161 -0.00259 -0.00038
I9 0.00004 -0.00054 -0.00004
I10 -0.00273 -0.00107 0.00426
I11 -0.00106 0.00043 0.00019
I12 -0.00040 0.00024 0.00000
I13 -0.00027 0.00050 -0.00080
I14 -0.00016 -0.00055 -0.00042
I15 -0.00033 -0.00211 0.00168
I16 -0.00007 -0.00066 -0.00092

I1 moved by 0.00000 0.00000 0.01500; energy -164347.263745
Li1 -0.00049 -0.00082 0.00076
Li2 -0.00006 0.00048 0.00000
Li3 0.00116 -0.00046 0.00456
Li4 0.00000 0.00025 0.00005
Ga1 -0.00053 0.00144 -0.00012
Ga2 0.00107 -0.00141 0.00019
Ga3 -0.00027 -0.00055 -0.00151
Ga4 0.00174 -0.00062 0.00319
Pd1 0.00102 -0.00092 0.00017
Pd2 -0.00031 0.00163 -0.00016
Pd3 -0.00026 -0.00075 0.00036
Pd4 0.00057 -0.00150 0.00051
I1 0.00329 0.00294 -0.03300
I2 0.00014 0.00032 0.00016
I3 -0.00051 0.00039 0.00071
I4 0.00131 0.00203 0.00072
I5 -0.00007 0.00101 0.00050
I6 -0.00436 0.00587 0.00879
I7 -0.00026 -0.00057 0.00219
I8 0.00031 0.00150 0.00276
I9 -0.00033 -0.00011 0.00014
I10 -0.00392 -0.00489 0.00616
I11 0.00005 -0.00011 -0.00060
I12 -0.00024 0.00030 0.00052
I13 0.00000 0.00073 -0.00090
I14 0.00163 -0.00264 0.00234
I15 -0.00082 -0.00292 0.00216
I16 0.00011 -0.00063 -0.00066

I1 moved by 0.00000 0.00000 -0.01500; energy -164347.263746
Li1 0.00056 0.00029 -0.00076
Li2 -0.00050 -0.00046 0.00000
Li3 -0.00068 0.00036 -0.00510
Li4 -0.00007 0.00027 -0.00005
Ga1 -0.00007 -0.00145 0.00011
Ga2 -0.00046 0.00140 -0.00017
Ga3 0.00026 -0.00006 0.00150
Ga4 -0.00152 0.00100 -0.00319
Pd1 0.00031 -0.00042 -0.00018
Pd2 0.00164 -0.00030 0.00016
Pd3 -0.00107 -0.00059 -0.00036
Pd4 -0.00189 0.00282 -0.00050
I1 -0.00406 -0.00312 0.03326
I2 0.00051 0.00004 -0.00039
I3 0.00090 -0.00108 -0.00095
I4 -0.00165 -0.00131 -0.00094
I5 0.00007 0.00016 0.00112
I6 0.00543 -0.00573 -0.00700
I7 0.00025 -0.00063 -0.00056
I8 -0.00154 -0.00155 -0.00117
I9 -0.00003 -0.00054 0.00009
I10 0.00439 0.00566 -0.00606
I11 0.00067 -0.00027 0.00083
I12 -0.00044 0.00008 -0.00029
I13 0.00001 0.00048 -0.00072
I14 -0.00289 0.00269 -0.00403
I15 0.00198 0.00283 -0.00371
I16 -0.00013 -0.00058 -0.00096

I5 moved by 0.01500 0.00000 0.00000; energy -164347.263394
Li1 0.00110 -0.00287 -0.00079
Li2 -0.00043 -0.00002 -0.00041
Li3 0.00104 -0.00009 0.00025
Li4 -0.00013 0.00040 0.00068
Ga1 0.00325 0.00067 0.00470
Ga2 -0.00016 0.00036 0.00034
Ga3 0.00044 -0.00003 0.00025
Ga4 0.00153 0.00448 0.00074
Pd1 0.00082 -0.00186 -0.00185
Pd2 0.01247 0.00400 -0.00917
Pd3 -0.00062 -0.00036 0.00070
Pd4 0.02759 0.01342 0.03092
I1 -0.00067 -0.00156 -0.00019
I2 0.00099 0.00036 0.00014
I3 0.00181 0.00206 -0.00594
I4 0.00239 0.00016 0.00143
I5 -0.07961 -0.01541 -0.02271
I6 0.00215 0.00300 -0.00086
I7 -0.00038 -0.00081 0.00103
I8 0.00072 -0.00300 0.00440
I9 0.00194 0.00114 0.00303
I10 0.00073 -0.00118 -0.00256
I11 0.00040 -0.00047 0.00011
I12 -0.00073 0.00013 -0.00001
I13 0.01860 -0.00076 -0.00008
I14 0.00266 0.00314 0.00339
I15 0.00302 -0.00453 -0.00628
I16 -0.00094 -0.00038 -0.00125

I5 moved by -0.01500 0.00000 0.00000; energy -164347.263383
Li1 -0.00090 0.00220 0.00078
Li2 -0.00015 0.00004 0.00042
Li3 -0.00052 0.00003 -0.00026
Li4 0.00006 0.00012 -0.00068
Ga1 -0.00381 -0.00066 -0.00472
Ga2 0.00067 -0.00035 -0.00025
Ga3 -0.00044 -0.00057 -0.00025
Ga4 -0.00154 -0.00401 -0.00073
Pd1 0.00051 0.00055 0.00187
Pd2 -0.01200 -0.00294 0.00983
Pd3 -0.00072 -0.00098 -0.00072
Pd4 -0.03055 -0.01272 -0.03287
I1 0.00003 0.00124 -0.00004
I2 -0.00033 -0.00001 -0.00037
I3 -0.00144 -0.00271 0.00566
I4 -0.00277 0.00048 -0.00163
I5 0.08190 0.01774 0.02556
I6 -0.00096 -0.00306 0.00253
I7 0.00038 -0.00039 0.00059
I8 -0.00197 0.00306 -0.00283
I9 -0.00225 -0.00174 -0.00273
I10 -0.00036 0.00180 0.00277
I11 0.00030 0.00011 0.00012
I12 0.00005 0.00025 0.00024
I13 -0.01848 0.00198 -0.00159
I14 -0.00388 -0.00321 -0.00509
I15 -0.00181 0.00458 0.00474
I16 0.00094 -0.00082 -0.00036

I5 moved by 0.00000 0.01500 0.00000; energy -164347.263725
Li1 -0.00297 0.00578 0.00089
Li2 -0.00020 0.00011 0.00005
Li3 0.00047 -0.00056 -0.00016
Li4 -0.00005 0.00035 0.00061
Ga1 -0.00022 0.00181 0.00438
Ga2 0.00040 -0.00102 -0.00044
Ga3 -0.00002 0.00009 0.00007
Ga4 0.00213 0.00539 0.00052
Pd1 0.00057 -0.00070 -0.00052
Pd2 0.00470 0.00373 -0.00222
Pd3 -0.00061 -0.00035 -0.00038
Pd4 0.01051 0.00289 0.00910
I1 0.00052 0.00734 0.00030
I2 0.00030 0.00046 -0.00014
I3 0.00243 0.00127 -0.00504
I4 -0.00118 0.00098 -0.00104
I5 -0.01665 -0.03649 -0.01417
I6 0.00187 0.00133 -0.00076
I7 -0.00021 -0.00059 0.00058
I8 -0.00189 0.00155 -0.00120
I9 0.00076 0.00055 0.00152
I10 -0.00025 0.00091 0.00236
I11 0.00062 -0.00009 -0.00001
I12 -0.00037 0.00025 0.00009
I13 0.00139 -0.00014 -0.00036
I14 0.00079 0.00326 0.00247
I15 -0.00263 0.00241 0.00430
I16 -0.00023 -0.00053 -0.00083

I5 moved by 0.00000 -0.01500 0.00000; energy -164347.263706
Li1 0.00333 -0.00657 -0.00094
Li2 -0.00036 -0.00009 -0.00005
Li3 0.00005 0.00050 0.00016
Li4 -0.00002 0.00016 -0.00061
Ga1 -0.00039 -0.00175 -0.00437
Ga2 0.00021 0.00105 0.00044
Ga3 0.00002 -0.00068 -0.00008
Ga4 -0.00216 -0.00486 -0.00051
Pd1 0.00075 -0.00064 0.00051
Pd2 -0.00344 -0.00239 0.00224
Pd3 -0.00072 -0.00098 0.00038
Pd4 -0.01183 -0.00126 -0.00910
I1 -0.00125 -0.00775 -0.00055
I2 0.00035 -0.00010 -0.00008
I3 -0.00203 -0.00195 0.00475
I4 0.00081 -0.00029 0.00080
I5 0.01648 0.03780 0.01576
I6 -0.00070 -0.00135 0.00240
I7 0.00021 -0.00062 0.00103
I8 0.00068 -0.00156 0.00282
I9 -0.00109 -0.00120 -0.00127
I10 0.00063 -0.00027 -0.00216
I11 0.00005 -0.00029 0.00024
I12 -0.00031 0.00013 0.00014
I13 -0.00135 0.00133 -0.00125
I14 -0.00197 -0.00328 -0.00408
I15 0.00379 -0.00241 -0.00585
I16 0.00021 -0.00068 -0.00078

I5 moved by 0.00000 0.00000 0.01500; energy -164347.263552
Li1 -0.00116 0.00105 0.00124
Li2 -0.00002 0.00041 0.00016
Li3 0.00019 -0.00026 0.00026
Li4 -0.00008 -0.00002 -0.00057
Ga1 -0.00423 0.00027 0.00314
Ga2 -0.00015 -0.00158 -0.00040
Ga3 0.00003 -0.00086 -0.00170
Ga4 0.00146 0.00162 0.00119
Pd1 0.00072 -0.00011 0.00010
Pd2 -0.00148 0.00088 0.00503
Pd3 -0.00061 -0.00001 0.00006
Pd4 0.03031 0.01107 0.01854
I1 -0.00064 -0.00036 -0.00042
I2 0.00002 0.00041 0.00127
I3 -0.00310 -0.00400 0.00765
I4 0.00101 -0.00158 0.00187
I5 -0.02324 -0.01420 -0.05957
I6 -0.00143 -0.00364 0.00400
I7 -0.00022 -0.00037 0.00080
I8 0.00097 -0.00169 0.00397
I9 0.00233 0.00168 0.00309
I10 -0.00021 0.00189 0.00325
I11 0.00029 -0.00017 0.00002
I12 -0.00010 0.00030 0.00027
I13 0.00073 0.00016 -0.00311
I14 0.00268 0.00420 0.00374
I15 -0.00453 0.00556 0.00586
I16 0.00044 -0.00063 0.00028

I5 moved by 0.00000 0.00000 -0.01500; energy -164347.263522
Li1 0.00123 -0.00153 -0.00123
Li2 -0.00054 -0.00038 -0.00016
Li3 0.00034 0.00019 -0.00027
Li4 0.00002 0.00054 0.00058
Ga1 0.00378 -0.00029 -0.00351
Ga2 0.00071 0.00158 0.00043
Ga3 -0.00004 0.00028 0.00169
Ga4 -0.00144 -0.00099 -0.00116
Pd1 0.00060 -0.00122 -0.00010
Pd2 0.00254 0.00039 -0.00504
Pd3 -0.00071 -0.00133 -0.00008
Pd4 -0.03341 -0.01018 -0.01918
I1 0.00000 0.00001 0.00020
I2 0.00063 -0.00006 -0.00149
I3 0.00362 0.00349 -0.00814
I4 -0.00134 0.00222 -0.00206
I5 0.02504 0.01574 0.06227
I6 0.00259 0.00359 -0.00233
I7 0.00022 -0.00083 0.00082
I8 -0.00219 0.00170 -0.00236
I9 -0.00260 -0.00226 -0.00278
I10 0.00059 -0.00131 -0.00312
I11 0.00041 -0.00019 0.00020
I12 -0.00058 0.00007 -0.00004
I13 -0.00078 0.00106 0.00152
I14 -0.00388 -0.00427 -0.00540
I15 0.00562 -0.00545 -0.00739
I16 -0.00045 -0.00058 -0.00192
```

The force constants are Φ(iα, jβ) = −ΔF(jβ)/Δu(iα), with the forces at rest taken off. In the first cell the force on Li1 changes by -0.01798 eV/Å along its shift, so its spring that way is 0.01798/0.015 = 1.198 eV/Å² from this one sense. The two senses are averaged, and symmetry supplies the other atoms.

An exact Φ is symmetric, and each row sums to zero over the atoms, since moving the whole crystal costs nothing. The raw one is asymmetric by 0.00027 eV/Å² in root mean square and 0.0028 at most, and its sums miss zero by up to 0.0011. Both faults were taken out. That repair, weighted by the masses and applied to a mode's eigenvector, measures the mode's noise, which is taken as no less than the root-mean-square asymmetry divided by the mode's mean mass, weighted by the squared displacements. For the lowest mode its size is 4.97e-05 eV/Å²/amu, which is worth 521.47 × √4.97e-05 = 3.7 cm⁻¹. A mode whose frequency is under its own noise can't be told from zero.

Each site's own block of Φ gives the springs that hold it when all other atoms stand still, and the frequencies at which it would rattle alone:

| Site | Atoms | Principal springs (eV/Å²) | Lone frequencies (cm⁻¹) |
| --- | --- | --- | --- |
| Li1 | 4 | 0.85 1.11 1.31 | 182 209 226 |
| Ga1 | 4 | 3.51 6.64 10.56 | 117 161 203 |
| Pd1 | 4 | 5.58 7.05 7.16 | 119 134 135 |
| I1 | 8 | 1.91 2.53 6.48 | 64 74 118 |
| I5 | 8 | 1.95 3.02 6.95 | 65 80 122 |

### The modes

Dividing Φ by the square roots of the two masses gives the dynamical matrix, whose eigenvalues are the squared frequencies. Three are the crystal's rigid translations, which leaves 81 optical modes. The matrix was first split by the point group's representations, so that each mode has a label however close two frequencies lie. By symmetry the optical modes are 9A1 + 10B1 + 11B2, allowed in Raman spectra alone; 11A2, allowed in infrared spectra alone; 20E, allowed in both Raman and infrared spectra.

For the highest mode the eigenvalue is 0.2364 eV/Å²/amu, and 521.47 × √0.2364 = 253.6 cm⁻¹. These are transverse frequencies, without the field of a long polar wave. The number of atoms that take part is the inverse of the sum of the squares of their shares of the kinetic energy.

| Mode | cm⁻¹ | THz | Symmetry | Allowed in | Atoms taking part | Kinetic energy and motion |
| --- | --- | --- | --- | --- | --- | --- |
| 1 | 28.4 | 0.85 | A2 | infrared | 14.6 | Ga 37%, Pd 34%, I 29% |
| 2 | 29.9 | 0.90 | B2 | Raman | 17.7 | I 56%, Ga 27%, Pd 17% |
| 3 | 35.8 | 1.07 | E | Raman and infrared | 23.2 | I 62%, Ga 20%, Pd 18% |
| 4 | 38.7 | 1.16 | A2 | infrared | 14.8 | I 81% |
| 5 | 39.9 | 1.20 | B1 | Raman | 17.8 | I 91% |
| 6 | 41.0 | 1.23 | A1 | Raman | 13.5 | I 91% |
| 7 | 45.2 | 1.35 | E | Raman and infrared | 18.9 | I 85% |
| 8 | 48.3 | 1.45 | A2 | infrared | 21.8 | I 74%, Pd 16% |
| 9 | 49.6 | 1.49 | B2 | Raman | 17.8 | I 88% |
| 10 | 52.8 | 1.58 | E | Raman and infrared | 19.5 | I 88% |
| 11 | 55.0 | 1.65 | B1 | Raman | 20.1 | I 76%, Pd 23% |
| 12 | 55.8 | 1.67 | E | Raman and infrared | 14.7 | I 87% |
| 13 | 57.4 | 1.72 | B1 | Raman | 19.1 | I 84% |
| 14 | 58.1 | 1.74 | A1 | Raman | 9.7 | I 93% |
| 15 | 58.1 | 1.74 | A2 | infrared | 13.7 | I 96% |
| 16 | 59.9 | 1.80 | E | Raman and infrared | 15.6 | I 90% |
| 17 | 63.2 | 1.89 | B2 | Raman | 24.2 | I 69%, Pd 17% |
| 18 | 65.8 | 1.97 | E | Raman and infrared | 21.6 | I 72%, Pd 20% |
| 19 | 67.1 | 2.01 | A2 | infrared | 17.0 | I 76%, Ga 18% |
| 20 | 68.6 | 2.06 | E | Raman and infrared | 21.1 | I 69%, Ga 19% |
| 21 | 69.0 | 2.07 | B2 | Raman | 17.4 | I 89% |
| 22 | 70.8 | 2.12 | B1 | Raman | 17.8 | I 86% |
| 23 | 73.9 | 2.21 | A1 | Raman | 20.2 | I 54%, Pd 33% |
| 24 | 76.5 | 2.29 | A2 | infrared | 16.2 | I 97% |
| 25 | 77.5 | 2.32 | E | Raman and infrared | 20.9 | I 84% |
| 26 | 81.3 | 2.44 | E | Raman and infrared | 18.8 | I 92% |
| 27 | 83.1 | 2.49 | B1 | Raman | 17.2 | I 96% |
| 28 | 83.6 | 2.51 | A1 | Raman | 16.0 | I 96% |
| 29 | 84.9 | 2.54 | B2 | Raman | 16.8 | I 88% |
| 30 | 84.9 | 2.55 | E | Raman and infrared | 22.5 | I 78% |
| 31 | 85.1 | 2.55 | B1 | Raman | 21.0 | I 62%, Pd 25% |
| 32 | 89.4 | 2.68 | B2 | Raman | 18.9 | I 81% |
| 33 | 96.2 | 2.88 | A1 | Raman | 17.1 | I 96% |
| 34 | 102.0 | 3.06 | E | Raman and infrared | 23.1 | I 67%, Pd 17%, Ga 15%; stretches Pd–I |
| 35 | 114.5 | 3.43 | E | Raman and infrared | 20.6 | I 81%, Pd 16% |
| 36 | 117.5 | 3.52 | B2 | Raman | 13.5 | I 72%, Ga 27% |
| 37 | 129.7 | 3.89 | A1 | Raman | 18.4 | I 69%, Pd 31%; stretches Pd–I |
| 38 | 135.0 | 4.05 | B1 | Raman | 13.3 | I 52%, Pd 43% |
| 39 | 137.6 | 4.13 | E | Raman and infrared | 17.5 | I 79%, Pd 18%; stretches Pd–I |
| 40 | 138.3 | 4.15 | A1 | Raman | 12.2 | I 89%; stretches Pd–I |
| 41 | 142.2 | 4.26 | A2 | infrared | 9.4 | Pd 55%, Ga 35% |
| 42 | 156.3 | 4.69 | B2 | Raman | 17.9 | Pd 27%, Ga 27%, Li 25% |
| 43 | 159.6 | 4.78 | A2 | infrared | 14.2 | Li 40%, Ga 31%, I 23%; stretches Ga–I |
| 44 | 161.0 | 4.83 | E | Raman and infrared | 10.8 | Pd 47%, Ga 38% |
| 45 | 164.3 | 4.93 | B2 | Raman | 16.3 | Li 34%, Ga 30%, I 19% |
| 46 | 170.4 | 5.11 | E | Raman and infrared | 13.7 | Pd 47%, I 32%; stretches Pd–I |
| 47 | 170.5 | 5.11 | A2 | infrared | 10.4 | Pd 58%, I 31%; stretches Pd–I |
| 48 | 171.3 | 5.14 | B1 | Raman | 9.7 | Pd 57%, I 42%; stretches Pd–I |
| 49 | 174.2 | 5.22 | E | Raman and infrared | 17.8 | Ga 37%, I 26%, Li 21%; stretches Ga–I and Pd–I |
| 50 | 176.7 | 5.30 | B2 | Raman | 8.9 | Li 62%, Ga 23% |
| 51 | 180.7 | 5.42 | E | Raman and infrared | 7.4 | Li 72% |
| 52 | 187.9 | 5.63 | A2 | infrared | 6.2 | Li 79% |
| 53 | 212.3 | 6.37 | E | Raman and infrared | 11.4 | Li 43%, Ga 39% |
| 54 | 213.1 | 6.39 | A1 | Raman | 9.7 | Li 54%, Ga 34% |
| 55 | 213.9 | 6.41 | B1 | Raman | 11.8 | Li 45%, Ga 32%, Pd 17% |
| 56 | 219.2 | 6.57 | E | Raman and infrared | 6.8 | Li 74%, Ga 20% |
| 57 | 230.2 | 6.90 | A2 | infrared | 7.6 | Li 68%, Ga 24% |
| 58 | 235.5 | 7.06 | B2 | Raman | 6.9 | Li 73%, Ga 22% |
| 59 | 241.6 | 7.24 | B1 | Raman | 10.2 | Li 51%, Ga 35% |
| 60 | 248.9 | 7.46 | A1 | Raman | 10.1 | Ga 46%, Li 42% |
| 61 | 253.6 | 7.60 | E | Raman and infrared | 8.7 | Li 59%, Ga 33% |

The eigenvectors of the lowest and highest modes follow, weighted by mass and of unit length, with one partner of any degenerate set:

| Atom | 28 cm⁻¹ (A2) | 30 cm⁻¹ (B2) | 36 cm⁻¹ (E) | 249 cm⁻¹ (A1) | 254 cm⁻¹ (E) |
| --- | --- | --- | --- | --- | --- |
| Li1 | 0.027 0.000 -0.001 | -0.034 0.000 0.010 | -0.001 0.032 0.001 | 0.000 -0.325 0.000 | 0.093 -0.028 0.246 |
| Li2 | 0.000 -0.027 -0.001 | 0.000 -0.034 -0.010 | 0.001 -0.017 -0.028 | -0.325 0.000 0.000 | -0.474 0.006 -0.015 |
| Li3 | 0.000 0.027 -0.001 | 0.000 0.034 -0.010 | 0.001 -0.017 0.028 | 0.325 0.000 0.000 | -0.474 0.006 0.015 |
| Li4 | -0.027 0.000 -0.001 | 0.034 0.000 0.010 | -0.001 0.032 -0.001 | 0.000 0.325 0.000 | 0.093 -0.028 -0.246 |
| Ga1 | 0.000 -0.046 0.300 | 0.000 0.195 0.169 | 0.006 -0.153 -0.243 | 0.340 0.000 0.000 | -0.399 -0.003 -0.004 |
| Ga2 | 0.000 0.046 0.300 | 0.000 -0.195 0.169 | 0.006 -0.153 0.243 | -0.340 0.000 0.000 | -0.399 -0.003 0.004 |
| Ga3 | 0.046 0.000 0.300 | 0.195 0.000 -0.169 | -0.007 0.136 0.011 | 0.000 0.340 0.000 | -0.044 -0.024 0.071 |
| Ga4 | -0.046 0.000 0.300 | -0.195 0.000 -0.169 | -0.007 0.136 -0.011 | 0.000 -0.340 0.000 | -0.044 -0.024 -0.071 |
| Pd1 | 0.193 0.193 0.102 | 0.144 -0.144 0.000 | 0.053 0.012 0.212 | 0.071 -0.071 0.000 | 0.065 0.002 0.044 |
| Pd2 | -0.193 0.193 0.102 | -0.144 -0.144 0.000 | -0.053 0.007 0.193 | 0.071 0.071 0.000 | 0.065 0.005 -0.039 |
| Pd3 | 0.193 -0.193 0.102 | 0.144 0.144 0.000 | -0.053 0.007 -0.193 | -0.071 -0.071 0.000 | 0.065 0.005 0.039 |
| Pd4 | -0.193 -0.193 0.102 | -0.144 0.144 0.000 | 0.053 0.012 -0.212 | -0.071 0.071 0.000 | 0.065 0.002 -0.044 |
| I1 | 0.042 0.095 -0.039 | -0.228 0.035 -0.097 | -0.074 0.095 0.109 | -0.052 0.074 -0.004 | 0.013 -0.010 0.005 |
| I2 | -0.042 -0.095 -0.039 | 0.228 -0.035 -0.097 | -0.074 0.095 -0.109 | 0.052 -0.074 -0.004 | 0.013 -0.010 -0.005 |
| I3 | -0.095 0.042 -0.039 | 0.035 0.228 0.097 | -0.054 -0.149 0.086 | -0.074 -0.052 -0.004 | 0.093 0.047 0.017 |
| I4 | 0.095 -0.042 -0.039 | -0.035 -0.228 0.097 | -0.054 -0.149 -0.086 | 0.074 0.052 -0.004 | 0.093 0.047 -0.017 |
| I5 | -0.081 0.058 -0.119 | -0.087 0.001 0.013 | -0.193 0.025 0.084 | -0.012 0.027 0.019 | 0.003 0.005 -0.009 |
| I6 | 0.058 0.081 -0.119 | -0.001 -0.087 -0.013 | -0.035 0.041 0.218 | 0.027 0.012 0.019 | 0.039 0.002 0.008 |
| I7 | 0.081 -0.058 -0.119 | 0.087 -0.001 0.013 | -0.193 0.025 -0.084 | 0.012 -0.027 0.019 | 0.003 0.005 0.009 |
| I8 | -0.058 -0.081 -0.119 | 0.001 0.087 -0.013 | -0.035 0.041 -0.218 | -0.027 -0.012 0.019 | 0.039 0.002 -0.008 |
| I9 | -0.095 -0.042 -0.039 | 0.035 -0.228 0.097 | 0.062 -0.155 -0.096 | 0.074 -0.052 0.004 | 0.091 -0.045 0.016 |
| I10 | 0.095 0.042 -0.039 | -0.035 0.228 0.097 | 0.062 -0.155 0.096 | -0.074 0.052 0.004 | 0.091 -0.045 -0.016 |
| I11 | 0.042 -0.095 -0.039 | -0.228 -0.035 -0.097 | 0.060 0.090 -0.101 | 0.052 0.074 0.004 | 0.018 0.021 0.007 |
| I12 | -0.042 0.095 -0.039 | 0.228 0.035 -0.097 | 0.060 0.090 0.101 | -0.052 -0.074 0.004 | 0.018 0.021 -0.007 |
| I13 | -0.081 -0.058 -0.119 | -0.087 -0.001 0.013 | 0.196 0.022 -0.103 | 0.012 0.027 -0.019 | 0.003 0.000 -0.010 |
| I14 | 0.058 -0.081 -0.119 | -0.001 0.087 -0.013 | 0.037 0.023 -0.209 | -0.027 0.012 -0.019 | 0.039 -0.001 0.007 |
| I15 | -0.058 0.081 -0.119 | 0.001 -0.087 -0.013 | 0.037 0.023 0.209 | 0.027 -0.012 -0.019 | 0.039 -0.001 -0.007 |
| I16 | 0.081 0.058 -0.119 | 0.087 0.001 0.013 | 0.196 0.022 0.103 | -0.012 -0.027 -0.019 | 0.003 0.000 0.010 |

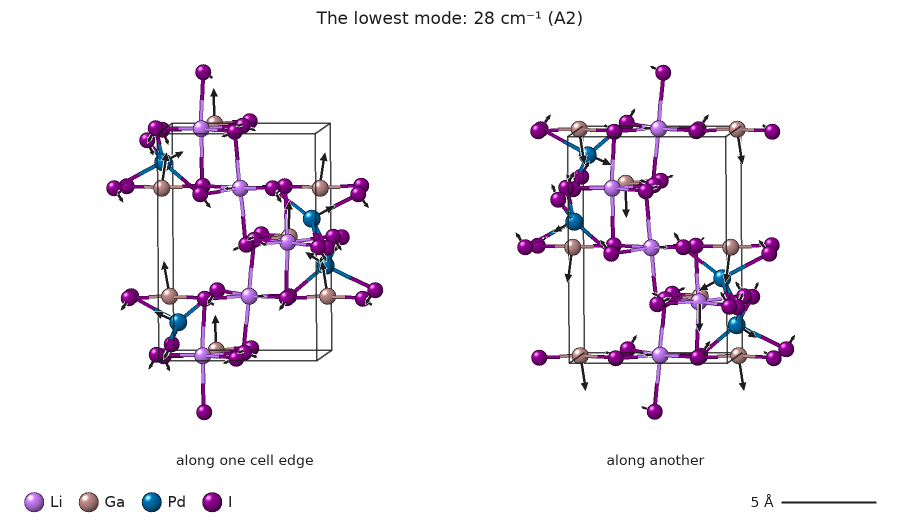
The lowest mode of polymorph S1 of LiGaPdI4, at 28 cm⁻¹ (A2). Its kinetic energy and motion: Ga 37%, Pd 34%, I 29%. The arrows give the atoms' displacements, much enlarged and seen along two edges of the cell. Those under 15% of the largest are left out.

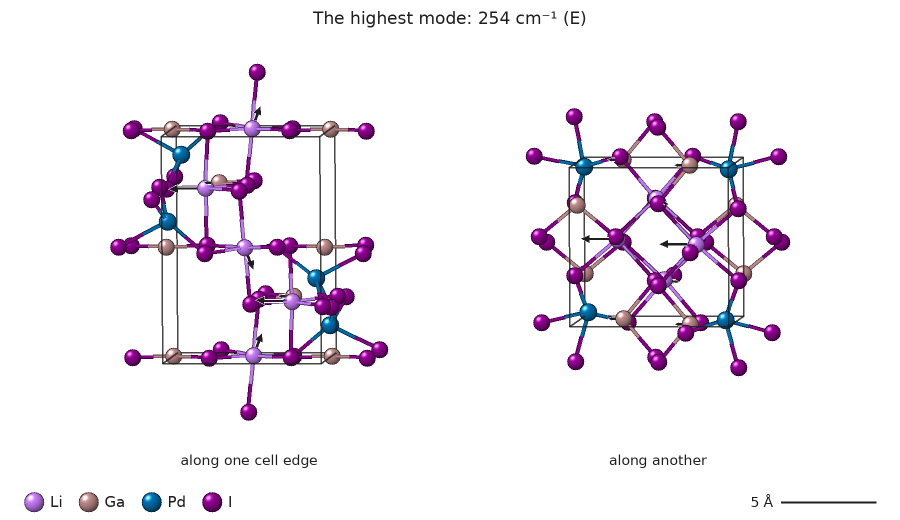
The highest mode of polymorph S1 of LiGaPdI4, at 254 cm⁻¹ (E). Its kinetic energy and motion: Li 59%, Ga 33%. One of its partners is drawn. The arrows give the atoms' displacements, much enlarged and seen along two edges of the cell. Those under 15% of the largest are left out.

### Convergence and error bars

To test the settings, a mode was frozen in, by 0.03 Å for the atom that moves most, in both senses. The table has its normal coordinate Q in Å √amu, and the returned forces projected on it, in eV/(Å √amu). The frequency is 521.47 times the root of (F₋ − F₊)/2Q.

| Mode | k-mesh | Cutoff (eV) | Q | F₊ | F₋ | cm⁻¹ |
| --- | --- | --- | --- | --- | --- | --- |
| 28 cm⁻¹ (A2) | 4×4×3 | 500 | 0.82662 | -0.002491 | 0.002491 | 28.62 |
| 28 cm⁻¹ (A2) | 5×5×4 | 500 | 0.82662 | -0.002494 | 0.002494 | 28.64 |
| 28 cm⁻¹ (A2) | 4×4×3 | 650 | 0.82662 | -0.002507 | 0.002506 | 28.71 |
| 254 cm⁻¹ (E) | 4×4×3 | 500 | 0.16676 | -0.039426 | 0.039423 | 253.55 |
| 254 cm⁻¹ (E) | 5×5×4 | 500 | 0.16676 | -0.039426 | 0.039423 | 253.55 |
| 254 cm⁻¹ (E) | 4×4×3 | 650 | 0.16676 | -0.039413 | 0.039414 | 253.52 |

So the mode at 28 cm⁻¹ (A2) moves by 0.02 for the finer mesh, 0.09 for the higher cutoff, 0.20 for freezing the mode in place of single atoms and 0.24 for the noise in the force constants, which add in quadrature to ±0.4 cm⁻¹.

So the mode at 254 cm⁻¹ (E) moves by 0.00 for the finer mesh, 0.04 for the higher cutoff, 0.00 for freezing the mode in place of single atoms and 0.05 for the noise in the force constants, which add in quadrature to ±0.1 cm⁻¹.

The error bars are numerical, and rounded up. They leave out the functional's own error, which is usually the larger, and all effects of temperature.

### Against the learned potential

The search for structures calculated the same modes in its learned interatomic potential, which is neither PET-MAD nor PET-OMat, and returned the frequencies in the last column.

| Place | DFT (cm⁻¹) | Potential (cm⁻¹) |
| --- | --- | --- |
| 1 | 28 | 30 |
| 2 | 30 | 34 |
| 3 | 36 | 39 |
| 4 | 36 | 39 |
| 5 | 39 | 40 |
| 6 | 40 | 41 |
| 7 | 41 | 41 |
| 8 | 45 | 47 |
| 9 | 45 | 47 |
| 10 | 48 | 51 |
| 11 | 50 | 51 |
| 12 | 53 | 54 |
| 13 | 53 | 54 |
| 14 | 55 | 57 |
| 15 | 56 | 57 |
| 16 | 56 | 57 |
| 17 | 57 | 59 |
| 18 | 58 | 59 |
| 19 | 58 | 59 |
| 20 | 60 | 61 |
| 21 | 60 | 61 |
| 22 | 63 | 63 |
| 23 | 66 | 67 |
| 24 | 66 | 67 |
| 25 | 67 | 68 |
| 26 | 69 | 69 |
| 27 | 69 | 70 |
| 28 | 69 | 70 |
| 29 | 71 | 75 |
| 30 | 74 | 75 |
| 31 | 76 | 79 |
| 32 | 78 | 79 |
| 33 | 78 | 79 |
| 34 | 81 | 82 |
| 35 | 81 | 82 |
| 36 | 83 | 84 |
| 37 | 84 | 85 |
| 38 | 85 | 86 |
| 39 | 85 | 88 |
| 40 | 85 | 88 |
| 41 | 85 | 88 |
| 42 | 89 | 92 |
| 43 | 96 | 98 |
| 44 | 102 | 106 |
| 45 | 102 | 106 |
| 46 | 115 | 119 |
| 47 | 115 | 119 |
| 48 | 118 | 120 |
| 49 | 130 | 135 |
| 50 | 135 | 142 |
| 51 | 138 | 142 |
| 52 | 138 | 142 |
| 53 | 138 | 143 |
| 54 | 142 | 146 |
| 55 | 156 | 162 |
| 56 | 160 | 166 |
| 57 | 161 | 168 |
| 58 | 161 | 168 |
| 59 | 164 | 171 |
| 60 | 170 | 177 |
| 61 | 170 | 178 |
| 62 | 171 | 178 |
| 63 | 171 | 178 |
| 64 | 174 | 181 |
| 65 | 174 | 181 |
| 66 | 177 | 183 |
| 67 | 181 | 188 |
| 68 | 181 | 188 |
| 69 | 188 | 196 |
| 70 | 212 | 220 |
| 71 | 212 | 220 |
| 72 | 213 | 221 |
| 73 | 214 | 222 |
| 74 | 219 | 227 |
| 75 | 219 | 227 |
| 76 | 230 | 238 |
| 77 | 235 | 245 |
| 78 | 242 | 250 |
| 79 | 249 | 258 |
| 80 | 254 | 263 |
| 81 | 254 | 263 |

Paired in order of frequency, the learned potential's 81 optical modes differ from DFT's by 5 cm⁻¹ in root mean square, and by 10 at most. Above 100 cm⁻¹ the potential is 3.8% higher at the median. Its lowest is 30 cm⁻¹ and its highest 263. Each method is on its own relaxed cell.

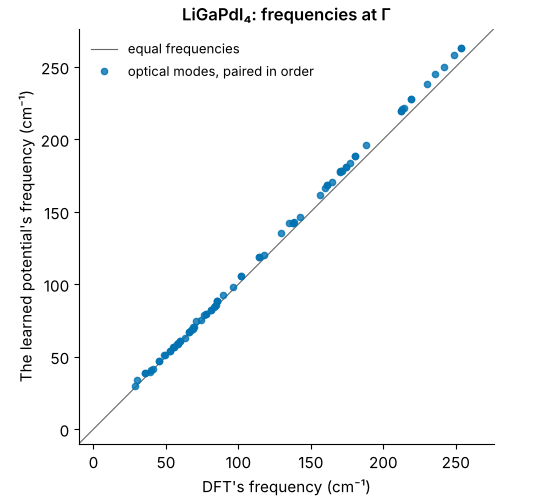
The optical frequencies at Γ of polymorph S1 of LiGaPdI4, in the learned potential against DFT, paired in order of frequency and not by symmetry. An imaginary frequency is drawn as negative.

```
Our DFT code, r²SCAN+rVV10, a relaxation of the cell and the atoms: 28 atoms (P4_322 at rest), 4×4×3 k-points, 500 eV, 9 s on one NVIDIA H100 GPU
Our DFT code, r²SCAN+rVV10, the forces and stress at rest: 28 atoms (P4_322 at rest), 4×4×3 k-points, 500 eV, 4 s on one NVIDIA H100 GPU
Our DFT code, r²SCAN+rVV10, the forces of a displaced cell: 28 atoms (P4_322 at rest), 4×4×3 k-points, 500 eV, 5 s (median of 21 runs) on one NVIDIA H100 GPU
Our DFT code, r²SCAN+rVV10, the forces of a frozen mode: 28 atoms (P4_322 at rest), 4×4×3 k-points, 500 eV, 5 s (median of 4 runs) on one NVIDIA H100 GPU
Our DFT code, r²SCAN+rVV10, the forces of a frozen mode: 28 atoms (P4_322 at rest), 5×5×4 k-points, 500 eV, 7 s (median of 4 runs) on one NVIDIA H100 GPU
Our DFT code, r²SCAN+rVV10, the forces of a frozen mode: 28 atoms (P4_322 at rest), 4×4×3 k-points, 650 eV, 6 s (median of 4 runs) on one NVIDIA H100 GPU
```

### Limits

Only Γ was calculated, so these modes say nothing of distortions that enlarge the cell. They are harmonic, at 0 K.

## The vibrations under pressure: polymorph S1 of LiGaPdI4

The modes are from r²SCAN+rVV10, in our DFT code.

Pressure shortens bonds and usually raises their frequencies, and a mode that falls instead may point to a coming distortion. The elastic constants and the atoms' shifts under strain, from strained cells, gave the cell and the atoms for a small pressure of each sign. Each of those cells then had its force constants calculated as the relaxed one had, by displacements of 0.015 Å in r²SCAN+rVV10, in our DFT code.

### The squeezed cell

Its vectors, as rows in Å, are:

```
 8.3723   0.0000   0.0000
 0.0000   8.3723   0.0000
 0.0000   0.0000  11.9690
```

It returned this stress in GPa, positive in tension:

```
-0.2479   0.0000   0.0000
 0.0000  -0.2479   0.0000
 0.0000   0.0000  -0.2481
```

So its pressure is +0.2481 GPa from the relaxed cell's -0.0002, at a volume -1.20% from it. The largest force left on an atom is 1.1 meV/Å. Its displaced cells returned these forces in eV/Å, with the shifts in Å:

```
at rest
Li1 0.00000 -0.00009 0.00000
Li2 -0.00009 0.00000 0.00000
Li3 0.00009 0.00000 0.00000
Li4 0.00000 0.00009 0.00000
Ga1 -0.00042 0.00000 0.00000
Ga2 0.00042 0.00000 0.00000
Ga3 0.00000 -0.00042 0.00000
Ga4 0.00000 0.00042 0.00000
Pd1 0.00063 -0.00063 0.00000
Pd2 0.00063 0.00063 0.00000
Pd3 -0.00063 -0.00063 0.00000
Pd4 -0.00063 0.00063 0.00000
I1 -0.00058 0.00039 -0.00037
I2 0.00058 -0.00039 -0.00037
I3 -0.00039 -0.00058 -0.00037
I4 0.00039 0.00058 -0.00037
I5 -0.00102 0.00017 0.00050
I6 0.00017 0.00102 0.00050
I7 0.00102 -0.00017 0.00050
I8 -0.00017 -0.00102 0.00050
I9 0.00039 -0.00058 0.00037
I10 -0.00039 0.00058 0.00037
I11 0.00058 0.00039 0.00037
I12 -0.00058 -0.00039 0.00037
I13 0.00102 0.00017 -0.00050
I14 -0.00017 0.00102 -0.00050
I15 0.00017 -0.00102 -0.00050
I16 -0.00102 -0.00017 -0.00050

Li1 moved by 0.01061 0.01061 0.00000
Li1 -0.01222 -0.01467 -0.00069
Li2 0.00000 0.00004 -0.00008
Li3 0.00023 0.00019 0.00176
Li4 0.00008 0.00001 0.00016
Ga1 0.00033 -0.00038 -0.00029
Ga2 0.00076 0.00000 0.00389
Ga3 -0.00020 -0.00054 -0.00016
Ga4 0.00726 -0.00594 -0.00026
Pd1 0.00072 -0.00079 -0.00026
Pd2 0.00088 0.00061 0.00037
Pd3 -0.00077 -0.00083 0.00032
Pd4 -0.00002 0.00036 -0.00018
I1 0.00171 0.00810 -0.00111
I2 0.00054 -0.00033 -0.00038
I3 -0.00051 -0.00065 -0.00055
I4 0.00111 0.00177 -0.00134
I5 -0.00215 0.00232 0.00056
I6 -0.00035 0.00160 0.00040
I7 0.00105 -0.00011 0.00074
I8 -0.00015 -0.00110 0.00040
I9 0.00055 -0.00081 -0.00013
I10 -0.00046 0.00161 0.00077
I11 -0.00058 0.00228 0.00039
I12 -0.00056 -0.00035 0.00034
I13 0.00403 0.00734 -0.00233
I14 -0.00039 0.00152 -0.00070
I15 0.00031 -0.00113 -0.00097
I16 -0.00118 -0.00009 -0.00066

Li1 moved by -0.01061 -0.01061 0.00000
Li1 0.01231 0.01447 0.00073
Li2 -0.00019 -0.00004 0.00007
Li3 -0.00004 -0.00019 -0.00177
Li4 -0.00007 0.00018 -0.00016
Ga1 -0.00115 0.00037 0.00029
Ga2 0.00006 -0.00002 -0.00386
Ga3 0.00020 -0.00029 0.00016
Ga4 -0.00730 0.00679 0.00026
Pd1 0.00053 -0.00046 0.00026
Pd2 0.00040 0.00065 -0.00035
Pd3 -0.00048 -0.00043 -0.00032
Pd4 -0.00122 0.00089 0.00018
I1 -0.00337 -0.00781 0.00038
I2 0.00063 -0.00046 -0.00035
I3 -0.00028 -0.00051 -0.00019
I4 -0.00032 -0.00060 0.00056
I5 0.00014 -0.00205 0.00043
I6 0.00069 0.00043 0.00059
I7 0.00099 -0.00022 0.00026
I8 -0.00018 -0.00093 0.00059
I9 0.00024 -0.00035 0.00086
I10 -0.00033 -0.00044 0.00002
I11 0.00172 -0.00144 0.00034
I12 -0.00061 -0.00044 0.00040
I13 -0.00158 -0.00647 0.00127
I14 0.00006 0.00051 -0.00029
I15 0.00002 -0.00090 -0.00002
I16 -0.00085 -0.00024 -0.00034

Li1 moved by 0.00000 0.00000 0.01500
Li1 -0.00101 -0.00008 -0.01377
Li2 0.00121 -0.00120 -0.00018
Li3 0.00138 0.00119 -0.00016
Li4 -0.00022 0.00009 0.00045
Ga1 0.00422 -0.00488 0.00023
Ga2 0.00509 0.00493 0.00022
Ga3 0.00063 -0.00042 -0.00037
Ga4 -0.00013 0.00040 -0.00075
Pd1 0.00032 -0.00087 0.00014
Pd2 0.00018 0.00081 -0.00007
Pd3 -0.00093 -0.00038 0.00014
Pd4 -0.00108 0.00045 -0.00007
I1 -0.00049 0.00051 0.00035
I2 0.00032 -0.00020 -0.00030
I3 -0.00084 -0.00009 -0.00036
I4 -0.00209 -0.00175 0.00518
I5 -0.00181 0.00110 0.00168
I6 0.00001 0.00076 0.00076
I7 0.00034 -0.00079 -0.00007
I8 -0.00022 -0.00143 0.00066
I9 -0.00005 -0.00108 0.00037
I10 -0.00290 0.00287 0.00533
I11 0.00062 0.00034 0.00108
I12 -0.00084 -0.00059 0.00044
I13 0.00019 -0.00081 0.00070
I14 -0.00032 0.00127 -0.00024
I15 0.00012 -0.00060 -0.00033
I16 -0.00169 0.00046 -0.00106

Ga1 moved by 0.01061 0.01061 0.00000
Li1 0.00035 -0.00008 -0.00018
Li2 -0.00022 -0.00020 -0.00045
Li3 -0.00628 0.00728 -0.00009
Li4 0.00074 -0.00029 -0.00678
Ga1 -0.11392 -0.07263 0.00466
Ga2 0.00103 0.00050 0.00000
Ga3 -0.00079 -0.00614 0.00240
Ga4 -0.00061 0.00477 -0.00806
Pd1 -0.00061 0.00024 -0.00093
Pd2 -0.00105 0.00021 0.00038
Pd3 0.02721 0.00357 0.01809
Pd4 0.03008 0.00209 -0.02033
I1 0.00130 -0.00133 0.00051
I2 -0.00061 -0.00031 0.00010
I3 0.04859 0.05217 0.00132
I4 0.00043 0.00056 -0.00036
I5 0.00189 0.00144 -0.00225
I6 0.00045 0.00115 0.00007
I7 0.00101 -0.00084 0.00192
I8 0.00193 -0.00302 0.00060
I9 0.00043 -0.00040 0.00074
I10 -0.00010 0.00661 0.00094
I11 0.00000 -0.00021 0.00190
I12 0.00178 -0.00014 0.00156
I13 0.00051 -0.00067 0.00034
I14 0.00505 0.00514 0.00144
I15 0.00043 -0.00052 -0.00013
I16 0.00097 0.00105 0.00261

Ga1 moved by -0.01061 -0.01061 0.00000
Li1 -0.00035 -0.00010 0.00017
Li2 0.00004 0.00020 0.00044
Li3 0.00646 -0.00728 0.00010
Li4 -0.00073 0.00047 0.00674
Ga1 0.11191 0.06765 -0.00524
Ga2 -0.00020 -0.00050 0.00000
Ga3 0.00078 0.00531 -0.00242
Ga4 0.00060 -0.00392 0.00815
Pd1 0.00189 -0.00150 0.00095
Pd2 0.00232 0.00104 -0.00038
Pd3 -0.02897 -0.00441 -0.01874
Pd4 -0.03263 -0.00072 0.02169
I1 -0.00246 0.00210 -0.00126
I2 0.00177 -0.00047 -0.00083
I3 -0.04604 -0.04922 -0.00206
I4 0.00036 0.00060 -0.00037
I5 -0.00392 -0.00111 0.00315
I6 -0.00012 0.00089 0.00093
I7 0.00099 0.00051 -0.00093
I8 -0.00222 0.00097 0.00039
I9 0.00036 -0.00076 0.00000
I10 -0.00096 -0.00505 -0.00021
I11 0.00117 0.00100 -0.00119
I12 -0.00292 -0.00065 -0.00079
I13 0.00146 0.00104 -0.00133
I14 -0.00546 -0.00325 -0.00251
I15 -0.00009 -0.00151 -0.00087
I16 -0.00300 -0.00134 -0.00357

Ga1 moved by 0.00000 0.00000 0.01500
Li1 0.00256 -0.00306 0.00022
Li2 -0.00009 0.00022 -0.00037
Li3 0.00011 -0.00037 -0.00074
Li4 -0.00252 -0.00284 0.00023
Ga1 0.00144 0.00699 -0.05416
Ga2 0.00041 0.00000 0.00547
Ga3 0.00400 -0.00784 0.00437
Ga4 -0.00405 -0.00703 0.00434
Pd1 0.00128 -0.00224 -0.00165
Pd2 -0.00008 -0.00101 -0.00164
Pd3 0.02697 -0.00025 0.01734
Pd4 -0.02996 0.00070 0.01790
I1 -0.00023 0.00192 -0.00048
I2 0.00019 0.00009 -0.00017
I3 -0.00062 -0.00027 0.00268
I4 0.00092 0.00106 -0.00190
I5 0.00382 0.00464 0.00437
I6 0.00026 0.00078 -0.00118
I7 0.00069 0.00028 0.00010
I8 -0.00066 -0.00031 0.00161
I9 -0.00014 -0.00010 -0.00116
I10 -0.00048 0.00122 0.00345
I11 0.00098 0.00087 0.00058
I12 -0.00092 0.00113 0.00024
I13 0.00128 0.00064 -0.00086
I14 0.00040 0.00182 0.00064
I15 0.00010 -0.00127 -0.00218
I16 -0.00565 0.00420 0.00295

Pd1 moved by 0.01500 0.00000 0.00000
Li1 -0.00003 0.00007 -0.00030
Li2 -0.00030 -0.00017 0.00017
Li3 -0.00016 0.00002 -0.00024
Li4 0.00059 0.00034 0.00046
Ga1 -0.00246 0.00031 0.00067
Ga2 0.04129 0.00208 0.02745
Ga3 0.00388 -0.00229 -0.00026
Ga4 0.00033 0.00130 -0.00160
Pd1 -0.09335 -0.01133 0.00000
Pd2 -0.00354 0.00065 0.00114
Pd3 0.00007 -0.00067 0.00825
Pd4 -0.00037 -0.00013 0.00025
I1 -0.00037 0.00021 -0.00002
I2 0.00238 -0.00353 -0.00161
I3 -0.00002 -0.00047 -0.00027
I4 0.00069 0.00036 0.00055
I5 -0.00089 0.00007 0.00055
I6 0.00321 -0.00263 0.00067
I7 0.02955 0.01084 -0.03094
I8 0.00014 -0.00131 -0.00015
I9 0.00364 -0.00283 0.00250
I10 -0.00062 0.00056 0.00014
I11 0.00044 0.00018 0.00075
I12 0.00078 0.00062 0.00134
I13 0.00108 0.00012 -0.00048
I14 -0.00018 -0.00016 0.00004
I15 0.00202 0.01220 -0.01112
I16 0.01219 -0.00442 0.00204

Pd1 moved by -0.01500 0.00000 0.00000
Li1 0.00003 -0.00027 0.00031
Li2 0.00011 0.00018 -0.00019
Li3 0.00035 -0.00003 0.00025
Li4 -0.00060 -0.00018 -0.00044
Ga1 0.00170 -0.00030 -0.00069
Ga2 -0.04280 -0.00253 -0.02950
Ga3 -0.00377 0.00137 0.00020
Ga4 -0.00032 -0.00051 0.00164
Pd1 0.09840 0.01141 -0.00045
Pd2 0.00479 0.00066 -0.00094
Pd3 -0.00157 -0.00068 -0.00836
Pd4 -0.00090 0.00139 -0.00027
I1 -0.00080 0.00058 -0.00073
I2 -0.00118 0.00273 0.00087
I3 -0.00077 -0.00069 -0.00044
I4 -0.00001 0.00072 -0.00132
I5 -0.00118 0.00026 0.00045
I6 -0.00281 0.00457 0.00026
I7 -0.02942 -0.01173 0.03383
I8 -0.00049 -0.00069 0.00118
I9 -0.00297 0.00178 -0.00182
I10 -0.00018 0.00061 0.00060
I11 0.00072 0.00062 -0.00003
I12 -0.00189 -0.00134 -0.00059
I13 0.00096 0.00022 -0.00054
I14 -0.00015 0.00224 -0.00105
I15 -0.00195 -0.01425 0.01026
I16 -0.01331 0.00385 -0.00248

Pd1 moved by 0.00000 0.00000 0.01500
Li1 0.00005 -0.00050 0.00013
Li2 0.00031 -0.00012 -0.00009
Li3 -0.00031 0.00004 0.00015
Li4 -0.00013 0.00046 -0.00006
Ga1 -0.00133 -0.00040 -0.00164
Ga2 0.02760 0.00169 0.01725
Ga3 0.00198 0.02816 0.01799
Ga4 -0.00039 -0.00053 -0.00164
Pd1 0.00175 -0.00128 -0.10897
Pd2 -0.00039 0.00879 0.01298
Pd3 0.00783 -0.00170 0.01376
Pd4 -0.00089 0.00036 -0.00009
I1 -0.00056 0.00105 -0.00020
I2 0.00034 0.00069 0.00013
I3 0.00000 -0.00048 0.00002
I4 -0.00073 -0.00080 -0.00054
I5 -0.00289 -0.00036 0.00058
I6 -0.00203 0.01054 0.00557
I7 -0.03196 -0.00933 0.01971
I8 0.00021 -0.00022 0.00065
I9 0.00150 -0.00085 0.00088
I10 0.00027 0.00058 0.00056
I11 0.00068 0.00079 0.00074
I12 -0.00196 -0.00149 0.00019
I13 0.00172 0.00055 -0.00044
I14 -0.00069 -0.00084 -0.00042
I15 -0.00883 -0.03244 0.01811
I16 0.00885 -0.00238 0.00471

I1 moved by 0.01500 0.00000 0.00000
Li1 0.00109 0.00262 0.00007
Li2 -0.00031 -0.00011 0.00049
Li3 0.00166 -0.00011 0.00231
Li4 -0.00001 0.00004 0.00026
Ga1 0.00259 -0.00033 0.00033
Ga2 -0.00085 -0.00043 0.00040
Ga3 0.00011 -0.00027 -0.00048
Ga4 0.03893 -0.03021 0.00049
Pd1 0.00085 -0.00066 0.00001
Pd2 0.00196 0.00081 0.00138
Pd3 -0.00077 -0.00074 0.00010
Pd4 0.00116 -0.00169 0.00026
I1 -0.07044 0.03062 0.00345
I2 0.00077 -0.00033 -0.00018
I3 0.00002 -0.00197 -0.00217
I4 0.00210 0.00197 0.00045
I5 -0.00135 0.00095 0.00019
I6 0.00183 -0.00142 -0.00334
I7 0.00172 -0.00019 0.00081
I8 0.00054 -0.00075 0.00251
I9 0.00064 -0.00077 0.00018
I10 0.00104 0.00451 -0.00499
I11 0.01638 -0.00098 0.00007
I12 -0.00087 -0.00045 0.00027
I13 0.00107 -0.00011 -0.00056
I14 0.00043 -0.00048 0.00110
I15 0.00112 0.00060 -0.00265
I16 -0.00140 -0.00014 -0.00074

I1 moved by -0.01500 0.00000 0.00000
Li1 -0.00086 -0.00259 -0.00006
Li2 0.00012 0.00011 -0.00051
Li3 -0.00146 0.00011 -0.00231
Li4 0.00001 0.00014 -0.00026
Ga1 -0.00339 0.00033 -0.00035
Ga2 0.00166 0.00043 -0.00039
Ga3 -0.00011 -0.00056 0.00047
Ga4 -0.04098 0.03322 -0.00046
Pd1 0.00041 -0.00061 -0.00001
Pd2 -0.00071 0.00045 -0.00138
Pd3 -0.00049 -0.00052 -0.00010
Pd4 -0.00240 0.00292 -0.00025
I1 0.07143 -0.03228 -0.00413
I2 0.00040 -0.00046 -0.00055
I3 -0.00081 0.00078 0.00141
I4 -0.00129 -0.00078 -0.00116
I5 -0.00070 -0.00061 0.00081
I6 -0.00149 0.00347 0.00437
I7 0.00033 -0.00014 0.00019
I8 -0.00088 -0.00130 -0.00153
I9 0.00016 -0.00041 0.00056
I10 -0.00185 -0.00331 0.00567
I11 -0.01558 0.00180 0.00067
I12 -0.00029 -0.00034 0.00046
I13 0.00097 0.00044 -0.00043
I14 -0.00079 0.00254 -0.00215
I15 -0.00078 -0.00265 0.00169
I16 -0.00064 -0.00019 -0.00025

I1 moved by 0.00000 0.01500 0.00000
Li1 0.00444 0.00696 0.00009
Li2 0.00010 0.00003 0.00044
Li3 -0.00046 0.00045 -0.00248
Li4 0.00001 0.00017 -0.00019
Ga1 -0.00182 -0.00101 0.00153
Ga2 0.00091 -0.00036 -0.00047
Ga3 0.00000 -0.00037 0.00052
Ga4 -0.03401 0.03462 0.00009
Pd1 0.00044 -0.00085 0.00066
Pd2 -0.00037 0.00100 -0.00110
Pd3 -0.00040 -0.00025 -0.00039
Pd4 -0.00378 0.00397 -0.00112
I1 0.03158 -0.06211 0.00264
I2 0.00065 -0.00068 -0.00051
I3 -0.00097 0.00109 0.00121
I4 0.00098 0.00099 0.00041
I5 -0.00244 0.00805 0.00029
I6 -0.00213 0.00268 0.00395
I7 0.00122 0.00012 0.00025
I8 0.00091 0.00158 0.00178
I9 0.00015 -0.00035 0.00050
I10 0.00260 0.00201 -0.00388
I11 0.00200 -0.00024 0.00029
I12 -0.00052 -0.00045 0.00048
I13 0.00131 0.00027 -0.00051
I14 -0.00064 0.00160 -0.00091
I15 0.00118 0.00118 -0.00317
I16 -0.00096 -0.00011 -0.00038

I1 moved by 0.00000 -0.01500 0.00000
Li1 -0.00417 -0.00691 -0.00008
Li2 -0.00028 -0.00003 -0.00045
Li3 0.00064 -0.00048 0.00251
Li4 -0.00001 0.00002 0.00020
Ga1 0.00097 0.00105 -0.00153
Ga2 -0.00006 0.00039 0.00049
Ga3 0.00000 -0.00047 -0.00053
Ga4 0.03228 -0.03286 -0.00004
Pd1 0.00081 -0.00041 -0.00066
Pd2 0.00159 0.00030 0.00111
Pd3 -0.00085 -0.00100 0.00039
Pd4 0.00249 -0.00264 0.00108
I1 -0.03131 0.06169 -0.00342
I2 0.00051 -0.00010 -0.00022
I3 0.00020 -0.00230 -0.00199
I4 -0.00019 0.00016 -0.00115
I5 0.00044 -0.00766 0.00072
I6 0.00243 -0.00066 -0.00291
I7 0.00080 -0.00046 0.00074
I8 -0.00126 -0.00363 -0.00082
I9 0.00064 -0.00083 0.00024
I10 -0.00335 -0.00088 0.00459
I11 -0.00078 0.00104 0.00044
I12 -0.00064 -0.00034 0.00026
I13 0.00073 0.00005 -0.00049
I14 0.00029 0.00041 -0.00010
I15 -0.00087 -0.00324 0.00223
I16 -0.00108 -0.00023 -0.00060

I1 moved by 0.00000 0.00000 0.01500
Li1 -0.00052 -0.00066 0.00072
Li2 0.00013 0.00048 0.00000
Li3 0.00101 -0.00043 0.00498
Li4 0.00003 0.00008 0.00007
Ga1 -0.00062 0.00145 -0.00013
Ga2 0.00119 -0.00143 0.00022
Ga3 -0.00027 -0.00068 -0.00153
Ga4 0.00171 -0.00049 0.00306
Pd1 0.00098 -0.00087 0.00018
Pd2 -0.00034 0.00156 -0.00018
Pd3 -0.00023 -0.00072 0.00038
Pd4 0.00062 -0.00154 0.00051
I1 0.00315 0.00351 -0.03442
I2 0.00039 -0.00024 -0.00009
I3 -0.00117 0.00022 0.00054
I4 0.00201 0.00239 0.00056
I5 -0.00107 0.00055 0.00019
I6 -0.00487 0.00698 0.00862
I7 0.00074 -0.00014 0.00192
I8 0.00085 0.00058 0.00258
I9 0.00026 -0.00039 0.00041
I10 -0.00457 -0.00469 0.00649
I11 0.00030 0.00046 -0.00034
I12 -0.00048 -0.00028 0.00078
I13 0.00101 0.00030 -0.00058
I14 0.00210 -0.00163 0.00268
I15 -0.00142 -0.00420 0.00275
I16 -0.00091 -0.00019 -0.00036

I1 moved by 0.00000 0.00000 -0.01500
Li1 0.00050 0.00043 -0.00071
Li2 -0.00031 -0.00047 -0.00001
Li3 -0.00087 0.00039 -0.00553
Li4 -0.00003 0.00010 -0.00007
Ga1 -0.00021 -0.00146 0.00012
Ga2 -0.00034 0.00141 -0.00019
Ga3 0.00026 -0.00016 0.00152
Ga4 -0.00149 0.00110 -0.00307
Pd1 0.00027 -0.00041 -0.00018
Pd2 0.00159 -0.00030 0.00018
Pd3 -0.00102 -0.00054 -0.00038
Pd4 -0.00186 0.00278 -0.00050
I1 -0.00443 -0.00254 0.03420
I2 0.00077 -0.00054 -0.00064
I3 0.00040 -0.00139 -0.00128
I4 -0.00118 -0.00119 -0.00127
I5 -0.00096 -0.00024 0.00080
I6 0.00509 -0.00480 -0.00745
I7 0.00128 -0.00020 -0.00091
I8 -0.00121 -0.00266 -0.00161
I9 0.00052 -0.00077 0.00032
I10 0.00390 0.00597 -0.00589
I11 0.00090 0.00032 0.00108
I12 -0.00068 -0.00050 -0.00005
I13 0.00102 0.00003 -0.00041
I14 -0.00249 0.00371 -0.00376
I15 0.00170 0.00207 -0.00367
I16 -0.00113 -0.00014 -0.00063

I5 moved by 0.01500 0.00000 0.00000
Li1 0.00123 -0.00298 -0.00082
Li2 -0.00024 -0.00002 -0.00041
Li3 0.00087 -0.00006 0.00025
Li4 -0.00009 0.00023 0.00068
Ga1 0.00306 0.00065 0.00473
Ga2 0.00004 0.00034 0.00034
Ga3 0.00044 -0.00016 0.00024
Ga4 0.00155 0.00473 0.00075
Pd1 0.00077 -0.00182 -0.00185
Pd2 0.01293 0.00409 -0.00936
Pd3 -0.00057 -0.00032 0.00074
Pd4 0.02803 0.01354 0.03122
I1 -0.00090 -0.00104 -0.00042
I2 0.00128 -0.00019 -0.00010
I3 0.00128 0.00189 -0.00628
I4 0.00300 0.00028 0.00127
I5 -0.08302 -0.01585 -0.02327
I6 0.00175 0.00406 -0.00120
I7 0.00062 -0.00038 0.00072
I8 0.00116 -0.00405 0.00414
I9 0.00263 0.00107 0.00354
I10 0.00021 -0.00094 -0.00231
I11 0.00064 0.00011 0.00036
I12 -0.00096 -0.00046 0.00025
I13 0.02045 -0.00127 0.00016
I14 0.00309 0.00415 0.00368
I15 0.00269 -0.00567 -0.00610
I16 -0.00195 0.00005 -0.00094

I5 moved by -0.01500 0.00000 0.00000
Li1 -0.00111 0.00261 0.00081
Li2 0.00004 0.00003 0.00041
Li3 -0.00068 0.00006 -0.00025
Li4 0.00010 -0.00005 -0.00068
Ga1 -0.00385 -0.00065 -0.00474
Ga2 0.00070 -0.00033 -0.00024
Ga3 -0.00044 -0.00067 -0.00025
Ga4 -0.00156 -0.00402 -0.00075
Pd1 0.00048 0.00058 0.00187
Pd2 -0.01257 -0.00311 0.01004
Pd3 -0.00069 -0.00094 -0.00076
Pd4 -0.03094 -0.01292 -0.03319
I1 -0.00025 0.00185 -0.00031
I2 -0.00011 -0.00060 -0.00063
I3 -0.00206 -0.00301 0.00549
I4 -0.00221 0.00083 -0.00197
I5 0.08331 0.01732 0.02549
I6 -0.00142 -0.00208 0.00224
I7 0.00141 0.00005 0.00027
I8 -0.00153 0.00210 -0.00319
I9 -0.00180 -0.00218 -0.00273
I10 -0.00098 0.00207 0.00302
I11 0.00054 0.00069 0.00038
I12 -0.00020 -0.00033 0.00048
I13 -0.01828 0.00162 -0.00121
I14 -0.00344 -0.00219 -0.00475
I15 -0.00235 0.00369 0.00519
I16 -0.00008 -0.00039 -0.00004

I5 moved by 0.00000 0.01500 0.00000
Li1 -0.00319 0.00618 0.00093
Li2 0.00000 0.00011 0.00004
Li3 0.00030 -0.00053 -0.00015
Li4 -0.00002 0.00019 0.00063
Ga1 -0.00037 0.00177 0.00443
Ga2 0.00055 -0.00106 -0.00046
Ga3 -0.00002 -0.00003 0.00008
Ga4 0.00224 0.00557 0.00054
Pd1 0.00053 -0.00065 -0.00053
Pd2 0.00472 0.00365 -0.00220
Pd3 -0.00058 -0.00031 -0.00038
Pd4 0.01066 0.00276 0.00907
I1 0.00016 0.00823 0.00002
I2 0.00056 -0.00010 -0.00039
I3 0.00190 0.00108 -0.00538
I4 -0.00069 0.00130 -0.00139
I5 -0.01767 -0.03768 -0.01458
I6 0.00146 0.00236 -0.00108
I7 0.00080 -0.00015 0.00026
I8 -0.00147 0.00057 -0.00154
I9 0.00143 0.00037 0.00194
I10 -0.00085 0.00118 0.00265
I11 0.00085 0.00050 0.00023
I12 -0.00061 -0.00033 0.00034
I13 0.00247 -0.00064 -0.00005
I14 0.00121 0.00427 0.00276
I15 -0.00315 0.00151 0.00472
I16 -0.00124 -0.00009 -0.00052

I5 moved by 0.00000 -0.01500 0.00000
Li1 0.00348 -0.00668 -0.00098
Li2 -0.00018 -0.00012 -0.00006
Li3 -0.00012 0.00053 0.00016
Li4 0.00002 0.00000 -0.00062
Ga1 -0.00048 -0.00172 -0.00441
Ga2 0.00029 0.00110 0.00046
Ga3 0.00002 -0.00080 -0.00009
Ga4 -0.00226 -0.00480 -0.00053
Pd1 0.00072 -0.00062 0.00052
Pd2 -0.00354 -0.00238 0.00222
Pd3 -0.00068 -0.00094 0.00038
Pd4 -0.01190 -0.00121 -0.00908
I1 -0.00140 -0.00749 -0.00078
I2 0.00060 -0.00068 -0.00034
I3 -0.00266 -0.00224 0.00458
I4 0.00148 -0.00012 0.00066
I5 0.01547 0.03811 0.01553
I6 -0.00114 -0.00034 0.00211
I7 0.00123 -0.00019 0.00073
I8 0.00113 -0.00260 0.00253
I9 -0.00062 -0.00153 -0.00118
I10 0.00008 -0.00003 -0.00194
I11 0.00030 0.00028 0.00050
I12 -0.00055 -0.00045 0.00040
I13 -0.00042 0.00095 -0.00094
I14 -0.00152 -0.00226 -0.00375
I15 0.00345 -0.00353 -0.00563
I16 -0.00080 -0.00024 -0.00047

I5 moved by 0.00000 0.00000 0.01500
Li1 -0.00123 0.00124 0.00119
Li2 0.00018 0.00040 0.00016
Li3 0.00002 -0.00022 0.00026
Li4 -0.00005 -0.00019 -0.00056
Ga1 -0.00444 0.00026 0.00346
Ga2 -0.00001 -0.00160 -0.00036
Ga3 0.00004 -0.00097 -0.00169
Ga4 0.00148 0.00175 0.00114
Pd1 0.00068 -0.00008 0.00008
Pd2 -0.00176 0.00080 0.00513
Pd3 -0.00059 0.00003 0.00010
Pd4 0.03086 0.01110 0.01860
I1 -0.00089 0.00018 -0.00067
I2 0.00027 -0.00015 0.00105
I3 -0.00375 -0.00435 0.00754
I4 0.00172 -0.00147 0.00175
I5 -0.02449 -0.01473 -0.06100
I6 -0.00188 -0.00267 0.00371
I7 0.00079 0.00007 0.00047
I8 0.00142 -0.00272 0.00368
I9 0.00314 0.00163 0.00362
I10 -0.00079 0.00217 0.00354
I11 0.00052 0.00041 0.00028
I12 -0.00034 -0.00029 0.00050
I13 0.00167 -0.00028 -0.00288
I14 0.00309 0.00520 0.00402
I15 -0.00507 0.00468 0.00626
I16 -0.00057 -0.00019 0.00061

I5 moved by 0.00000 0.00000 -0.01500
Li1 0.00122 -0.00140 -0.00118
Li2 -0.00036 -0.00040 -0.00016
Li3 0.00017 0.00022 -0.00026
Li4 0.00006 0.00038 0.00057
Ga1 0.00376 -0.00029 -0.00386
Ga2 0.00081 0.00160 0.00039
Ga3 -0.00005 0.00016 0.00168
Ga4 -0.00146 -0.00089 -0.00111
Pd1 0.00057 -0.00118 -0.00008
Pd2 0.00274 0.00039 -0.00515
Pd3 -0.00065 -0.00130 -0.00011
Pd4 -0.03389 -0.01029 -0.01923
I1 -0.00026 0.00061 -0.00006
I2 0.00089 -0.00064 -0.00178
I3 0.00311 0.00336 -0.00853
I4 -0.00088 0.00258 -0.00244
I5 0.02427 0.01539 0.06309
I6 0.00219 0.00465 -0.00267
I7 0.00124 -0.00040 0.00052
I8 -0.00177 0.00071 -0.00270
I9 -0.00226 -0.00271 -0.00280
I10 0.00003 -0.00108 -0.00290
I11 0.00065 0.00039 0.00045
I12 -0.00083 -0.00051 0.00023
I13 0.00030 0.00062 0.00191
I14 -0.00342 -0.00323 -0.00505
I15 0.00528 -0.00660 -0.00716
I16 -0.00147 -0.00014 -0.00162
```

### The stretched cell

Its vectors, as rows in Å, are:

```
 8.4375   0.0000   0.0000
 0.0000   8.4375   0.0000
 0.0000   0.0000  12.0711
```

It returned this stress in GPa, positive in tension:

```
0.2323  0.0000  0.0000
0.0000  0.2323  0.0000
0.0000  0.0000  0.2321
```

So its pressure is -0.2321 GPa from the relaxed cell's -0.0002, at a volume +1.20% from it. The largest force left on an atom is 1.1 meV/Å. Its displaced cells returned these forces in eV/Å, with the shifts in Å:

```
at rest
Li1 0.00000 -0.00010 0.00000
Li2 -0.00010 0.00000 0.00000
Li3 0.00010 0.00000 0.00000
Li4 0.00000 0.00010 0.00000
Ga1 -0.00039 0.00000 0.00000
Ga2 0.00039 0.00000 0.00000
Ga3 0.00000 -0.00039 0.00000
Ga4 0.00000 0.00039 0.00000
Pd1 0.00059 -0.00059 0.00000
Pd2 0.00059 0.00059 0.00000
Pd3 -0.00059 -0.00059 0.00000
Pd4 -0.00059 0.00059 0.00000
I1 -0.00053 0.00033 -0.00029
I2 0.00053 -0.00033 -0.00029
I3 -0.00033 -0.00053 -0.00029
I4 0.00033 0.00053 -0.00029
I5 -0.00097 0.00023 0.00055
I6 0.00023 0.00097 0.00055
I7 0.00097 -0.00023 0.00055
I8 -0.00023 -0.00097 0.00055
I9 0.00033 -0.00053 0.00029
I10 -0.00033 0.00053 0.00029
I11 0.00053 0.00033 0.00029
I12 -0.00053 -0.00033 0.00029
I13 0.00097 0.00023 -0.00055
I14 -0.00023 0.00097 -0.00055
I15 0.00023 -0.00097 -0.00055
I16 -0.00097 -0.00023 -0.00055

Li1 moved by 0.01061 0.01061 0.00000
Li1 -0.01095 -0.01327 -0.00063
Li2 0.00000 0.00004 -0.00008
Li3 0.00024 0.00020 0.00174
Li4 0.00007 0.00001 0.00016
Ga1 0.00040 -0.00042 -0.00029
Ga2 0.00074 -0.00002 0.00380
Ga3 -0.00018 -0.00050 -0.00015
Ga4 0.00720 -0.00600 -0.00027
Pd1 0.00069 -0.00076 -0.00025
Pd2 0.00085 0.00057 0.00039
Pd3 -0.00074 -0.00080 0.00032
Pd4 0.00004 0.00032 -0.00021
I1 0.00094 0.00728 -0.00107
I2 0.00049 -0.00027 -0.00031
I3 -0.00044 -0.00061 -0.00047
I4 0.00107 0.00176 -0.00124
I5 -0.00198 0.00230 0.00061
I6 -0.00030 0.00157 0.00043
I7 0.00100 -0.00018 0.00078
I8 -0.00022 -0.00105 0.00046
I9 0.00048 -0.00076 -0.00019
I10 -0.00039 0.00163 0.00066
I11 -0.00061 0.00224 0.00032
I12 -0.00052 -0.00029 0.00026
I13 0.00336 0.00678 -0.00229
I14 -0.00046 0.00148 -0.00076
I15 0.00035 -0.00109 -0.00101
I16 -0.00114 -0.00015 -0.00072

Li1 moved by -0.01061 -0.01061 0.00000
Li1 0.01101 0.01304 0.00066
Li2 -0.00020 -0.00005 0.00007
Li3 -0.00004 -0.00019 -0.00175
Li4 -0.00006 0.00018 -0.00016
Ga1 -0.00116 0.00040 0.00029
Ga2 0.00002 0.00001 -0.00377
Ga3 0.00018 -0.00027 0.00015
Ga4 -0.00724 0.00679 0.00027
Pd1 0.00050 -0.00043 0.00024
Pd2 0.00036 0.00063 -0.00038
Pd3 -0.00045 -0.00039 -0.00032
Pd4 -0.00122 0.00087 0.00021
I1 -0.00246 -0.00708 0.00048
I2 0.00058 -0.00038 -0.00028
I3 -0.00022 -0.00046 -0.00012
I4 -0.00041 -0.00068 0.00062
I5 0.00006 -0.00189 0.00049
I6 0.00076 0.00037 0.00066
I7 0.00095 -0.00029 0.00033
I8 -0.00024 -0.00089 0.00065
I9 0.00017 -0.00031 0.00077
I10 -0.00027 -0.00055 -0.00003
I11 0.00165 -0.00154 0.00027
I12 -0.00055 -0.00036 0.00032
I13 -0.00104 -0.00582 0.00114
I14 -0.00001 0.00046 -0.00034
I15 0.00012 -0.00085 -0.00010
I16 -0.00080 -0.00031 -0.00039

Li1 moved by 0.00000 0.00000 0.01500
Li1 -0.00092 -0.00009 -0.01225
Li2 0.00119 -0.00119 -0.00019
Li3 0.00138 0.00118 -0.00018
Li4 -0.00022 0.00009 0.00046
Ga1 0.00426 -0.00486 0.00018
Ga2 0.00508 0.00490 0.00017
Ga3 0.00066 -0.00039 -0.00031
Ga4 -0.00012 0.00037 -0.00074
Pd1 0.00029 -0.00085 0.00013
Pd2 0.00014 0.00080 -0.00008
Pd3 -0.00090 -0.00034 0.00013
Pd4 -0.00105 0.00040 -0.00008
I1 -0.00045 0.00045 0.00051
I2 0.00027 -0.00014 -0.00025
I3 -0.00077 -0.00003 -0.00030
I4 -0.00226 -0.00178 0.00439
I5 -0.00172 0.00109 0.00182
I6 0.00007 0.00071 0.00081
I7 0.00029 -0.00084 -0.00003
I8 -0.00028 -0.00139 0.00071
I9 -0.00012 -0.00104 0.00029
I10 -0.00294 0.00281 0.00446
I11 0.00058 0.00026 0.00110
I12 -0.00080 -0.00051 0.00033
I13 0.00019 -0.00067 0.00073
I14 -0.00039 0.00123 -0.00029
I15 0.00018 -0.00055 -0.00039
I16 -0.00164 0.00037 -0.00114

Ga1 moved by 0.01061 0.01061 0.00000
Li1 0.00037 -0.00009 -0.00016
Li2 -0.00021 -0.00018 -0.00047
Li3 -0.00630 0.00723 -0.00008
Li4 0.00078 -0.00033 -0.00677
Ga1 -0.11203 -0.07174 0.00467
Ga2 0.00102 0.00044 -0.00002
Ga3 -0.00087 -0.00619 0.00245
Ga4 -0.00068 0.00466 -0.00803
Pd1 -0.00065 0.00029 -0.00095
Pd2 -0.00109 0.00018 0.00042
Pd3 0.02671 0.00377 0.01786
Pd4 0.02947 0.00196 -0.02013
I1 0.00136 -0.00140 0.00053
I2 -0.00062 -0.00020 0.00016
I3 0.04798 0.05124 0.00145
I4 0.00037 0.00052 -0.00028
I5 0.00206 0.00160 -0.00206
I6 0.00052 0.00108 0.00012
I7 0.00087 -0.00089 0.00197
I8 0.00193 -0.00282 0.00065
I9 0.00033 -0.00036 0.00065
I10 0.00018 0.00662 0.00089
I11 -0.00002 -0.00028 0.00181
I12 0.00188 0.00000 0.00151
I13 0.00033 -0.00051 0.00024
I14 0.00474 0.00488 0.00133
I15 0.00049 -0.00046 -0.00017
I16 0.00110 0.00099 0.00242

Ga1 moved by -0.01061 -0.01061 0.00000
Li1 -0.00038 -0.00009 0.00014
Li2 0.00002 0.00017 0.00047
Li3 0.00649 -0.00721 0.00008
Li4 -0.00076 0.00051 0.00673
Ga1 0.11005 0.06683 -0.00524
Ga2 -0.00025 -0.00044 0.00002
Ga3 0.00087 0.00543 -0.00247
Ga4 0.00067 -0.00387 0.00811
Pd1 0.00186 -0.00148 0.00097
Pd2 0.00229 0.00101 -0.00042
Pd3 -0.02839 -0.00456 -0.01850
Pd4 -0.03192 -0.00067 0.02147
I1 -0.00242 0.00204 -0.00114
I2 0.00169 -0.00044 -0.00074
I3 -0.04533 -0.04825 -0.00206
I4 0.00029 0.00055 -0.00031
I5 -0.00399 -0.00113 0.00308
I6 -0.00006 0.00086 0.00098
I7 0.00104 0.00042 -0.00087
I8 -0.00235 0.00087 0.00045
I9 0.00032 -0.00070 -0.00006
I10 -0.00109 -0.00515 -0.00029
I11 0.00110 0.00093 -0.00124
I12 -0.00293 -0.00065 -0.00089
I13 0.00154 0.00100 -0.00134
I14 -0.00529 -0.00307 -0.00252
I15 -0.00003 -0.00147 -0.00094
I16 -0.00303 -0.00141 -0.00350

Ga1 moved by 0.00000 0.00000 0.01500
Li1 0.00249 -0.00299 0.00016
Li2 -0.00010 0.00020 -0.00031
Li3 0.00011 -0.00038 -0.00074
Li4 -0.00245 -0.00277 0.00018
Ga1 0.00146 0.00700 -0.05336
Ga2 0.00038 0.00002 0.00549
Ga3 0.00394 -0.00782 0.00449
Ga4 -0.00399 -0.00707 0.00446
Pd1 0.00124 -0.00222 -0.00161
Pd2 -0.00011 -0.00106 -0.00159
Pd3 0.02634 0.00004 0.01719
Pd4 -0.02925 0.00092 0.01777
I1 -0.00026 0.00185 -0.00040
I2 0.00015 0.00013 -0.00015
I3 -0.00068 -0.00031 0.00301
I4 0.00082 0.00102 -0.00178
I5 0.00381 0.00461 0.00375
I6 0.00032 0.00072 -0.00115
I7 0.00064 0.00018 0.00008
I8 -0.00070 -0.00030 0.00176
I9 -0.00017 -0.00004 -0.00119
I10 -0.00028 0.00108 0.00363
I11 0.00092 0.00078 0.00045
I12 -0.00080 0.00119 0.00017
I13 0.00123 0.00067 -0.00099
I14 0.00031 0.00174 0.00068
I15 0.00018 -0.00124 -0.00226
I16 -0.00555 0.00404 0.00227

Pd1 moved by 0.01500 0.00000 0.00000
Li1 -0.00004 0.00007 -0.00030
Li2 -0.00032 -0.00017 0.00019
Li3 -0.00016 0.00003 -0.00026
Li4 0.00062 0.00035 0.00047
Ga1 -0.00243 0.00032 0.00067
Ga2 0.04044 0.00200 0.02680
Ga3 0.00394 -0.00244 -0.00051
Ga4 0.00034 0.00129 -0.00162
Pd1 -0.09150 -0.01109 0.00064
Pd2 -0.00325 0.00059 0.00098
Pd3 0.00026 -0.00061 0.00776
Pd4 -0.00035 -0.00015 0.00027
I1 -0.00033 0.00014 0.00006
I2 0.00229 -0.00341 -0.00153
I3 0.00003 -0.00043 -0.00021
I4 0.00065 0.00034 0.00068
I5 -0.00082 0.00015 0.00063
I6 0.00337 -0.00241 0.00081
I7 0.02870 0.01056 -0.02987
I8 0.00007 -0.00127 -0.00009
I9 0.00358 -0.00274 0.00243
I10 -0.00055 0.00054 0.00003
I11 0.00040 0.00009 0.00071
I12 0.00086 0.00072 0.00129
I13 0.00101 0.00018 -0.00049
I14 -0.00027 -0.00022 0.00000
I15 0.00227 0.01193 -0.01103
I16 0.01120 -0.00436 0.00149

Pd1 moved by -0.01500 0.00000 0.00000
Li1 0.00003 -0.00027 0.00031
Li2 0.00011 0.00017 -0.00020
Li3 0.00036 -0.00003 0.00026
Li4 -0.00061 -0.00019 -0.00044
Ga1 0.00173 -0.00030 -0.00068
Ga2 -0.04195 -0.00245 -0.02881
Ga3 -0.00382 0.00160 0.00045
Ga4 -0.00033 -0.00056 0.00166
Pd1 0.09640 0.01121 -0.00105
Pd2 0.00444 0.00065 -0.00080
Pd3 -0.00169 -0.00067 -0.00787
Pd4 -0.00084 0.00135 -0.00029
I1 -0.00074 0.00051 -0.00066
I2 -0.00119 0.00275 0.00093
I3 -0.00069 -0.00063 -0.00036
I4 -0.00011 0.00065 -0.00131
I5 -0.00115 0.00032 0.00049
I6 -0.00283 0.00425 0.00023
I7 -0.02862 -0.01157 0.03284
I8 -0.00055 -0.00064 0.00122
I9 -0.00304 0.00179 -0.00190
I10 -0.00011 0.00052 0.00057
I11 0.00067 0.00057 -0.00013
I12 -0.00188 -0.00131 -0.00069
I13 0.00094 0.00029 -0.00063
I14 -0.00020 0.00221 -0.00113
I15 -0.00206 -0.01388 0.01006
I16 -0.01227 0.00366 -0.00206

Pd1 moved by 0.00000 0.00000 0.01500
Li1 0.00005 -0.00049 0.00013
Li2 0.00034 -0.00012 -0.00009
Li3 -0.00030 0.00005 0.00014
Li4 -0.00012 0.00050 -0.00007
Ga1 -0.00134 -0.00039 -0.00160
Ga2 0.02726 0.00171 0.01710
Ga3 0.00199 0.02787 0.01786
Ga4 -0.00038 -0.00061 -0.00160
Pd1 0.00233 -0.00063 -0.10492
Pd2 -0.00027 0.00828 0.01141
Pd3 0.00735 -0.00151 0.01208
Pd4 -0.00087 0.00031 0.00003
I1 -0.00051 0.00094 -0.00013
I2 0.00029 0.00074 0.00020
I3 0.00005 -0.00044 0.00005
I4 -0.00081 -0.00083 -0.00044
I5 -0.00284 -0.00027 0.00068
I6 -0.00200 0.01009 0.00541
I7 -0.03138 -0.00945 0.01967
I8 0.00015 -0.00026 0.00064
I9 0.00142 -0.00080 0.00082
I10 0.00030 0.00054 0.00048
I11 0.00062 0.00071 0.00064
I12 -0.00189 -0.00143 0.00015
I13 0.00160 0.00062 -0.00056
I14 -0.00074 -0.00089 -0.00044
I15 -0.00881 -0.03177 0.01795
I16 0.00850 -0.00249 0.00444

I1 moved by 0.01500 0.00000 0.00000
Li1 0.00051 0.00200 0.00006
Li2 -0.00031 -0.00011 0.00050
Li3 0.00174 -0.00008 0.00229
Li4 -0.00001 0.00005 0.00026
Ga1 0.00267 -0.00036 0.00026
Ga2 -0.00084 -0.00042 0.00039
Ga3 0.00011 -0.00025 -0.00049
Ga4 0.03831 -0.02955 0.00040
Pd1 0.00080 -0.00059 0.00002
Pd2 0.00196 0.00075 0.00136
Pd3 -0.00073 -0.00070 0.00009
Pd4 0.00116 -0.00168 0.00026
I1 -0.06811 0.03070 0.00330
I2 0.00070 -0.00027 -0.00011
I3 -0.00003 -0.00177 -0.00187
I4 0.00191 0.00177 0.00039
I5 -0.00135 0.00123 0.00022
I6 0.00181 -0.00135 -0.00308
I7 0.00161 -0.00026 0.00086
I8 0.00033 -0.00093 0.00233
I9 0.00051 -0.00064 0.00006
I10 0.00098 0.00442 -0.00495
I11 0.01610 -0.00113 -0.00002
I12 -0.00082 -0.00039 0.00020
I13 0.00102 -0.00006 -0.00061
I14 0.00033 -0.00049 0.00099
I15 0.00104 0.00030 -0.00233
I16 -0.00137 -0.00019 -0.00079

I1 moved by -0.01500 0.00000 0.00000
Li1 -0.00030 -0.00200 -0.00006
Li2 0.00011 0.00010 -0.00051
Li3 -0.00152 0.00010 -0.00230
Li4 0.00003 0.00014 -0.00026
Ga1 -0.00341 0.00036 -0.00028
Ga2 0.00158 0.00042 -0.00038
Ga3 -0.00011 -0.00052 0.00049
Ga4 -0.04033 0.03247 -0.00037
Pd1 0.00039 -0.00061 -0.00002
Pd2 -0.00078 0.00044 -0.00136
Pd3 -0.00047 -0.00050 -0.00009
Pd4 -0.00232 0.00285 -0.00025
I1 0.06920 -0.03245 -0.00384
I2 0.00037 -0.00038 -0.00048
I3 -0.00063 0.00068 0.00126
I4 -0.00123 -0.00068 -0.00096
I5 -0.00060 -0.00075 0.00088
I6 -0.00134 0.00330 0.00422
I7 0.00034 -0.00021 0.00025
I8 -0.00080 -0.00103 -0.00124
I9 0.00015 -0.00044 0.00053
I10 -0.00165 -0.00332 0.00549
I11 -0.01541 0.00182 0.00061
I12 -0.00025 -0.00026 0.00039
I13 0.00092 0.00052 -0.00049
I14 -0.00082 0.00245 -0.00215
I15 -0.00057 -0.00225 0.00125
I16 -0.00057 -0.00027 -0.00032

I1 moved by 0.00000 0.01500 0.00000
Li1 0.00386 0.00643 0.00010
Li2 0.00009 0.00002 0.00045
Li3 -0.00047 0.00047 -0.00259
Li4 0.00003 0.00016 -0.00019
Ga1 -0.00183 -0.00097 0.00152
Ga2 0.00090 -0.00033 -0.00045
Ga3 -0.00002 -0.00035 0.00049
Ga4 -0.03339 0.03426 0.00023
Pd1 0.00041 -0.00081 0.00062
Pd2 -0.00044 0.00100 -0.00112
Pd3 -0.00035 -0.00023 -0.00038
Pd4 -0.00369 0.00394 -0.00110
I1 0.03175 -0.05999 0.00272
I2 0.00058 -0.00058 -0.00043
I3 -0.00076 0.00102 0.00106
I4 0.00077 0.00082 0.00034
I5 -0.00231 0.00753 0.00040
I6 -0.00196 0.00255 0.00386
I7 0.00113 0.00003 0.00032
I8 0.00068 0.00158 0.00158
I9 0.00015 -0.00036 0.00047
I10 0.00257 0.00183 -0.00379
I11 0.00204 -0.00024 0.00021
I12 -0.00047 -0.00037 0.00041
I13 0.00126 0.00033 -0.00056
I14 -0.00066 0.00145 -0.00094
I15 0.00105 0.00099 -0.00277
I16 -0.00091 -0.00017 -0.00044

I1 moved by 0.00000 -0.01500 0.00000
Li1 -0.00362 -0.00639 -0.00010
Li2 -0.00028 -0.00004 -0.00044
Li3 0.00066 -0.00049 0.00261
Li4 -0.00001 0.00003 0.00019
Ga1 0.00105 0.00101 -0.00152
Ga2 -0.00012 0.00036 0.00046
Ga3 0.00002 -0.00042 -0.00050
Ga4 0.03167 -0.03257 -0.00018
Pd1 0.00078 -0.00037 -0.00062
Pd2 0.00160 0.00024 0.00113
Pd3 -0.00083 -0.00095 0.00038
Pd4 0.00247 -0.00268 0.00106
I1 -0.03138 0.05943 -0.00336
I2 0.00048 -0.00007 -0.00016
I3 0.00013 -0.00212 -0.00169
I4 -0.00012 0.00023 -0.00093
I5 0.00040 -0.00699 0.00072
I6 0.00240 -0.00062 -0.00271
I7 0.00080 -0.00051 0.00078
I8 -0.00115 -0.00353 -0.00051
I9 0.00051 -0.00072 0.00012
I10 -0.00319 -0.00080 0.00436
I11 -0.00091 0.00091 0.00038
I12 -0.00060 -0.00028 0.00018
I13 0.00069 0.00013 -0.00054
I14 0.00018 0.00047 -0.00018
I15 -0.00060 -0.00296 0.00171
I16 -0.00103 -0.00029 -0.00066

I1 moved by 0.00000 0.00000 0.01500
Li1 -0.00055 -0.00067 0.00080
Li2 0.00012 0.00046 0.00000
Li3 0.00098 -0.00042 0.00417
Li4 0.00004 0.00009 0.00004
Ga1 -0.00064 0.00143 -0.00012
Ga2 0.00115 -0.00140 0.00016
Ga3 -0.00027 -0.00063 -0.00149
Ga4 0.00177 -0.00055 0.00331
Pd1 0.00096 -0.00087 0.00017
Pd2 -0.00039 0.00159 -0.00015
Pd3 -0.00018 -0.00067 0.00035
Pd4 0.00064 -0.00158 0.00052
I1 0.00297 0.00344 -0.03206
I2 0.00035 -0.00018 -0.00002
I3 -0.00095 0.00014 0.00046
I4 0.00172 0.00211 0.00047
I5 -0.00105 0.00066 0.00023
I6 -0.00463 0.00676 0.00839
I7 0.00072 -0.00021 0.00190
I8 0.00058 0.00045 0.00238
I9 0.00015 -0.00030 0.00030
I10 -0.00434 -0.00463 0.00626
I11 0.00024 0.00041 -0.00043
I12 -0.00044 -0.00021 0.00069
I13 0.00097 0.00035 -0.00065
I14 0.00196 -0.00167 0.00255
I15 -0.00104 -0.00365 0.00216
I16 -0.00084 -0.00026 -0.00039

I1 moved by 0.00000 0.00000 -0.01500
Li1 0.00052 0.00046 -0.00080
Li2 -0.00032 -0.00047 0.00000
Li3 -0.00083 0.00040 -0.00468
Li4 -0.00003 0.00010 -0.00004
Ga1 -0.00013 -0.00144 0.00011
Ga2 -0.00037 0.00139 -0.00014
Ga3 0.00026 -0.00015 0.00148
Ga4 -0.00155 0.00110 -0.00332
Pd1 0.00023 -0.00033 -0.00017
Pd2 0.00158 -0.00040 0.00015
Pd3 -0.00101 -0.00052 -0.00034
Pd4 -0.00182 0.00275 -0.00051
I1 -0.00416 -0.00263 0.03195
I2 0.00072 -0.00046 -0.00056
I3 0.00031 -0.00121 -0.00105
I4 -0.00104 -0.00101 -0.00104
I5 -0.00088 -0.00022 0.00087
I6 0.00498 -0.00467 -0.00711
I7 0.00121 -0.00026 -0.00078
I8 -0.00107 -0.00243 -0.00130
I9 0.00050 -0.00077 0.00029
I10 0.00381 0.00581 -0.00579
I11 0.00087 0.00024 0.00102
I12 -0.00063 -0.00044 -0.00011
I13 0.00097 0.00010 -0.00046
I14 -0.00249 0.00366 -0.00373
I15 0.00146 0.00163 -0.00320
I16 -0.00110 -0.00021 -0.00071

I5 moved by 0.01500 0.00000 0.00000
Li1 0.00090 -0.00246 -0.00077
Li2 -0.00024 -0.00004 -0.00042
Li3 0.00088 -0.00006 0.00026
Li4 -0.00009 0.00023 0.00068
Ga1 0.00324 0.00068 0.00467
Ga2 -0.00015 0.00037 0.00034
Ga3 0.00043 -0.00011 0.00026
Ga4 0.00150 0.00444 0.00072
Pd1 0.00076 -0.00180 -0.00185
Pd2 0.01190 0.00380 -0.00898
Pd3 -0.00056 -0.00028 0.00066
Pd4 0.02726 0.01319 0.03062
I1 -0.00090 -0.00102 -0.00038
I2 0.00117 -0.00016 -0.00004
I3 0.00126 0.00181 -0.00603
I4 0.00288 0.00046 0.00116
I5 -0.07826 -0.01578 -0.02274
I6 0.00176 0.00393 -0.00109
I7 0.00060 -0.00044 0.00077
I8 0.00109 -0.00392 0.00409
I9 0.00232 0.00076 0.00297
I10 0.00017 -0.00095 -0.00238
I11 0.00059 0.00005 0.00029
I12 -0.00093 -0.00039 0.00017
I13 0.01878 -0.00106 0.00024
I14 0.00303 0.00411 0.00366
I15 0.00255 -0.00538 -0.00589
I16 -0.00191 -0.00001 -0.00098

I5 moved by -0.01500 0.00000 0.00000
Li1 -0.00078 0.00210 0.00076
Li2 0.00004 0.00003 0.00042
Li3 -0.00069 0.00007 -0.00026
Li4 0.00011 -0.00004 -0.00068
Ga1 -0.00396 -0.00068 -0.00469
Ga2 0.00083 -0.00036 -0.00025
Ga3 -0.00044 -0.00066 -0.00026
Ga4 -0.00151 -0.00379 -0.00072
Pd1 0.00043 0.00063 0.00187
Pd2 -0.01156 -0.00287 0.00962
Pd3 -0.00064 -0.00091 -0.00068
Pd4 -0.03006 -0.01262 -0.03254
I1 -0.00015 0.00169 -0.00021
I2 -0.00010 -0.00049 -0.00054
I3 -0.00191 -0.00284 0.00539
I4 -0.00223 0.00056 -0.00172
I5 0.07859 0.01735 0.02508
I6 -0.00129 -0.00204 0.00225
I7 0.00134 -0.00003 0.00033
I8 -0.00159 0.00206 -0.00304
I9 -0.00163 -0.00178 -0.00231
I10 -0.00081 0.00198 0.00295
I11 0.00049 0.00062 0.00029
I12 -0.00014 -0.00027 0.00042
I13 -0.01675 0.00154 -0.00139
I14 -0.00352 -0.00225 -0.00485
I15 -0.00207 0.00349 0.00486
I16 -0.00003 -0.00045 -0.00011

I5 moved by 0.00000 0.01500 0.00000
Li1 -0.00284 0.00570 0.00086
Li2 -0.00002 0.00008 0.00005
Li3 0.00031 -0.00053 -0.00015
Li4 -0.00001 0.00019 0.00060
Ga1 -0.00027 0.00184 0.00433
Ga2 0.00046 -0.00098 -0.00042
Ga3 -0.00002 0.00001 0.00006
Ga4 0.00202 0.00541 0.00051
Pd1 0.00050 -0.00063 -0.00051
Pd2 0.00457 0.00370 -0.00223
Pd3 -0.00054 -0.00028 -0.00038
Pd4 0.01047 0.00291 0.00912
I1 0.00042 0.00754 0.00014
I2 0.00051 -0.00005 -0.00032
I3 0.00187 0.00104 -0.00513
I4 -0.00059 0.00110 -0.00112
I5 -0.01760 -0.03615 -0.01434
I6 0.00149 0.00230 -0.00100
I7 0.00076 -0.00022 0.00033
I8 -0.00150 0.00055 -0.00144
I9 0.00116 0.00027 0.00155
I10 -0.00074 0.00110 0.00251
I11 0.00082 0.00042 0.00017
I12 -0.00057 -0.00026 0.00027
I13 0.00228 -0.00045 -0.00010
I14 0.00117 0.00423 0.00275
I15 -0.00291 0.00134 0.00446
I16 -0.00119 -0.00016 -0.00058

I5 moved by 0.00000 -0.01500 0.00000
Li1 0.00311 -0.00618 -0.00090
Li2 -0.00017 -0.00010 -0.00005
Li3 -0.00012 0.00054 0.00016
Li4 0.00003 0.00000 -0.00060
Ga1 -0.00051 -0.00179 -0.00432
Ga2 0.00032 0.00101 0.00042
Ga3 0.00002 -0.00077 -0.00008
Ga4 -0.00205 -0.00471 -0.00050
Pd1 0.00068 -0.00056 0.00050
Pd2 -0.00345 -0.00250 0.00226
Pd3 -0.00065 -0.00091 0.00038
Pd4 -0.01165 -0.00143 -0.00913
I1 -0.00156 -0.00697 -0.00075
I2 0.00056 -0.00059 -0.00026
I3 -0.00249 -0.00210 0.00448
I4 0.00124 -0.00003 0.00053
I5 0.01551 0.03672 0.01541
I6 -0.00105 -0.00038 0.00213
I7 0.00118 -0.00025 0.00077
I8 0.00103 -0.00250 0.00254
I9 -0.00049 -0.00133 -0.00095
I10 0.00011 -0.00005 -0.00194
I11 0.00024 0.00023 0.00042
I12 -0.00050 -0.00039 0.00032
I13 -0.00032 0.00090 -0.00100
I14 -0.00161 -0.00231 -0.00385
I15 0.00334 -0.00328 -0.00549
I16 -0.00075 -0.00030 -0.00052

I5 moved by 0.00000 0.00000 0.01500
Li1 -0.00118 0.00117 0.00128
Li2 0.00016 0.00038 0.00016
Li3 0.00003 -0.00023 0.00026
Li4 -0.00003 -0.00018 -0.00058
Ga1 -0.00422 0.00027 0.00283
Ga2 -0.00007 -0.00156 -0.00044
Ga3 0.00003 -0.00095 -0.00171
Ga4 0.00144 0.00169 0.00124
Pd1 0.00066 -0.00003 0.00012
Pd2 -0.00131 0.00085 0.00492
Pd3 -0.00052 0.00005 0.00003
Pd4 0.02988 0.01092 0.01849
I1 -0.00086 0.00017 -0.00061
I2 0.00024 -0.00010 0.00105
I3 -0.00354 -0.00410 0.00733
I4 0.00139 -0.00128 0.00157
I5 -0.02398 -0.01448 -0.05873
I6 -0.00177 -0.00263 0.00371
I7 0.00075 -0.00001 0.00055
I8 0.00133 -0.00263 0.00368
I9 0.00260 0.00129 0.00301
I10 -0.00070 0.00207 0.00339
I11 0.00048 0.00034 0.00020
I12 -0.00030 -0.00022 0.00046
I13 0.00175 -0.00021 -0.00278
I14 0.00306 0.00519 0.00404
I15 -0.00480 0.00446 0.00603
I16 -0.00053 -0.00026 0.00052

I5 moved by 0.00000 0.00000 -0.01500
Li1 0.00116 -0.00134 -0.00127
Li2 -0.00035 -0.00039 -0.00015
Li3 0.00017 0.00023 -0.00026
Li4 0.00005 0.00037 0.00059
Ga1 0.00360 -0.00029 -0.00318
Ga2 0.00081 0.00156 0.00047
Ga3 -0.00003 0.00020 0.00170
Ga4 -0.00142 -0.00089 -0.00120
Pd1 0.00052 -0.00116 -0.00012
Pd2 0.00223 0.00027 -0.00493
Pd3 -0.00066 -0.00125 -0.00005
Pd4 -0.03282 -0.01018 -0.01913
I1 -0.00020 0.00049 0.00002
I2 0.00084 -0.00055 -0.00163
I3 0.00303 0.00320 -0.00817
I4 -0.00070 0.00230 -0.00212
I5 0.02384 0.01528 0.06090
I6 0.00221 0.00451 -0.00256
I7 0.00119 -0.00046 0.00056
I8 -0.00181 0.00071 -0.00259
I9 -0.00188 -0.00229 -0.00235
I10 0.00007 -0.00107 -0.00290
I11 0.00060 0.00032 0.00039
I12 -0.00077 -0.00044 0.00013
I13 0.00012 0.00068 0.00170
I14 -0.00353 -0.00332 -0.00517
I15 0.00515 -0.00629 -0.00704
I16 -0.00141 -0.00020 -0.00165
```

### The modes' shifts

Each relaxed mode's eigenvector was applied to the two cells' dynamical matrices, which gives its frequency in each to first order and keeps the modes paired. The bulk modulus from the two cells is 0.4802/0.02400 = 20.0 GPa. For the highest mode the slope is (256.94 − 250.27)/0.4802 = 13.88 cm⁻¹ per GPa, and its Grüneisen parameter, the modulus times the slope over the frequency, is 20.0 × 13.88/253.6 = 1.10. An error bar is half the difference between the slopes from squeezing and from stretching, so it holds both the noise and the curvature.

| cm⁻¹ | Symmetry | Squeezed | Stretched | Slope (cm⁻¹ per GPa) | Grüneisen parameter | Kinetic energy and motion |
| --- | --- | --- | --- | --- | --- | --- |
| 28.42 | A2 | 28.90 | 28.06 | 1.75 ± 0.19 | 1.23 | Ga 37%, Pd 34%, I 29% |
| 29.91 | B2 | 30.38 | 29.34 | 2.16 ± 0.28 | 1.45 | I 56%, Ga 27%, Pd 17% |
| 35.83 | E | 37.40 | 34.33 | 6.39 ± 0.08 | 3.57 | I 62%, Ga 20%, Pd 18% |
| 38.73 | A2 | 39.89 | 37.63 | 4.70 ± 0.02 | 2.43 | I 81% |
| 39.91 | B1 | 40.55 | 39.29 | 2.61 ± 0.05 | 1.31 | I 91% |
| 40.97 | A1 | 41.60 | 40.36 | 2.59 ± 0.04 | 1.27 | I 91% |
| 45.17 | E | 46.31 | 44.07 | 4.66 ± 0.09 | 2.06 | I 85% |
| 48.33 | A2 | 49.61 | 47.09 | 5.25 ± 0.11 | 2.17 | I 74%, Pd 16% |
| 49.62 | B2 | 50.45 | 48.83 | 3.38 ± 0.03 | 1.36 | I 88% |
| 52.79 | E | 53.47 | 52.16 | 2.73 ± 0.01 | 1.04 | I 88% |
| 54.99 | B1 | 55.56 | 54.44 | 2.34 ± 0.03 | 0.85 | I 76%, Pd 23% |
| 55.76 | E | 57.05 | 54.53 | 5.24 ± 0.03 | 1.88 | I 87% |
| 57.40 | B1 | 58.40 | 56.46 | 4.03 ± 0.04 | 1.40 | I 84% |
| 58.09 | A1 | 58.89 | 57.31 | 3.29 ± 0.10 | 1.13 | I 93% |
| 58.15 | A2 | 58.52 | 57.80 | 1.51 ± 0.01 | 0.52 | I 96% |
| 59.95 | E | 60.71 | 59.23 | 3.07 ± 0.02 | 1.02 | I 90% |
| 63.19 | B2 | 63.53 | 62.96 | 1.19 ± 0.19 | 0.38 | I 69%, Pd 17% |
| 65.79 | E | 66.27 | 65.32 | 1.98 ± 0.03 | 0.60 | I 72%, Pd 20% |
| 67.05 | A2 | 67.68 | 66.46 | 2.53 ± 0.03 | 0.76 | I 76%, Ga 18% |
| 68.57 | E | 69.31 | 67.86 | 3.02 ± 0.05 | 0.88 | I 69%, Ga 19% |
| 69.03 | B2 | 69.97 | 68.10 | 3.89 ± 0.12 | 1.13 | I 89% |
| 70.78 | B1 | 71.98 | 69.62 | 4.89 ± 0.08 | 1.38 | I 86% |
| 73.86 | A1 | 74.51 | 73.24 | 2.64 ± 0.03 | 0.72 | I 54%, Pd 33% |
| 76.46 | A2 | 77.23 | 75.71 | 3.18 ± 0.09 | 0.83 | I 97% |
| 77.54 | E | 78.46 | 76.65 | 3.76 ± 0.07 | 0.97 | I 84% |
| 81.31 | E | 82.21 | 80.44 | 3.68 ± 0.07 | 0.90 | I 92% |
| 83.12 | B1 | 84.53 | 81.77 | 5.73 ± 0.09 | 1.38 | I 96% |
| 83.60 | A1 | 84.42 | 82.79 | 3.39 ± 0.07 | 0.81 | I 96% |
| 84.88 | B2 | 85.65 | 84.14 | 3.15 ± 0.06 | 0.74 | I 88% |
| 84.95 | E | 86.00 | 83.93 | 4.32 ± 0.08 | 1.02 | I 78% |
| 85.14 | B1 | 86.90 | 83.47 | 7.15 ± 0.05 | 1.68 | I 62%, Pd 25% |
| 89.42 | B2 | 90.69 | 88.21 | 5.17 ± 0.06 | 1.16 | I 81% |
| 96.17 | A1 | 97.50 | 94.91 | 5.40 ± 0.08 | 1.12 | I 96% |
| 102.02 | E | 103.02 | 101.03 | 4.14 ± 0.12 | 0.81 | I 67%, Pd 17%, Ga 15%; stretches Pd–I |
| 114.51 | E | 115.34 | 113.70 | 3.41 ± 0.08 | 0.60 | I 81%, Pd 16% |
| 117.52 | B2 | 117.99 | 117.10 | 1.85 ± 0.01 | 0.32 | I 72%, Ga 27% |
| 129.73 | A1 | 131.06 | 128.42 | 5.49 ± 0.13 | 0.85 | I 69%, Pd 31%; stretches Pd–I |
| 135.04 | B1 | 136.39 | 133.73 | 5.54 ± 0.11 | 0.82 | I 52%, Pd 43% |
| 137.60 | E | 138.89 | 136.35 | 5.31 ± 0.11 | 0.77 | I 79%, Pd 18%; stretches Pd–I |
| 138.32 | A1 | 139.48 | 137.19 | 4.78 ± 0.11 | 0.69 | I 89%; stretches Pd–I |
| 142.24 | A2 | 143.00 | 141.48 | 3.16 ± 0.11 | 0.44 | Pd 55%, Ga 35% |
| 156.32 | B2 | 158.87 | 153.75 | 10.68 ± 0.42 | 1.37 | Pd 27%, Ga 27%, Li 25% |
| 159.56 | A2 | 162.65 | 156.50 | 12.81 ± 0.35 | 1.61 | Li 40%, Ga 31%, I 23%; stretches Ga–I |
| 161.04 | E | 162.45 | 159.64 | 5.85 ± 0.18 | 0.73 | Pd 47%, Ga 38% |
| 164.34 | B2 | 167.28 | 161.64 | 11.75 ± 0.11 | 1.43 | Li 34%, Ga 30%, I 19% |
| 170.40 | E | 172.37 | 168.47 | 8.13 ± 0.19 | 0.95 | Pd 47%, I 32%; stretches Pd–I |
| 170.52 | A2 | 171.96 | 169.11 | 5.95 ± 0.16 | 0.70 | Pd 58%, I 31%; stretches Pd–I |
| 171.29 | B1 | 172.60 | 170.00 | 5.42 ± 0.14 | 0.63 | Pd 57%, I 42%; stretches Pd–I |
| 174.23 | E | 176.28 | 172.23 | 8.44 ± 0.20 | 0.97 | Ga 37%, I 26%, Li 21%; stretches Ga–I and Pd–I |
| 176.71 | B2 | 180.55 | 172.41 | 16.96 ± 1.54 | 1.92 | Li 62%, Ga 23% |
| 180.66 | E | 185.10 | 176.29 | 18.34 ± 0.48 | 2.03 | Li 72% |
| 187.93 | A2 | 193.14 | 182.84 | 21.45 ± 0.46 | 2.28 | Li 79% |
| 212.33 | E | 215.87 | 208.81 | 14.68 ± 0.44 | 1.38 | Li 43%, Ga 39% |
| 213.15 | A1 | 217.29 | 209.04 | 17.18 ± 0.50 | 1.61 | Li 54%, Ga 34% |
| 213.94 | B1 | 217.70 | 210.19 | 15.63 ± 0.50 | 1.46 | Li 45%, Ga 32%, Pd 17% |
| 219.24 | E | 223.61 | 214.92 | 18.08 ± 0.50 | 1.65 | Li 74%, Ga 20% |
| 230.21 | A2 | 233.88 | 226.56 | 15.26 ± 0.47 | 1.33 | Li 68%, Ga 24% |
| 235.50 | B2 | 239.81 | 231.64 | 17.01 ± 0.40 | 1.44 | Li 73%, Ga 22% |
| 241.58 | B1 | 244.97 | 238.25 | 14.01 ± 0.36 | 1.16 | Li 51%, Ga 35% |
| 248.94 | A1 | 251.66 | 246.25 | 11.26 ± 0.31 | 0.91 | Ga 46%, Li 42% |
| 253.55 | E | 256.94 | 250.27 | 13.88 ± 0.26 | 1.10 | Li 59%, Ga 33% |

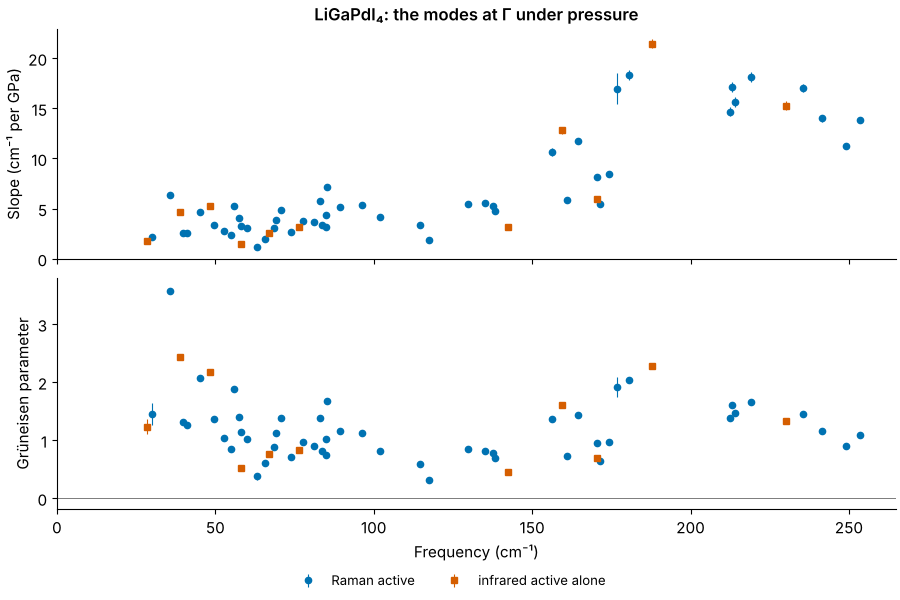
The slope with pressure (top) and the Grüneisen parameter (bottom) of each mode at Γ of polymorph S1 of LiGaPdI4. An error bar is half the difference between the slopes from squeezing and from stretching.

The error bars are numerical, and rounded up. They leave out the functional's own error, which is usually the larger, and all effects of temperature.

```
Our DFT code, r²SCAN+rVV10, the forces in the squeezed cell: 28 atoms (P4_322 at rest), 4×4×3 k-points, 500 eV, 5 s (median of 22 runs) on one NVIDIA H100 GPU
Our DFT code, r²SCAN+rVV10, the forces in the stretched cell: 28 atoms (P4_322 at rest), 4×4×3 k-points, 500 eV, 5 s (median of 22 runs) on one NVIDIA H100 GPU
```

## Optical properties of LiGaPdI4 in polymorph S1

Values are for ordering S1 (P4322) alone. It stands for 100% of this polymorph's weight at 300 K, which includes any orderings that have no DFT of their own.

#### Set-up

The cell has 28 atoms, and these vectors in Å, which fix the axes x, y and z and all fractional coordinates: a₁ = (8.4667, 0.0000, 0.0000); a₂ = (0.0000, 8.4667, 0.0000); a₃ = (0.0000, 0.0000, 12.0167). The ground state is that of r²SCAN+rVV10 in VASP, at 600 eV on a 2×2×2 mesh, with 248 valence electrons.

```
       N       E                     dE             d eps       ncg     rms          rms(c)
DAV:   1    -0.553274804011E+03   -0.55327E+03   -0.77743E+00  2640   0.140E+01    0.718E+00
DAV:   2    -0.553130222740E+03    0.14458E+00   -0.87473E-01  2864   0.112E+01    0.493E+00
DAV:   3    -0.553136293652E+03   -0.60709E-02   -0.24166E-01  2768   0.429E+00    0.335E+00
DAV:   4    -0.553143375028E+03   -0.70814E-02   -0.68929E-02  3296   0.798E-01    0.274E+00
DAV:   5    -0.553143162872E+03    0.21216E-03   -0.41827E-02  3208   0.948E-01    0.214E+00
DAV:   6    -0.553140835658E+03    0.23272E-02   -0.10753E-02  3088   0.543E-01    0.510E-01
DAV:   7    -0.553142385455E+03   -0.15498E-02   -0.21300E-03  2832   0.284E-01    0.814E-01
DAV:   8    -0.553143313013E+03   -0.92756E-03   -0.89723E-04  3128   0.923E-02    0.173E+00
DAV:   9    -0.553142829792E+03    0.48322E-03   -0.31829E-04  2664   0.539E-02    0.135E+00
DAV:  10    -0.553142315250E+03    0.51454E-03   -0.16175E-04  2880   0.679E-02    0.901E-01
DAV:  11    -0.553141726074E+03    0.58918E-03   -0.84580E-05  2432   0.437E-02    0.377E-01
DAV:  12    -0.553141705646E+03    0.20427E-04   -0.12594E-05  1624   0.198E-02    0.351E-01
DAV:  13    -0.553141549591E+03    0.15606E-03   -0.85818E-06  1488   0.234E-02    0.162E-01
DAV:  14    -0.553141438851E+03    0.11074E-03   -0.12964E-05  1576   0.160E-02    0.563E-02
DAV:  15    -0.553141441221E+03   -0.23697E-05   -0.41570E-06  1488   0.162E-02
   1 F= -.55314144E+03 E0= -.55314144E+03  d E =-.681216E-13
```

Its density was then held while many empty bands were found on other meshes. ε₂ is the sum of the squared dipoles of all the vertical transitions at each energy, integrated by tetrahedra, and ε₁ follows from it by the Kramers–Kronig relation. This treats electrons and holes as independent, so it has no excitons, no local fields and no transitions that need a phonon. These are the optical run's main settings.

```
ENCUT = 600
NBANDS = 368
ISMEAR = -5
SIGMA = 0.03
METAGGA = R2SCAN
LUSE_VDW = True
BPARAM = 11.95
CPARAM = 0.0093
ICHARG = 11
LOPTICS = True
OMEGAMAX = 120
NEDOS = 12001
CSHIFT = 1e-06
```

#### Convergence

On the 3×3×2 mesh VASP's real part begins with the static tensor:

```
  frequency dependent      REAL DIELECTRIC FUNCTION (independent particle, no local field effects) density-density
     E(ev)        X           Y           Z          XY          YZ          ZX
    0.000000    6.695045    6.695045    7.550564    0.000000    0.000000   -0.000000
```

On the 4×4×3 mesh VASP's real part begins with the static tensor:

```
  frequency dependent      REAL DIELECTRIC FUNCTION (independent particle, no local field effects) density-density
     E(ev)        X           Y           Z          XY          YZ          ZX
    0.000000    6.656106    6.656106    7.456764    0.000000    0.000000   -0.000000
```

| Mesh | Distinct points | Bands | Complete to (eV) | Least direct gap (eV) | ε₁(0) along x | Along y | Along z | Mean |
| --- | --- | --- | --- | --- | --- | --- | --- | --- |
| 3×3×2 | 6 | 368 | 22.3 | 0.793 | 6.695 | 6.695 | 7.551 | 6.980 |
| 4×4×3 | 12 | 368 | 22.22 | 0.793 | 6.656 | 6.656 | 7.457 | 6.923 |

A run is complete up to its top band's lowest level, measured from the valence top. VASP rounds the number of bands up to suit its processors, so two meshes can have unlike numbers. The finer mesh is the one used from here on. As a check, the static limit was also summed directly from the dipoles at the mesh's points, as ε = 1 + (8π e²/V) Σ w r²/ΔE, where r² is the squared dipole as a mean over x, y and z, with e² = 14.400 eV Å, V = 861.42 Å³ and w each point's weight with its spins. That gives 6.954, against 6.923 from VASP. Up to 20 eV, where both runs are complete, this sum is 7.014 on the coarser mesh and 6.917 on the finer. The table shows how this sum and the oscillator strengths build up with the transitions' energy.

| Up to (eV) | ε₁(0) so far | Electrons' worth of strength |
| --- | --- | --- |
| 1 | 1.041 | 0.02 |
| 2 | 2.125 | 1.77 |
| 3 | 2.803 | 4.19 |
| 4 | 3.375 | 8.79 |
| 5 | 3.928 | 15.81 |
| 6 | 4.554 | 27.57 |
| 7 | 5.148 | 43.47 |
| 8 | 5.797 | 66.20 |
| 10 | 6.409 | 96.09 |
| 12 | 6.658 | 114.58 |
| 14 | 6.784 | 127.66 |
| 16 | 6.852 | 137.06 |
| 18 | 6.891 | 144.00 |
| 20 | 6.917 | 149.97 |
| 22 | 6.934 | 154.68 |
| 24 | 6.944 | 157.87 |
| 26 | 6.948 | 159.41 |
| 28 | 6.949 | 159.84 |
| 30 | 6.950 | 160.16 |
| all | 6.954 | 167.67 |

A complete set of bands would give about the cell's 248 electrons, so 80 are missing, all in transitions above 22.22 eV. One electron's strength at the energy ΔE adds (4π e² ħ²/mV)/ΔE² = 1.60 eV²/ΔE² to the static permittivity. So the permittivity here is too low, by at most 80 × 1.60/22.22² = 0.26, and by less as far as those transitions lie higher.

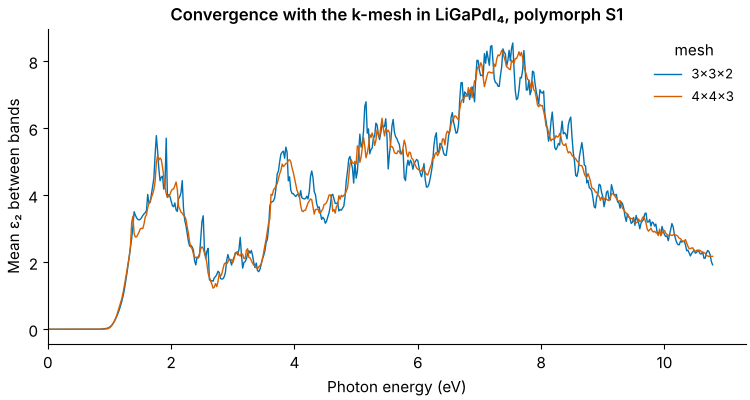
The mean ε₂ of transitions between bands on each k-mesh, as calculated, with no shift and no further smoothing.

#### The gap

The band edges were sought on the finer mesh and in a further run at the held density, at Γ and at the band edges' own points. These are VASP's levels in eV round the gap, where the edges and the least direct gap lie.

```
 k-point     1 :       0.0000    0.0000    0.0000
  band No.  band energies     occupation
    123       3.1708      2.00000
    124       3.3372      2.00000
    125       4.1305      0.00000
    126       4.5399      0.00000
```

So r²SCAN+rVV10 has the valence top at Γ and the conduction bottom at Γ, and its gap is 4.1305 − 3.3372 = 0.793 eV. The least direct gap is 0.793 eV, at Γ.

A semilocal functional tends to make gaps too narrow, so the levels were calculated again in the hybrid HSE06. A gap needs fewer k-points than a spectrum does. It was run at 500 eV on a 3×3×2 mesh, with the band edges' own points added at no weight where the mesh lacks them. r²SCAN was run first with the same settings and no rVV10, to give the starting orbitals and a gap to compare with.

```
 k-point     1 :       0.0000    0.0000    0.0000
  band No.  band energies     occupation
    123       3.1845      2.00000
    124       3.3411      2.00000
    125       4.1475      0.00000
    126       4.5592      0.00000
```

Its gap is 4.1475 − 3.3411 = 0.806 eV, and its least direct gap among these few points 0.806 eV. The hybrid then took these settings and cycles.

```
ENCUT = 500
NBANDS = 136
GGA = PE
LHFCALC = True
HFSCREEN = 0.20787
PRECFOCK = Fast
```

```
       N       E                     dE             d eps       ncg     rms          rms(c)
DAV:   1    -0.936043320735E+02   -0.93604E+02   -0.37981E+00  2368   0.123E+01    0.476E+00
DAV:   2    -0.936998824418E+02   -0.95550E-01   -0.80415E-01  2480   0.536E+00    0.425E+00
DAV:   3    -0.936962154333E+02    0.36670E-02   -0.79291E-02  2744   0.175E+00    0.406E+00
DAV:   4    -0.936976507038E+02   -0.14353E-02   -0.22895E-02  2256   0.768E-01    0.330E+00
DAV:   5    -0.936983877593E+02   -0.73706E-03   -0.21465E-03  1304   0.392E-01    0.260E+00
DAV:   6    -0.936985089883E+02   -0.12123E-03   -0.12191E-03  1104   0.299E-01    0.205E+00
DAV:   7    -0.936988784689E+02   -0.36948E-03   -0.19057E-03  1304   0.168E-01    0.157E+00
DAV:   8    -0.936991541513E+02   -0.27568E-03   -0.65703E-04  1072   0.123E-01
   1 F= -.93699154E+02 E0= -.93699154E+02  d E =-.337657E-50
```

These are its levels at every point that was run.

```
 k-point     1 :       0.0000    0.0000    0.0000
  band No.  band energies     occupation
    123       2.8805      2.00000
    124       2.9851      2.00000
    125       4.2078      0.00000
    126       4.7278      0.00000
 k-point     2 :       0.3333    0.0000    0.0000
  band No.  band energies     occupation
    123       2.6789      2.00000
    124       2.8841      2.00000
    125       4.3904      0.00000
    126       4.8118      0.00000
 k-point     3 :       0.3333    0.3333    0.0000
  band No.  band energies     occupation
    123       2.5635      2.00000
    124       2.6983      2.00000
    125       4.7164      0.00000
    126       4.9619      0.00000
 k-point     4 :       0.0000    0.0000    0.5000
  band No.  band energies     occupation
    123       2.6495      2.00000
    124       2.6495      2.00000
    125       4.5386      0.00000
    126       4.5386      0.00000
 k-point     5 :       0.3333    0.0000    0.5000
  band No.  band energies     occupation
    123       2.7140      2.00000
    124       2.7140      2.00000
    125       4.6480      0.00000
    126       4.6480      0.00000
 k-point     6 :       0.3333    0.3333    0.5000
  band No.  band energies     occupation
    123       2.6752      2.00000
    124       2.6752      2.00000
    125       4.8819      0.00000
    126       4.8819      0.00000
```

The valence top lies at Γ and the conduction bottom at Γ, so the gap is 4.2078 − 2.9851 = 1.223 eV. Among these points the least direct gap is 1.223 eV, at Γ. At the same settings the hybrid thus changes the gap by +0.416 eV. Those settings, with no rVV10, a lower cutoff and fewer points, take the gap from r²SCAN+rVV10's 0.793 to 0.806 eV, which no error bar here covers. Against the gap of the spectrum's own bands, HSE06's lies 1.2227 − 0.7933 = 0.4294 eV higher. Moving all their empty levels up by that puts their least direct gap at 0.793 + 0.429 = 1.22 eV.

For an error bar both were run again on a 2×2×1 mesh. First r²SCAN, then HSE06:

```
 k-point     1 :       0.0000    0.0000    0.0000
  band No.  band energies     occupation
    123       3.1898      2.00000
    124       3.3443      2.00000
    125       4.1506      0.00000
    126       4.5634      0.00000
```

```
 k-point     1 :       0.0000    0.0000    0.0000
  band No.  band energies     occupation
    123       2.8682      2.00000
    124       2.9877      2.00000
    125       4.2288      0.00000
    126       4.7341      0.00000
```

Here the gaps are 4.1506 − 3.3443 = 0.806 eV and 4.2288 − 2.9877 = 1.241 eV, so the hybrid's change is +0.435 eV. HSE06's gaps on the two meshes differ by |1.2227 − 1.2411| = 0.0184 eV.

Heavy atoms' orbitals make up part of the band edges, so r²SCAN was also run with spinors and spin–orbit coupling, self-consistently on a 2×2×1 mesh with the band edges' own points added. Without the coupling it gave edges that are already printed above. These are the edges with it, where each level holds one electron.

```
 k-point     1 :       0.0000    0.0000    0.0000
  band No.  band energies     occupation
    245       3.2760      1.00000
    246       3.2760      1.00000
    247       3.4610      1.00000
    248       3.4610      1.00000
    249       4.1837      0.00000
    250       4.1837      0.00000
    251       4.5647      0.00000
    252       4.5647      0.00000
```

The gap goes from 4.1506 − 3.3443 = 0.806 eV to 4.1837 − 3.4610 = 0.723 eV, a change of -0.084 eV. Added to HSE06's gap, that gives 1.14 eV. The spectrum below leaves the coupling out.

#### Which transitions are allowed

A transition's oscillator strength along an axis is f = ΔE |r|² / (ħ²/2m), with r the dipole between its two states, read from VASP's file WAVEDER. It is added up over degenerate levels, for one spin. ħ²/2m is 3.810 eV Å². Here and below, physical constants are CODATA's. V1 is the highest filled band and C1 the lowest empty one. Here a transition counts as allowed if f reaches 0.05 along some axis, as forbidden if it stays under 0.001, and as weak in between. These are the lowest at the points of the further run, among those from at most the 11 highest filled bands to at most the 7 lowest empty ones, with r²SCAN+rVV10's own energies.

At Γ:

| ΔE (eV) | From | To | r² along x, y, z (Å²) | f along x | f along y | f along z | Kind |
| --- | --- | --- | --- | --- | --- | --- | --- |
| 0.793 | V1 (I p 66% and Pd d 33%) | C1 (Pd d 35%, Ga s 31% and I p 28%) | 0.0000, 0.0000, 0.0000 | 0.0000 | 0.0000 | 0.0000 | forbidden |
| 0.960 | V2 (I p 48% and Pd d 45%) | C1 (Pd d 35%, Ga s 31% and I p 28%) | 0.0000, 0.0000, 5.8331 | 0.0000 | 0.0000 | 1.4693 | allowed |
| 1.124 | V3+4 (I p 55% and Pd d 44%) | C1 (Pd d 35%, Ga s 31% and I p 28%) | 0.7543, 0.7543, 0.0000 | 0.2225 | 0.2225 | 0.0000 | allowed |
| 1.197 | V5 (Pd d 54% and I p 42%) | C1 (Pd d 35%, Ga s 31% and I p 28%) | 0.0000, 0.0000, 0.0000 | 0.0000 | 0.0000 | 0.0000 | forbidden |
| 1.203 | V1 (I p 66% and Pd d 33%) | C2 (Ga s 35%, I p 29% and Pd d 28%) | 0.0000, 0.0000, 1.1613 | 0.0000 | 0.0000 | 0.3666 | allowed |
| 1.284 | V1 (I p 66% and Pd d 33%) | C3+4 (Pd d 33%, I p 32% and Ga s 31%) | 0.1584, 0.1584, 0.0000 | 0.0534 | 0.0534 | 0.0000 | allowed |
| 1.369 | V2 (I p 48% and Pd d 45%) | C2 (Ga s 35%, I p 29% and Pd d 28%) | 0.0000, 0.0000, 0.0000 | 0.0000 | 0.0000 | 0.0000 | forbidden |
| 1.425 | V6 (Pd d 64% and I p 36%) | C1 (Pd d 35%, Ga s 31% and I p 28%) | 0.0000, 0.0000, 0.4988 | 0.0000 | 0.0000 | 0.1865 | allowed |
| 1.443 | V7+8 (I p 56% and Pd d 33%) | C1 (Pd d 35%, Ga s 31% and I p 28%) | 0.9979, 0.9979, 0.0000 | 0.3780 | 0.3780 | 0.0000 | allowed |
| 1.450 | V2 (I p 48% and Pd d 45%) | C3+4 (Pd d 33%, I p 32% and Ga s 31%) | 0.5959, 0.5959, 0.0000 | 0.2268 | 0.2268 | 0.0000 | allowed |
| 1.503 | V9 (I p 65% and Pd d 33%) | C1 (Pd d 35%, Ga s 31% and I p 28%) | 0.0000, 0.0000, 0.0000 | 0.0000 | 0.0000 | 0.0000 | forbidden |
| 1.533 | V3+4 (I p 55% and Pd d 44%) | C2 (Ga s 35%, I p 29% and Pd d 28%) | 0.5146, 0.5146, 0.0000 | 0.2071 | 0.2071 | 0.0000 | allowed |

The lowest transition, at Γ, goes from I p 66% and Pd d 33% to Pd d 35%, Ga s 31% and I p 28%. It is forbidden. The lowest allowed one at the points listed lies 0.167 eV higher, at Γ.

#### The spectrum

These are rows of VASP's imaginary part, every 0.1 eV and then every 0.5, on the 4×4×3 mesh, from just under the gap, before any shift.

```
  frequency dependent IMAGINARY DIELECTRIC FUNCTION (independent particle, no local field effects) density-density
     E(ev)      X         Y         Z        XY        YZ        ZX
    0.500000    0.000000    0.000000    0.000000    0.000000    0.000000    0.000000
    0.600000    0.000000    0.000000    0.000000    0.000000    0.000000    0.000000
    0.700000    0.000000    0.000000    0.000000    0.000000    0.000000    0.000000
    0.800000    0.000003    0.000003    0.000050    0.000000    0.000000    0.000000
    0.900000    0.000784    0.000784    0.012499    0.000000    0.000000   -0.000000
    1.000000    0.005941    0.005941    0.107750    0.000000    0.000000    0.000000
    1.100000    0.044715    0.044715    0.903619    0.000000    0.000000   -0.000000
    1.200000    0.207304    0.207304    2.325611    0.000000    0.000000    0.000000
    1.300000    0.835176    0.835176    4.139840    0.000000    0.000000   -0.000000
    1.400000    2.055844    2.055844    4.429630    0.000000    0.000000    0.000000
    1.500000    2.780351    2.780351    3.446096    0.000000    0.000000    0.000000
    1.600000    3.392153    3.392153    3.461916    0.000000    0.000000    0.000000
    1.700000    3.564315    3.564315    4.963802    0.000000   -0.000000   -0.000000
    1.800000    4.369708    4.369708    6.465490    0.000000    0.000000    0.000000
    1.900000    3.800139    3.800139    5.121755    0.000000    0.000000   -0.000000
    2.000000    3.419822    3.419822    5.530750    0.000000    0.000000    0.000000
    2.100000    3.435763    3.435763    5.820672    0.000000    0.000000   -0.000000
    2.200000    2.975981    2.975981    4.255903    0.000000    0.000000    0.000000
    2.300000    2.125642    2.125642    3.484382    0.000000    0.000000   -0.000000
    2.400000    1.237641    1.237641    3.903630    0.000000    0.000000    0.000000
    2.500000    1.425454    1.425454    4.574863    0.000000   -0.000000    0.000000
    2.600000    1.177558    1.177558    2.565255    0.000000    0.000000    0.000000
    2.700000    0.815337    0.815337    2.082977    0.000000    0.000000   -0.000000
    2.800000    1.182531    1.182531    2.104062    0.000000    0.000000    0.000000
    2.900000    1.831988    1.831988    2.130605    0.000000    0.000000   -0.000000
    3.000000    2.090414    2.090414    1.757660    0.000000   -0.000000    0.000000
    3.100000    2.379636    2.379636    1.856415    0.000000    0.000000   -0.000000
    3.200000    2.185358    2.185358    1.873456    0.000000    0.000000    0.000000
    3.300000    2.303130    2.303130    1.505918    0.000000   -0.000000   -0.000000
    3.400000    2.022620    2.022620    1.337259    0.000000    0.000000    0.000000
    3.500000    2.676348    2.676348    1.544141    0.000000    0.000000    0.000000
    3.600000    3.198197    3.198197    3.423580    0.000000    0.000000   -0.000000
    3.700000    3.867290    3.867290    5.146864    0.000000    0.000000    0.000000
    3.800000    4.122029    4.122029    6.947622    0.000000    0.000000    0.000000
    3.900000    4.861520    4.861520    5.363662    0.000000    0.000000    0.000000
    4.000000    4.516378    4.516378    4.457421    0.000000    0.000000    0.000000
    4.100000    3.834677    3.834677    3.483010    0.000000   -0.000000    0.000000
    4.200000    3.733313    3.733313    3.593960    0.000000    0.000000    0.000000
    4.300000    3.625021    3.625021    3.743404    0.000000    0.000000    0.000000
    4.400000    3.572182    3.572182    3.208322    0.000000   -0.000000   -0.000000
    4.500000    3.667115    3.667115    3.845732    0.000000    0.000000    0.000000
    4.600000    3.788862    3.788862    4.590325    0.000000    0.000000    0.000000
    4.700000    3.531818    3.531818    4.011525    0.000000    0.000000    0.000000
    4.800000    3.603591    3.603591    4.686168    0.000000   -0.000000    0.000000
    4.900000    5.215627    5.215627    4.404334    0.000000    0.000000    0.000000
    5.000000    4.989057    4.989057    4.349745    0.000000   -0.000000    0.000000
    5.100000    5.865919    5.865919    4.028382    0.000000   -0.000000    0.000000
    5.200000    5.515325    5.515325    4.867209    0.000000    0.000000    0.000000
    5.300000    5.842450    5.842450    4.676670    0.000000    0.000000   -0.000000
    5.400000    6.527600    6.527600    5.294837    0.000000    0.000000    0.000000
    5.500000    6.527603    6.527603    4.386118    0.000000    0.000000    0.000000
    5.600000    6.016380    6.016380    3.848468    0.000000    0.000000   -0.000000
    5.700000    6.316685    6.316685    2.840198    0.000000    0.000000   -0.000000
    5.800000    6.657508    6.657508    2.968679    0.000000    0.000000    0.000000
    5.900000    5.981571    5.981571    3.248554    0.000000    0.000000    0.000000
    6.000000    5.321986    5.321986    3.703918    0.000000    0.000000    0.000000
    6.100000    5.247246    5.247246    3.767504    0.000000    0.000000    0.000000
    6.200000    5.461013    5.461013    3.481448    0.000000   -0.000000    0.000000
    6.300000    5.920227    5.920227    3.787420    0.000000    0.000000    0.000000
    6.400000    5.788093    5.788093    5.600869    0.000000    0.000000    0.000000
    6.500000    5.881356    5.881356    5.819791    0.000000    0.000000    0.000000
    6.600000    6.470575    6.470575    6.164113    0.000000    0.000000    0.000000
    6.700000    7.071425    7.071425    6.181161    0.000000    0.000000   -0.000000
    6.800000    6.881618    6.881618    6.876069    0.000000    0.000000    0.000000
    6.900000    7.354363    7.354363    6.774852    0.000000    0.000000    0.000000
    7.000000    7.501640    7.501640    8.056190    0.000000    0.000000    0.000000
    7.100000    7.696663    7.696663    6.802180    0.000000    0.000000   -0.000000
    7.200000    7.879762    7.879762    7.147014    0.000000   -0.000000   -0.000000
    7.300000    8.373567    8.373567    7.703850    0.000000   -0.000000    0.000000
    7.400000    8.383582    8.383582    7.572791    0.000000    0.000000    0.000000
    7.500000    8.029309    8.029309    6.999495    0.000000    0.000000    0.000000
    7.600000    8.591098    8.591098    6.959561    0.000000   -0.000000    0.000000
    7.700000    8.626918    8.626918    6.912109    0.000000    0.000000    0.000000
    7.800000    7.758451    7.758451    6.854371    0.000000    0.000000   -0.000000
    7.900000    7.496419    7.496419    6.396311    0.000000    0.000000   -0.000000
    8.000000    6.893411    6.893411    6.106558    0.000000    0.000000    0.000000
    8.100000    5.887776    5.887776    6.249906    0.000000    0.000000    0.000000
    8.200000    5.687263    5.687263    5.644985    0.000000    0.000000    0.000000
    8.300000    5.575215    5.575215    6.038633    0.000000   -0.000000   -0.000000
    8.400000    5.696788    5.696788    5.240225    0.000000    0.000000    0.000000
    8.500000    5.112386    5.112386    5.380773    0.000000    0.000000    0.000000
    8.600000    4.845402    4.845402    5.317520    0.000000    0.000000    0.000000
    8.700000    4.467560    4.467560    4.972745    0.000000    0.000000    0.000000
    8.800000    4.063705    4.063705    5.032824    0.000000    0.000000    0.000000
    8.900000    3.887016    3.887016    4.535216    0.000000    0.000000    0.000000
    9.000000    3.840428    3.840428    3.870139    0.000000    0.000000    0.000000
    9.100000    3.854034    3.854034    3.642689    0.000000   -0.000000    0.000000
    9.200000    3.894625    3.894625    4.084802    0.000000    0.000000    0.000000
    9.300000    3.588517    3.588517    3.804126    0.000000    0.000000   -0.000000
    9.400000    3.310198    3.310198    3.667320    0.000000    0.000000    0.000000
    9.500000    3.146684    3.146684    3.435038    0.000000    0.000000   -0.000000
    9.600000    3.079432    3.079432    3.442406    0.000000    0.000000    0.000000
    9.700000    3.036647    3.036647    3.472553    0.000000    0.000000    0.000000
    9.800000    2.849936    2.849936    3.073330    0.000000    0.000000    0.000000
    9.900000    2.650397    2.650397    3.035221    0.000000    0.000000    0.000000
   10.000000    2.695133    2.695133    3.552736    0.000000    0.000000   -0.000000
   10.100000    2.607226    2.607226    3.256172    0.000000   -0.000000    0.000000
   10.200000    2.734389    2.734389    2.996827    0.000000   -0.000000    0.000000
   10.300000    2.665973    2.665973    2.464023    0.000000    0.000000    0.000000
   10.400000    2.371243    2.371243    2.488129    0.000000    0.000000    0.000000
   10.500000    2.202651    2.202651    2.541635    0.000000    0.000000    0.000000
   10.600000    2.214413    2.214413    2.449269    0.000000   -0.000000    0.000000
   10.700000    2.120514    2.120514    2.324201    0.000000   -0.000000    0.000000
   11.000000    1.864250    1.864250    2.188412    0.000000    0.000000    0.000000
   11.500000    1.692557    1.692557    1.823191    0.000000    0.000000    0.000000
   12.000000    1.620754    1.620754    1.759071    0.000000    0.000000    0.000000
   12.500000    1.286552    1.286552    1.593823    0.000000    0.000000    0.000000
   13.000000    1.211986    1.211986    1.294285    0.000000    0.000000   -0.000000
   13.500000    1.105139    1.105139    1.215727    0.000000    0.000000    0.000000
   14.000000    1.020627    1.020627    1.015378    0.000000   -0.000000   -0.000000
   14.500000    0.869672    0.869672    0.922857    0.000000    0.000000    0.000000
   15.000000    0.808799    0.808799    0.792067    0.000000   -0.000000   -0.000000
   15.500000    0.691475    0.691475    0.733739    0.000000    0.000000    0.000000
   16.000000    0.607406    0.607406    0.676538    0.000000    0.000000    0.000000
   16.500000    0.557806    0.557806    0.599291    0.000000   -0.000000   -0.000000
   17.000000    0.489903    0.489903    0.502774    0.000000   -0.000000    0.000000
   17.500000    0.467923    0.467923    0.486864    0.000000   -0.000000    0.000000
   18.000000    0.401798    0.401798    0.483176    0.000000   -0.000000    0.000000
   18.500000    0.408621    0.408621    0.406468    0.000000   -0.000000    0.000000
   19.000000    0.412239    0.412239    0.420435    0.000000   -0.000000    0.000000
   19.500000    0.357784    0.357784    0.375376    0.000000    0.000000   -0.000000
   20.000000    0.349932    0.349932    0.367877    0.000000    0.000000    0.000000
   20.500000    0.305794    0.305794    0.329967    0.000000    0.000000    0.000000
   21.000000    0.259728    0.259728    0.263328    0.000000    0.000000    0.000000
   21.500000    0.264892    0.264892    0.237839    0.000000   -0.000000    0.000000
   22.000000    0.247195    0.247195    0.220088    0.000000   -0.000000    0.000000
```

Every transition under 30 eV was moved up by the 0.429 eV that brings the gap to HSE06's, with its dipole kept, and ε₁ was found again. That takes the mean static permittivity from 6.92 to 6.31, with principal values from 6.11 to 6.71.

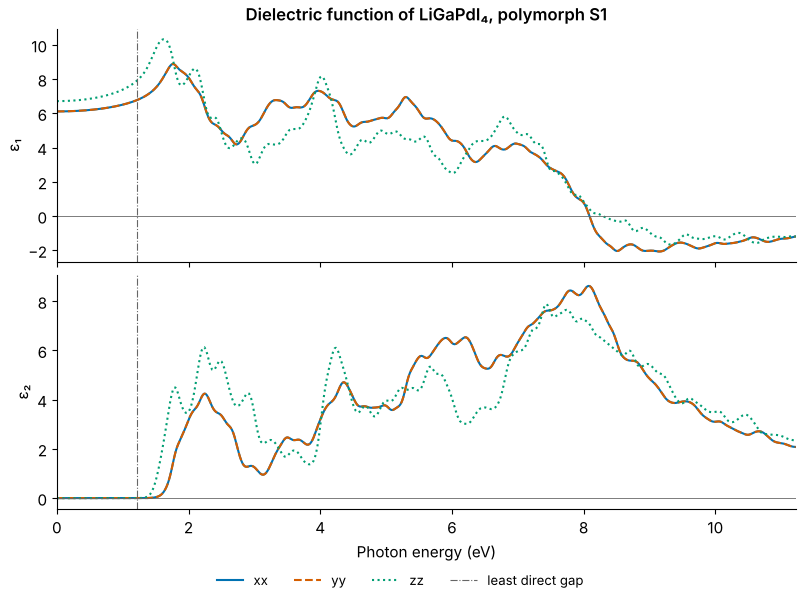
The real (top) and imaginary (bottom) diagonal parts of the dielectric tensor from independent transitions in r²SCAN+rVV10, moved up by 0.43 eV to HSE06's gap, smoothed by 0.05 eV.

The table gives the tensor that results, in the axes above, each value as a mean over 0.02 eV. The complex index is n + ik = √ε, the absorption coefficient is α = 4πk/λ, and the reflectance face on is |(√ε − 1)/(√ε + 1)|². In the table n, k and α are those of the mean of the tensor's diagonal, and R is the mean over its three principal polarisations.

| Energy (eV) | ε₁ xx | ε₁ yy | ε₁ zz | ε₂ xx | ε₂ yy | ε₂ zz | n | k | α (1/µm) | R (%) |
| --- | --- | --- | --- | --- | --- | --- | --- | --- | --- | --- |
| 0.0 | 6.11 | 6.11 | 6.71 | 0.00 | 0.00 | 0.00 | 2.512 | 0.000 | 0.00 | 18.5 |
| 0.3 | 6.14 | 6.14 | 6.76 | 0.00 | 0.00 | 0.00 | 2.519 | 0.000 | 0.00 | 18.6 |
| 0.4 | 6.16 | 6.16 | 6.80 | 0.00 | 0.00 | 0.00 | 2.525 | 0.000 | 0.00 | 18.7 |
| 0.5 | 6.20 | 6.20 | 6.85 | 0.00 | 0.00 | 0.00 | 2.533 | 0.000 | 0.00 | 18.8 |
| 0.6 | 6.24 | 6.24 | 6.91 | 0.00 | 0.00 | 0.00 | 2.542 | 0.000 | 0.00 | 18.9 |
| 0.7 | 6.29 | 6.29 | 7.00 | 0.00 | 0.00 | 0.00 | 2.554 | 0.000 | 0.00 | 19.1 |
| 0.8 | 6.34 | 6.34 | 7.10 | 0.00 | 0.00 | 0.00 | 2.568 | 0.000 | 0.00 | 19.3 |
| 0.9 | 6.42 | 6.42 | 7.22 | 0.00 | 0.00 | 0.00 | 2.586 | 0.000 | 0.00 | 19.5 |
| 1.0 | 6.50 | 6.50 | 7.38 | 0.00 | 0.00 | 0.00 | 2.607 | 0.000 | 0.00 | 19.8 |
| 1.1 | 6.61 | 6.61 | 7.58 | 0.00 | 0.00 | 0.00 | 2.633 | 0.000 | 0.00 | 20.2 |
| 1.2 | 6.74 | 6.74 | 7.84 | 0.00 | 0.00 | 0.00 | 2.666 | 0.000 | 0.00 | 20.6 |
| 1.3 | 6.91 | 6.91 | 8.22 | 0.00 | 0.00 | 0.01 | 2.711 | 0.000 | 0.01 | 21.2 |
| 1.4 | 7.14 | 7.14 | 8.82 | 0.00 | 0.00 | 0.04 | 2.775 | 0.003 | 0.04 | 22.0 |
| 1.5 | 7.46 | 7.46 | 9.80 | 0.03 | 0.03 | 0.59 | 2.871 | 0.037 | 0.57 | 23.2 |
| 1.6 | 7.97 | 7.97 | 10.37 | 0.13 | 0.13 | 1.95 | 2.964 | 0.124 | 2.01 | 24.6 |
| 1.7 | 8.65 | 8.65 | 10.23 | 0.62 | 0.62 | 3.60 | 3.041 | 0.265 | 4.57 | 26.0 |
| 1.8 | 8.94 | 8.94 | 8.22 | 2.41 | 2.41 | 5.06 | 3.000 | 0.548 | 10.01 | 26.7 |
| 1.9 | 8.51 | 8.51 | 7.54 | 2.52 | 2.52 | 3.57 | 2.904 | 0.494 | 9.52 | 25.1 |
| 2.0 | 8.21 | 8.21 | 8.11 | 3.22 | 3.22 | 3.32 | 2.913 | 0.559 | 11.32 | 25.4 |
| 2.1 | 7.37 | 7.37 | 8.83 | 3.63 | 3.63 | 4.37 | 2.882 | 0.672 | 14.31 | 25.7 |
| 2.2 | 7.09 | 7.09 | 7.74 | 4.38 | 4.38 | 6.46 | 2.847 | 0.892 | 19.88 | 26.9 |
| 2.3 | 5.58 | 5.58 | 5.49 | 4.19 | 4.19 | 5.72 | 2.532 | 0.928 | 21.63 | 24.1 |
| 2.4 | 5.36 | 5.36 | 6.10 | 3.47 | 3.47 | 5.07 | 2.499 | 0.801 | 19.48 | 22.3 |
| 2.5 | 5.06 | 5.06 | 4.93 | 3.56 | 3.56 | 5.92 | 2.413 | 0.900 | 22.81 | 22.6 |
| 2.6 | 4.81 | 4.81 | 3.87 | 2.90 | 2.90 | 4.63 | 2.257 | 0.771 | 20.32 | 19.7 |
| 2.7 | 4.05 | 4.05 | 4.16 | 2.63 | 2.63 | 3.61 | 2.137 | 0.692 | 18.94 | 17.2 |
| 2.8 | 4.37 | 4.37 | 4.59 | 1.43 | 1.43 | 3.77 | 2.169 | 0.509 | 14.45 | 16.0 |
| 2.9 | 5.25 | 5.25 | 4.22 | 1.24 | 1.24 | 4.53 | 2.274 | 0.514 | 15.10 | 18.2 |
| 3.0 | 5.27 | 5.27 | 2.65 | 1.29 | 1.29 | 3.59 | 2.150 | 0.479 | 14.55 | 17.0 |
| 3.1 | 5.62 | 5.62 | 3.65 | 0.89 | 0.89 | 2.07 | 2.247 | 0.286 | 8.98 | 15.8 |
| 3.2 | 6.46 | 6.46 | 4.38 | 1.06 | 1.06 | 2.52 | 2.422 | 0.320 | 10.37 | 18.4 |
| 3.3 | 6.81 | 6.81 | 4.13 | 1.73 | 1.73 | 2.45 | 2.465 | 0.399 | 13.34 | 19.1 |
| 3.4 | 6.68 | 6.68 | 4.24 | 2.11 | 2.11 | 2.01 | 2.459 | 0.423 | 14.57 | 18.9 |
| 3.5 | 6.31 | 6.31 | 5.10 | 2.64 | 2.64 | 1.63 | 2.475 | 0.466 | 16.54 | 19.4 |
| 3.6 | 6.29 | 6.29 | 5.04 | 2.30 | 2.30 | 1.91 | 2.463 | 0.440 | 16.07 | 19.1 |
| 3.7 | 6.28 | 6.28 | 5.01 | 2.41 | 2.41 | 1.59 | 2.459 | 0.434 | 16.29 | 19.0 |
| 3.8 | 6.51 | 6.51 | 5.77 | 2.11 | 2.11 | 1.39 | 2.530 | 0.369 | 14.23 | 19.6 |
| 3.9 | 7.26 | 7.26 | 6.88 | 2.36 | 2.36 | 1.35 | 2.697 | 0.374 | 14.80 | 21.9 |
| 4.0 | 7.26 | 7.26 | 8.49 | 3.21 | 3.21 | 2.74 | 2.821 | 0.541 | 21.94 | 24.3 |
| 4.1 | 7.00 | 7.00 | 7.48 | 3.81 | 3.81 | 4.93 | 2.780 | 0.753 | 31.29 | 25.1 |
| 4.2 | 6.76 | 6.76 | 6.52 | 3.91 | 3.91 | 6.26 | 2.724 | 0.861 | 36.67 | 25.5 |
| 4.3 | 6.70 | 6.70 | 4.24 | 4.66 | 4.66 | 5.53 | 2.604 | 0.951 | 41.45 | 25.4 |
| 4.4 | 5.53 | 5.53 | 3.58 | 4.65 | 4.65 | 4.94 | 2.418 | 0.982 | 43.79 | 23.8 |
| 4.5 | 5.13 | 5.13 | 3.66 | 4.17 | 4.17 | 3.71 | 2.322 | 0.864 | 39.42 | 21.2 |
| 4.6 | 5.45 | 5.45 | 4.54 | 3.65 | 3.65 | 3.37 | 2.388 | 0.745 | 34.71 | 20.6 |
| 4.7 | 5.44 | 5.44 | 4.30 | 3.83 | 3.83 | 3.98 | 2.391 | 0.811 | 38.65 | 21.4 |
| 4.8 | 5.62 | 5.62 | 4.37 | 3.76 | 3.76 | 3.23 | 2.401 | 0.747 | 36.33 | 20.7 |
| 4.9 | 5.71 | 5.71 | 5.19 | 3.70 | 3.70 | 3.58 | 2.468 | 0.742 | 36.86 | 21.5 |
| 5.0 | 5.67 | 5.67 | 4.87 | 3.98 | 3.98 | 4.07 | 2.463 | 0.814 | 41.26 | 22.2 |
| 5.1 | 6.05 | 6.05 | 4.98 | 3.40 | 3.40 | 3.91 | 2.492 | 0.717 | 37.05 | 21.6 |
| 5.2 | 6.30 | 6.30 | 4.96 | 3.67 | 3.67 | 4.60 | 2.542 | 0.782 | 41.23 | 22.9 |
| 5.3 | 7.35 | 7.35 | 4.40 | 4.52 | 4.52 | 4.14 | 2.655 | 0.827 | 44.41 | 24.4 |
| 5.4 | 6.53 | 6.53 | 4.36 | 5.18 | 5.18 | 4.53 | 2.593 | 0.957 | 52.40 | 25.0 |
| 5.5 | 6.19 | 6.19 | 4.34 | 5.55 | 5.55 | 4.09 | 2.559 | 0.989 | 55.15 | 24.8 |
| 5.6 | 5.62 | 5.62 | 4.72 | 5.39 | 5.39 | 4.80 | 2.526 | 1.028 | 58.37 | 25.1 |
| 5.7 | 5.70 | 5.70 | 3.28 | 5.92 | 5.92 | 5.53 | 2.498 | 1.159 | 66.95 | 26.6 |
| 5.8 | 5.38 | 5.38 | 3.49 | 6.16 | 6.16 | 5.01 | 2.473 | 1.169 | 68.70 | 26.3 |
| 5.9 | 4.94 | 4.94 | 2.70 | 6.48 | 6.48 | 4.70 | 2.390 | 1.232 | 73.68 | 26.5 |
| 6.0 | 4.32 | 4.32 | 2.42 | 6.08 | 6.08 | 4.18 | 2.266 | 1.203 | 73.13 | 25.1 |
| 6.1 | 4.44 | 4.44 | 2.79 | 6.40 | 6.40 | 3.07 | 2.287 | 1.157 | 71.51 | 24.0 |
| 6.2 | 4.11 | 4.11 | 3.52 | 6.77 | 6.77 | 3.07 | 2.312 | 1.197 | 75.21 | 24.9 |
| 6.3 | 3.26 | 3.26 | 4.25 | 6.35 | 6.35 | 3.13 | 2.233 | 1.182 | 75.47 | 24.8 |
| 6.4 | 3.12 | 3.12 | 4.44 | 5.48 | 5.48 | 3.60 | 2.188 | 1.109 | 71.96 | 23.5 |
| 6.5 | 3.63 | 3.63 | 4.41 | 5.33 | 5.33 | 3.68 | 2.242 | 1.066 | 70.20 | 23.1 |
| 6.6 | 4.10 | 4.10 | 4.60 | 5.21 | 5.21 | 3.56 | 2.301 | 1.013 | 67.76 | 22.9 |
| 6.7 | 4.08 | 4.08 | 5.23 | 5.88 | 5.88 | 3.76 | 2.377 | 1.088 | 73.87 | 24.7 |
| 6.8 | 3.83 | 3.83 | 6.16 | 5.78 | 5.78 | 4.70 | 2.421 | 1.120 | 77.16 | 25.7 |
| 6.9 | 4.23 | 4.23 | 5.26 | 5.88 | 5.88 | 5.86 | 2.451 | 1.198 | 83.80 | 26.6 |
| 7.0 | 4.23 | 4.23 | 4.84 | 6.38 | 6.38 | 6.04 | 2.461 | 1.273 | 90.32 | 27.6 |
| 7.1 | 4.26 | 4.26 | 4.79 | 6.69 | 6.69 | 5.90 | 2.474 | 1.298 | 93.40 | 28.1 |
| 7.2 | 3.64 | 3.64 | 4.67 | 6.94 | 6.94 | 6.98 | 2.450 | 1.420 | 103.60 | 29.6 |
| 7.3 | 3.47 | 3.47 | 4.07 | 7.27 | 7.27 | 6.64 | 2.410 | 1.464 | 108.31 | 30.0 |
| 7.4 | 3.21 | 3.21 | 3.94 | 7.71 | 7.71 | 7.98 | 2.447 | 1.594 | 119.53 | 32.2 |
| 7.5 | 2.77 | 2.77 | 2.10 | 7.53 | 7.53 | 7.04 | 2.274 | 1.620 | 123.14 | 31.9 |
| 7.6 | 2.61 | 2.61 | 2.44 | 7.67 | 7.67 | 7.67 | 2.306 | 1.663 | 128.12 | 32.7 |
| 7.7 | 2.42 | 2.42 | 2.26 | 8.10 | 8.10 | 7.70 | 2.311 | 1.724 | 134.54 | 33.7 |
| 7.8 | 1.56 | 1.56 | 1.43 | 8.57 | 8.57 | 7.72 | 2.229 | 1.859 | 146.94 | 35.7 |
| 7.9 | 0.99 | 0.99 | 1.36 | 8.24 | 8.24 | 6.88 | 2.119 | 1.838 | 147.14 | 35.2 |
| 8.0 | 0.98 | 0.98 | 0.62 | 8.39 | 8.39 | 7.29 | 2.113 | 1.898 | 153.90 | 36.4 |
| 8.1 | -0.12 | -0.12 | 0.36 | 8.66 | 8.66 | 7.34 | 2.032 | 2.022 | 166.00 | 38.7 |
| 8.2 | -1.15 | -1.15 | 0.38 | 8.03 | 8.03 | 6.50 | 1.859 | 2.024 | 168.19 | 39.2 |
| 8.3 | -1.42 | -1.42 | -0.02 | 7.72 | 7.72 | 6.36 | 1.785 | 2.035 | 171.18 | 39.8 |
| 8.4 | -1.61 | -1.61 | -0.16 | 6.89 | 6.89 | 6.26 | 1.680 | 1.987 | 169.20 | 39.6 |
| 8.5 | -2.25 | -2.25 | -0.24 | 6.31 | 6.31 | 5.94 | 1.550 | 1.996 | 171.93 | 41.0 |
| 8.6 | -1.76 | -1.76 | -0.29 | 5.71 | 5.71 | 5.53 | 1.504 | 1.879 | 163.80 | 38.7 |
| 8.7 | -1.59 | -1.59 | -0.47 | 5.54 | 5.54 | 6.16 | 1.526 | 1.882 | 165.99 | 38.7 |
| 8.8 | -1.71 | -1.71 | -0.95 | 5.56 | 5.56 | 5.36 | 1.454 | 1.890 | 168.54 | 39.4 |
| 8.9 | -2.04 | -2.04 | -0.60 | 5.23 | 5.23 | 5.39 | 1.405 | 1.879 | 169.52 | 39.9 |
| 9.0 | -2.00 | -2.00 | -1.00 | 4.85 | 4.85 | 5.47 | 1.352 | 1.870 | 170.55 | 40.4 |
| 9.1 | -2.05 | -2.05 | -1.31 | 4.69 | 4.69 | 5.12 | 1.295 | 1.865 | 172.04 | 40.9 |
| 9.2 | -2.09 | -2.09 | -1.27 | 4.26 | 4.26 | 5.24 | 1.249 | 1.838 | 171.41 | 41.2 |
| 9.3 | -1.81 | -1.81 | -1.64 | 3.91 | 3.91 | 4.58 | 1.169 | 1.767 | 166.60 | 40.4 |
| 9.4 | -1.57 | -1.57 | -1.55 | 3.86 | 3.86 | 3.98 | 1.148 | 1.698 | 161.75 | 38.7 |
| 9.5 | -1.56 | -1.56 | -1.22 | 3.95 | 3.95 | 3.69 | 1.158 | 1.670 | 160.76 | 37.7 |
| 9.6 | -1.68 | -1.68 | -1.16 | 3.93 | 3.93 | 4.23 | 1.183 | 1.704 | 165.82 | 38.4 |
| 9.7 | -1.87 | -1.87 | -1.27 | 3.80 | 3.80 | 3.89 | 1.119 | 1.711 | 168.20 | 39.7 |
| 9.8 | -1.86 | -1.86 | -1.36 | 3.36 | 3.36 | 3.73 | 1.044 | 1.668 | 165.66 | 40.1 |
| 9.9 | -1.74 | -1.74 | -1.24 | 3.22 | 3.22 | 3.48 | 1.022 | 1.618 | 162.35 | 39.1 |
| 10.0 | -1.52 | -1.52 | -1.16 | 3.11 | 3.11 | 3.51 | 1.034 | 1.571 | 159.18 | 37.5 |
| 10.1 | -1.65 | -1.65 | -1.37 | 3.18 | 3.18 | 3.64 | 1.029 | 1.617 | 165.57 | 39.0 |
| 10.2 | -1.57 | -1.57 | -1.22 | 2.94 | 2.94 | 3.10 | 0.969 | 1.546 | 159.83 | 38.2 |
| 10.3 | -1.58 | -1.58 | -1.01 | 2.77 | 2.77 | 3.08 | 0.948 | 1.515 | 158.11 | 37.9 |
| 10.4 | -1.43 | -1.43 | -0.93 | 2.68 | 2.68 | 3.34 | 0.975 | 1.488 | 156.86 | 36.7 |
| 10.5 | -1.28 | -1.28 | -1.41 | 2.50 | 2.50 | 3.42 | 0.944 | 1.487 | 158.23 | 37.2 |
| 10.6 | -1.23 | -1.23 | -1.58 | 2.71 | 2.71 | 3.06 | 0.944 | 1.496 | 160.73 | 37.2 |
| 10.7 | -1.40 | -1.40 | -1.48 | 2.75 | 2.75 | 2.54 | 0.897 | 1.493 | 161.97 | 38.5 |
| 10.8 | -1.57 | -1.57 | -1.36 | 2.49 | 2.49 | 2.59 | 0.848 | 1.489 | 162.95 | 39.8 |
| 10.9 | -1.45 | -1.45 | -1.21 | 2.28 | 2.28 | 2.60 | 0.830 | 1.435 | 158.57 | 38.8 |
| 11.0 | -1.32 | -1.32 | -1.24 | 2.26 | 2.26 | 2.56 | 0.836 | 1.410 | 157.19 | 37.7 |
| 11.1 | -1.31 | -1.31 | -1.25 | 2.16 | 2.16 | 2.39 | 0.803 | 1.392 | 156.56 | 38.1 |
| 11.2 | -1.19 | -1.19 | -1.20 | 2.07 | 2.07 | 2.39 | 0.803 | 1.355 | 153.81 | 36.9 |
| 11.5 | -1.12 | -1.12 | -0.98 | 1.87 | 1.87 | 2.19 | 0.766 | 1.288 | 150.16 | 36.0 |
| 12.0 | -1.01 | -1.01 | -0.83 | 1.69 | 1.69 | 1.90 | 0.725 | 1.216 | 147.87 | 35.0 |
| 12.5 | -0.85 | -0.85 | -1.04 | 1.56 | 1.56 | 1.66 | 0.680 | 1.174 | 148.75 | 35.2 |
| 13.0 | -0.77 | -0.77 | -0.90 | 1.30 | 1.30 | 1.52 | 0.625 | 1.098 | 144.64 | 35.0 |
| 13.5 | -0.68 | -0.68 | -0.70 | 1.16 | 1.16 | 1.23 | 0.585 | 1.013 | 138.65 | 33.9 |
| 14.0 | -0.54 | -0.54 | -0.63 | 1.12 | 1.12 | 1.19 | 0.595 | 0.961 | 136.31 | 31.3 |
| 14.5 | -0.56 | -0.56 | -0.50 | 0.95 | 0.95 | 1.00 | 0.534 | 0.907 | 133.31 | 32.8 |
| 15.0 | -0.40 | -0.40 | -0.47 | 0.86 | 0.86 | 0.92 | 0.526 | 0.836 | 127.04 | 30.5 |
| 15.5 | -0.43 | -0.43 | -0.40 | 0.81 | 0.81 | 0.79 | 0.493 | 0.813 | 127.69 | 31.8 |
| 16.0 | -0.29 | -0.29 | -0.27 | 0.66 | 0.66 | 0.74 | 0.480 | 0.716 | 116.09 | 29.0 |
| 16.5 | -0.19 | -0.19 | -0.23 | 0.62 | 0.62 | 0.64 | 0.477 | 0.655 | 109.51 | 26.9 |
| 17.0 | -0.15 | -0.15 | -0.13 | 0.56 | 0.56 | 0.63 | 0.479 | 0.611 | 105.29 | 25.2 |
| 17.5 | -0.11 | -0.11 | -0.12 | 0.48 | 0.48 | 0.53 | 0.446 | 0.554 | 98.34 | 25.6 |
| 18.0 | -0.01 | -0.01 | -0.06 | 0.44 | 0.44 | 0.46 | 0.459 | 0.486 | 88.59 | 22.4 |
| 18.5 | 0.06 | 0.06 | 0.01 | 0.41 | 0.41 | 0.46 | 0.486 | 0.439 | 82.24 | 19.0 |
| 19.0 | 0.12 | 0.12 | 0.05 | 0.43 | 0.43 | 0.41 | 0.515 | 0.409 | 78.68 | 16.4 |
| 19.5 | 0.06 | 0.06 | 0.06 | 0.37 | 0.37 | 0.40 | 0.472 | 0.404 | 79.94 | 19.0 |
| 20.0 | 0.15 | 0.15 | 0.13 | 0.35 | 0.35 | 0.35 | 0.509 | 0.345 | 69.83 | 15.0 |
| 20.5 | 0.16 | 0.16 | 0.14 | 0.34 | 0.34 | 0.35 | 0.513 | 0.333 | 69.18 | 14.5 |
| 21.0 | 0.18 | 0.18 | 0.15 | 0.31 | 0.31 | 0.34 | 0.518 | 0.311 | 66.18 | 13.7 |
| 21.5 | 0.22 | 0.22 | 0.21 | 0.27 | 0.27 | 0.27 | 0.529 | 0.257 | 55.95 | 12.0 |
| 22.0 | 0.24 | 0.24 | 0.24 | 0.27 | 0.27 | 0.24 | 0.544 | 0.237 | 52.74 | 10.8 |
| 22.5 | 0.24 | 0.24 | 0.26 | 0.23 | 0.23 | 0.21 | 0.535 | 0.207 | 47.12 | 10.8 |

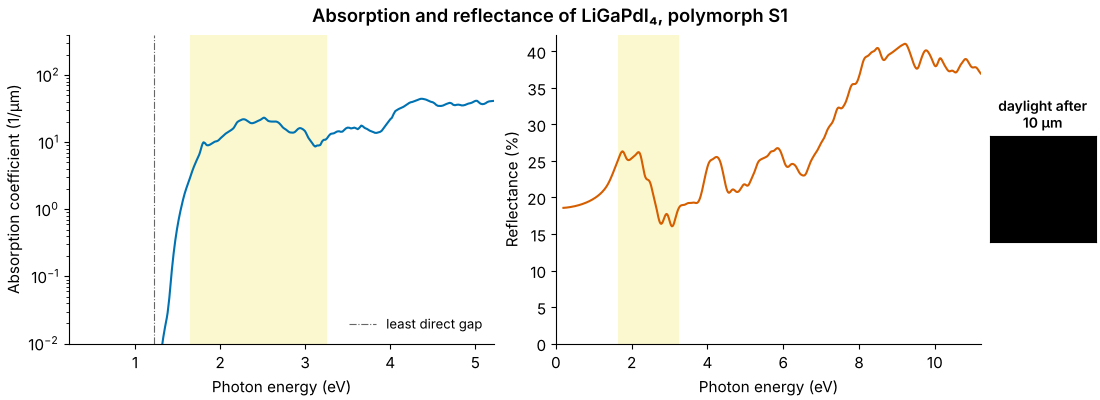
The absorption coefficient of the mean permittivity (left), and the reflectance face on as a mean over polarisations, smoothed by 0.05 eV (middle), moved up by 0.43 eV to HSE06's gap. Yellow marks the visible range. The square is the colour of daylight after 10 µm of the crystal, with no loss to reflection.

Daylight that has passed 10 µm of the crystal has the CIELAB coordinates L* 0, a* 0, b* 0, which is black. With no shift it has L* 0, a* 0, b* 0, which is black. Daylight and the eye are the CIE's standards, D65 and the observer of 1931.

These are the most prominent peaks of the mean ε₂ between bands below 11 eV, after smoothing by 0.1 eV. The shares are those of the transitions within 0.25 eV of each, by the shells on which they start and end.

| Energy (eV) | ε₂ | Largest shares |
| --- | --- | --- |
| 2.26 | 4.53 | Pd d → Ga s 16%, I p → Ga s 16% and Pd d → I p 15% |
| 4.30 | 4.75 | I p → I p 15%, Pd d → I p 14% and I p → Pd d 10% |
| 5.84 | 5.84 | I p → I p 16%, I p → Ga p 10% and Pd d → I p 9% |
| 7.80 | 8.02 | I p → I d 18%, I p → I p 13% and Pd d → I d 8% |

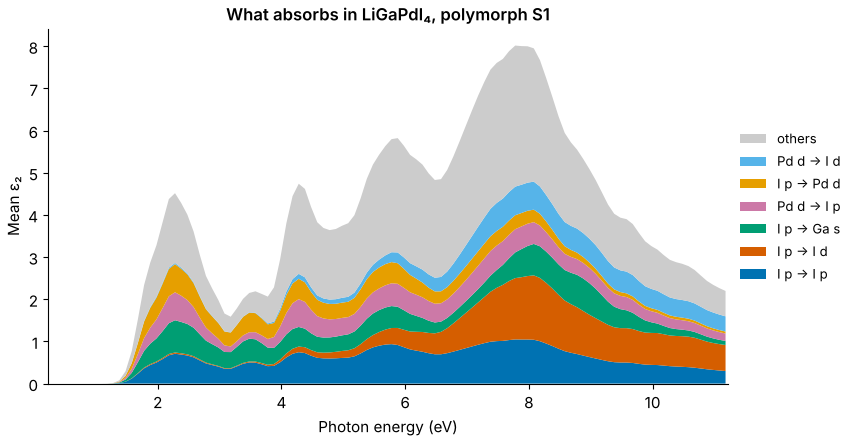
The mean ε₂, moved up by 0.43 eV to HSE06's gap, smoothed by 0.1 eV and split by the shells on which its transitions start and end. The shares are those at the coarser mesh's points, by the states' weights in the atoms' spheres.

#### Energy loss and films

A fast electron loses energy in proportion to −Im(1/ε), which peaks at a plasmon, where ε₁ passes through zero. A peak at which ε₁ stays far from zero comes from transitions between bands, and the main plasmon can lie above the range shown. Local fields, which are left out, move such peaks, and transitions above 30 eV count here only by their static part. The curve is highest near the end of its range, and isn't reliable there, since local fields can damp such a rise strongly and the calculated bands are running out.

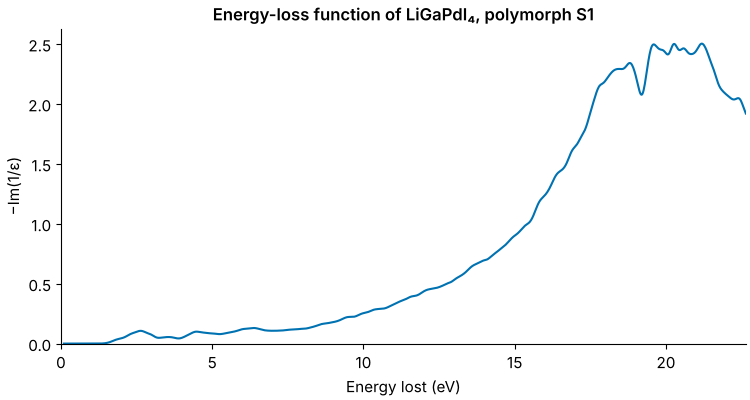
The loss function of the mean permittivity, as fast electrons would see it at small angles, moved up by 0.43 eV to HSE06's gap, smoothed by 0.1 eV.

| Peak (eV) | −Im(1/ε) | ε₁ there | ε₂ there |
| --- | --- | --- | --- |
| 18.80 | 2.34 | 0.06 | 0.41 |
| 21.18 | 2.50 | 0.17 | 0.29 |

A free-standing film of thickness d passes the share |(1 − r²) e^(iδ) / (1 − r² e^(2iδ))|² of the light, with r = (√ε − 1)/(√ε + 1) and δ = 2π √ε d/λ. The table gives it in %, for the mean permittivity.

| Wavelength (nm) | 50 nm | 200 nm | 1000 nm |
| --- | --- | --- | --- |
| 193 | 2.1 | 0.0 | 0.0 |
| 248 | 9.0 | 0.0 | 0.0 |
| 355 | 29.4 | 2.6 | 0.0 |
| 405 | 38.0 | 9.0 | 0.0 |
| 486 | 21.9 | 1.0 | 0.0 |
| 589 | 22.5 | 3.3 | 0.0 |
| 656 | 27.2 | 9.2 | 0.0 |
| 1064 | 60.8 | 100.0 | 99.8 |
| 1550 | 77.3 | 52.6 | 54.8 |
| 2500 | 89.9 | 48.9 | 99.3 |

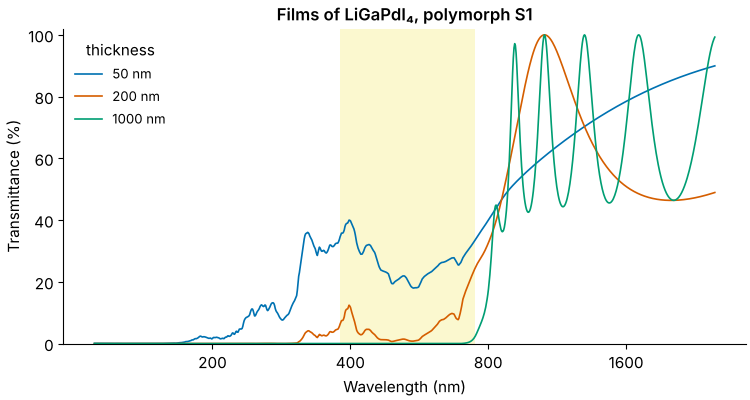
The transmittance of free-standing films of fine grains, with their interference fringes, moved up by 0.43 eV to HSE06's gap. Yellow marks the visible range.

#### Refractive index

Under the gap the principal indices are the roots of the tensor's eigenvalues, and the birefringence is the greatest less the least. The lattice's part, which lowers the index in the infrared, is left out.

| Wavelength (nm) | Least | Middle | Greatest | Mean | Birefringence |
| --- | --- | --- | --- | --- | --- |
| 1550 | 2.519 | 2.519 | 2.664 | 2.567 | 0.145 |
| 2500 | 2.489 | 2.489 | 2.617 | 2.532 | 0.128 |
| 5000 | 2.476 | 2.476 | 2.597 | 2.517 | 0.121 |

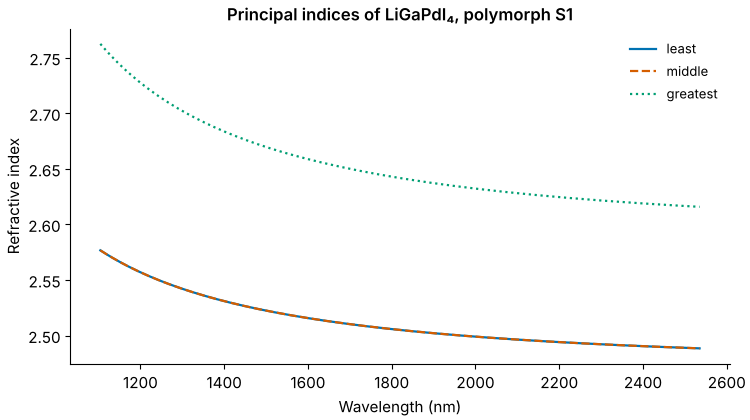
The three principal refractive indices where the crystal doesn't absorb by direct transitions, moved up by 0.43 eV to HSE06's gap. The lattice's part is left out.

Up to 0.92 eV the mean permittivity fits Sellmeier's form n² = 4.3551 + 1.9569 λ²/(λ² − 0.30412), with λ in µm, and misses by 9.6e-05 as a root mean square. From it come the group index, n − λ dn/dλ, and the dispersion of the group velocity, λ³/(2πc²) d²n/dλ². The lattice's part, which turns the dispersion negative in the infrared, is left out.

| Wavelength (nm) | Index | Group index | Dispersion (fs²/mm) |
| --- | --- | --- | --- |
| 1550 | 2.568 | 2.695 | 1225 |
| 2500 | 2.532 | 2.574 | 586 |

#### Excitons

The band structure's run gave the edges' curvatures along x, y and z, as inverse masses in units of the free electron's: 0.745, 0.745, 1.837 for holes and 1.123, 1.123, 1.711 for electrons. Their means are 1.109 and 1.319, so the reduced mass is μ = 1/(1.109 + 1.319) = 0.412. With the electronic permittivity ε = 6.31, the hydrogen model binds an exciton by 13.606 eV × μ/ε² = 141 meV, at a radius of 0.529 Å × ε/μ = 8.1 Å. The model leaves out the masses' anisotropy, and the lattice's own screening, which would lower the binding. kT at 300 K is 25.9 meV.

#### As a solar absorber

A film of thickness d with a mirror behind it absorbs the share 1 − exp(−2αd) of each energy in the standard spectrum AM1.5G (ASTM G173, 1000 W/m²), which gives its short-circuit current J. Its dark current is taken as the emission of a perfect absorber with its gap of 1.2227 eV, without spin–orbit coupling, at 300 K: J₀ = 2πq (kT)³ (x² + 2x + 2) exp(−x)/(h³c²) = 1.84e-15 mA/cm², with q the electron's charge and x the gap over kT. So a weak edge lowers the current, and isn't allowed to raise the open-circuit voltage, V = kT ln(J/J₀ + 1)/q. The efficiency is the greatest power on the diode's curve, J × V × the fill factor, over the sunlight's. All the sunlight above the gap would give 38.9 mA/cm² and 33.2%, which is Shockley and Queisser's limit. Defects, reflection and transport are left out.

| Thickness (nm) | J (mA/cm²) | Share of the light above the gap (%) | V (V) | Fill factor | Efficiency (%) |
| --- | --- | --- | --- | --- | --- |
| 50 | 17.63 | 45 | 0.951 | 0.878 | 14.7 |
| 100 | 22.70 | 58 | 0.958 | 0.878 | 19.1 |
| 200 | 25.90 | 67 | 0.961 | 0.879 | 21.9 |
| 500 | 28.52 | 73 | 0.964 | 0.879 | 24.1 |
| 1000 | 30.01 | 77 | 0.965 | 0.879 | 25.4 |
| 2000 | 31.23 | 80 | 0.966 | 0.879 | 26.5 |
| 5000 | 32.62 | 84 | 0.967 | 0.879 | 27.7 |

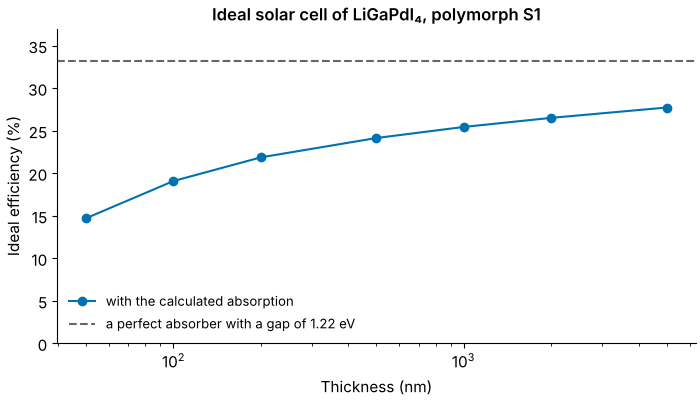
An ideal solar cell's efficiency against the film's thickness, with two passes of the light and a perfect absorber's dark current.

#### Error bars

Each value was found again from the coarser mesh's spectrum, and with the gap raised by its own error bar. Its error bar is the root of the sum of the two changes' squares. That covers the sampling of the Brillouin zone alone. The last column has each value with r²SCAN+rVV10's own gap, and so shows how much it hangs on the functional. Neither covers excitons, local fields or the lattice's motion.

|  | Finer mesh | Coarser mesh | Gap raised by its error bar | ± | With no shift |
| --- | --- | --- | --- | --- | --- |
| Mean electronic permittivity after the shift | 6.312 | 6.360 | 6.289 | 0.053 | 6.923 |
| Least principal permittivity | 6.111 | 6.145 | 6.091 | 0.039 | 6.656 |
| Greatest principal permittivity | 6.712 | 6.788 | 6.686 | 0.080 | 7.457 |
| Mean index at 1550 nm | 2.5672 | 2.5775 | 2.5615 | 0.0118 | – |
| Birefringence at 1550 nm without local fields | 0.1450 | 0.1539 | 0.1431 | 0.0091 | – |
| Energy at which absorption first reaches 1 per µm (eV) | 1.538 | 1.544 | 1.555 | 0.018 | 1.135 |
| Absorption 0.5 eV above the least direct gap (1/µm) | 5.33 | 5.11 | 5.39 | 0.23 | 3.94 |
| Absorption 1 eV above the least direct gap (1/µm) | 20.78 | 21.37 | 20.94 | 0.61 | 16.50 |
| Ideal solar efficiency of a 500 nm film (%) | 24.14 | 24.18 | 24.08 | 0.07 | 20.27 |
| Ideal solar efficiency of a 2 µm film (%) | 26.51 | 27.03 | 26.45 | 0.52 | 21.88 |
| Solar limit of a perfect absorber with the same gap (%) | 33.22 | 33.22 | 33.10 | 0.12 | 25.83 |
| Reflectance at 589 nm (%) | 25.69 | 25.87 | 25.65 | 0.19 | 21.45 |

The error bar of HSE06's gaps is the 0.0184 eV between its two meshes, and covers the mesh alone.

#### Limits

The shift rests on HSE06. Another hybrid can give another gap, which the error bars don't cover.

Local fields differ between the axes, so they can change the birefringence by far more than its error bar here. A self-consistent response to a field includes them, and this spectrum doesn't.

Further known sources of error: the limited number of empty bands.

## Carrier masses, polarons and mobility of LiGaPdI4 (S1)

The bands are VASP's, in r²SCAN, with a Hubbard U where the polymorph has one.

The values are those of state S1, which stands for the polymorph.

### The bands

The cell, in Å, is the one relaxed in r²SCAN+rVV10, with 28 atoms. Tensors below are in its Cartesian frame, directions in square brackets are the nearest short multiples of its vectors, within 8°, and k-points are fractions of its reciprocal vectors.

```
    8.4667     0.0000     0.0000
    0.0000     8.4667     0.0000
    0.0000     0.0000    12.0167
```

The density was found in r²SCAN without spin–orbit coupling, in VASP, with plane waves to 500 eV on a 3×3×2 mesh. rVV10, which serves the forces, is left out.

VASP printed these iterations, with the energy, its change and the residuals:

```
       N       E                     dE             d eps       ncg     rms          rms(c)
DAV:   1    -0.560944244198E+03   -0.56094E+03   -0.75306E+00  2496   0.127E+01    0.715E+00
DAV:   2    -0.560829365145E+03    0.11488E+00   -0.72825E-01  2808   0.993E+00    0.484E+00
DAV:   3    -0.560837694911E+03   -0.83298E-02   -0.23279E-01  2768   0.419E+00    0.319E+00
DAV:   4    -0.560844646651E+03   -0.69517E-02   -0.69158E-02  3216   0.766E-01    0.273E+00
DAV:   5    -0.560845147158E+03   -0.50051E-03   -0.33242E-02  3296   0.618E-01    0.232E+00
DAV:   6    -0.560842243521E+03    0.29036E-02   -0.11029E-02  3048   0.415E-01    0.835E-01
DAV:   7    -0.560844207524E+03   -0.19640E-02   -0.28171E-03  2752   0.378E-01    0.946E-01
DAV:   8    -0.560844813584E+03   -0.60606E-03   -0.10143E-03  2464   0.881E-02    0.160E+00
DAV:   9    -0.560844672824E+03    0.14076E-03   -0.14505E-04  1704   0.587E-02    0.144E+00
DAV:  10    -0.560843989325E+03    0.68350E-03   -0.14560E-04  1680   0.105E-01    0.910E-01
DAV:  11    -0.560843685393E+03    0.30393E-03   -0.13045E-04  1720   0.385E-02    0.651E-01
DAV:  12    -0.560843666652E+03    0.18742E-04   -0.30593E-05  1488   0.380E-02    0.632E-01
DAV:  13    -0.560843531763E+03    0.13489E-03   -0.29973E-05  1504   0.343E-02    0.510E-01
DAV:  14    -0.560843275897E+03    0.25587E-03   -0.39628E-05  1488   0.429E-02    0.252E-01
DAV:  15    -0.560843135501E+03    0.14040E-03   -0.63183E-05  1344   0.288E-02    0.960E-02
DAV:  16    -0.560843099881E+03    0.35620E-04   -0.19511E-05  1344   0.358E-02    0.612E-02
DAV:  17    -0.560843100550E+03   -0.66884E-06   -0.10673E-05  1328   0.176E-02
   1 F= -.56084310E+03 E0= -.56084310E+03  d E =-.866209E-68
```

Transport needs the bands' slopes within a few kT of each edge, which a uniform mesh smooths over where a valley is narrow. So the levels were found on a 6×6×4 mesh, and its spacing was then halved, up to three times, wherever a band bends sharply near an edge. That gave 64 distinct k-points, 30 of them on the uniform mesh. 15 valence and 4 conduction bands come within 1.2 eV of the edges, and BoltzTraP2 fitted each by a Fourier series that reaches 94 Å in real space.

These are the levels in eV that VASP returned at those k-points, beginning with the nearest to either edge. V1 is the highest valence level and C1 the lowest conduction level.

| k | V3 | V2 | V1 | C1 | C2 | C3 |
| --- | --- | --- | --- | --- | --- | --- |
| (0, 0, 0) | 3.0174 | 3.1871 | 3.3446 | 4.1509 | 4.5644 | 4.6407 |
| (0, 0.083, 0) | 3.0143 | 3.1705 | 3.3340 | 4.1666 | 4.5663 | 4.6604 |
| (0.083, 0.083, 0) | 3.0176 | 3.1530 | 3.3231 | 4.1840 | 4.5723 | 4.6786 |
| (0, 0, 0.125) | 3.0170 | 3.1770 | 3.3158 | 4.1783 | 4.5835 | 4.6124 |
| (0, 0.083, 0.125) | 3.0143 | 3.1604 | 3.3068 | 4.1932 | 4.5747 | 4.6481 |
| (0, 0.167, 0) | 3.0071 | 3.1352 | 3.3065 | 4.2065 | 4.5798 | 4.7078 |
| (0.083, 0.083, 0.125) | 3.0108 | 3.1438 | 3.2973 | 4.2096 | 4.5775 | 4.6722 |
| (0.083, 0.167, 0) | 3.0117 | 3.1164 | 3.2947 | 4.2280 | 4.5917 | 4.7185 |
| (0, 0.167, 0.125) | 3.0072 | 3.1229 | 3.2846 | 4.2313 | 4.5812 | 4.7092 |
| (0.083, 0.167, 0.125) | 3.0056 | 3.1062 | 3.2740 | 4.2515 | 4.5925 | 4.7216 |
| (0, 0.25, 0) | 2.9975 | 3.0983 | 3.2698 | 4.2571 | 4.6086 | 4.7650 |
| (0.167, 0.167, 0) | 3.0106 | 3.0775 | 3.2649 | 4.2827 | 4.6223 | 4.7431 |
| (0.083, 0.25, 0) | 3.0015 | 3.0806 | 3.2568 | 4.2831 | 4.6245 | 4.7675 |
| (0, 0.25, 0.125) | 3.0006 | 3.0868 | 3.2549 | 4.2793 | 4.6057 | 4.7666 |
| (0, 0, 0.25) | 2.9783 | 3.1427 | 3.2398 | 4.2500 | 4.5713 | 4.6266 |
| (0.083, 0.25, 0.125) | 3.0010 | 3.0706 | 3.2431 | 4.3040 | 4.6218 | 4.7701 |
| (0, 0.333, 0) | 2.9885 | 3.0614 | 3.2334 | 4.3063 | 4.6433 | 4.8169 |
| (0, 0.167, 0.25) | 2.9887 | 3.0892 | 3.2254 | 4.2966 | 4.5712 | 4.7174 |
| (0, 0.333, 0.125) | 2.9987 | 3.0570 | 3.2228 | 4.3258 | 4.6369 | 4.8174 |
| (0.083, 0.333, 0) | 2.9916 | 3.0478 | 3.2187 | 4.3358 | 4.6623 | 4.8123 |
| (0.083, 0.333, 0.125) | 2.9948 | 3.0463 | 3.2097 | 4.3540 | 4.6561 | 4.8142 |
| (0, 0.417, 0) | 2.9837 | 3.0265 | 3.2079 | 4.3429 | 4.6705 | 4.8525 |
| (0.167, 0.167, 0.25) | 2.9863 | 3.0476 | 3.2023 | 4.3594 | 4.6110 | 4.7569 |
| (0, 0.5, 0) | 2.9838 | 3.0090 | 3.1989 | 4.3566 | 4.6807 | 4.8650 |
| (0, 0.417, 0.125) | 3.0007 | 3.0299 | 3.1977 | 4.3603 | 4.6614 | 4.8525 |
| (0, 0.333, 0.25) | 3.0112 | 3.0511 | 3.1952 | 4.3778 | 4.6152 | 4.8208 |
| (0.083, 0.417, 0) | 2.9862 | 3.0179 | 3.1915 | 4.3745 | 4.6917 | 4.8429 |
| (0, 0.5, 0.125) | 3.0086 | 3.0105 | 3.1883 | 4.3732 | 4.6705 | 4.8650 |
| (0.167, 0.333, 0) | 2.9956 | 3.0208 | 3.1845 | 4.4132 | 4.7096 | 4.8020 |
| (0.083, 0.417, 0.125) | 2.9862 | 3.0317 | 3.1834 | 4.3906 | 4.6828 | 4.8448 |
| (0.083, 0.5, 0) | 2.9862 | 3.0030 | 3.1819 | 4.3888 | 4.7027 | 4.8537 |
| (0.083, 0.5, 0.125) | 2.9808 | 3.0268 | 3.1734 | 4.4041 | 4.6926 | 4.8557 |
| (0, 0.5, 0.25) | 3.0019 | 3.0637 | 3.1665 | 4.4173 | 4.6411 | 4.8678 |
| (0.167, 0.333, 0.25) | 2.9582 | 3.0480 | 3.1643 | 4.4696 | 4.6864 | 4.8181 |
| (0, 0.25, 0.375) | 2.9856 | 3.0499 | 3.1541 | 4.4159 | 4.5535 | 4.7819 |
| (0, 0, 0.375) | 2.9635 | 3.0828 | 3.1380 | 4.3429 | 4.5127 | 4.6666 |
| (0.083, 0.25, 0.375) | 2.9744 | 3.0493 | 3.1490 | 4.4341 | 4.5694 | 4.7883 |
| (0, 0.167, 0.375) | 2.9733 | 3.0467 | 3.1446 | 4.3819 | 4.5323 | 4.7311 |
| (0.167, 0.5, 0) | 2.9910 | 2.9925 | 3.1429 | 4.4737 | 4.7606 | 4.8251 |
| (0, 0.083, 0.375) | 2.9638 | 3.0708 | 3.1377 | 4.3539 | 4.5177 | 4.6854 |
| (0.083, 0.167, 0.375) | 2.9701 | 3.0432 | 3.1402 | 4.3965 | 4.5438 | 4.7429 |
| (0.083, 0.083, 0.375) | 2.9638 | 3.0621 | 3.1354 | 4.3659 | 4.5248 | 4.7022 |
| (0, 0.5, 0.5) | 2.9606 | 3.1352 | 3.1352 | 4.5385 | 4.5385 | 4.8961 |
| (0.167, 0.5, 0.25) | 2.9346 | 3.0728 | 3.1320 | 4.5204 | 4.7222 | 4.8494 |
| (0.167, 0.5, 0.5) | 2.9006 | 3.1186 | 3.1186 | 4.6238 | 4.6238 | 4.9025 |
| (0, 0.333, 0.5) | 2.9519 | 3.1146 | 3.1146 | 4.5165 | 4.5165 | 4.8451 |
| (0.333, 0.333, 0.25) | 2.9039 | 3.0486 | 3.1146 | 4.6429 | 4.8050 | 4.8246 |
| (0.167, 0.333, 0.5) | 2.8992 | 3.1079 | 3.1079 | 4.5896 | 4.5896 | 4.8604 |
| (0.333, 0.333, 0) | 2.9922 | 2.9932 | 3.1027 | 4.6052 | 4.7596 | 4.8542 |
| (0.333, 0.333, 0.5) | 2.8167 | 3.0988 | 3.0988 | 4.7311 | 4.7311 | 4.8957 |
| (0, 0.25, 0.5) | 2.9447 | 3.0917 | 3.0917 | 4.4926 | 4.4926 | 4.7931 |
| (0.083, 0.25, 0.5) | 2.9337 | 3.0904 | 3.0904 | 4.5088 | 4.5088 | 4.8000 |
| (0.333, 0.5, 0.5) | 2.7944 | 3.0883 | 3.0883 | 4.7955 | 4.7955 | 4.9192 |
| (0.333, 0.5, 0.25) | 2.8845 | 3.0483 | 3.0875 | 4.7222 | 4.8194 | 4.8725 |
| (0.167, 0.167, 0.5) | 2.9159 | 3.0758 | 3.0758 | 4.5111 | 4.5111 | 4.7793 |
| (0.5, 0.5, 0.25) | 2.8685 | 3.0225 | 3.0711 | 4.8091 | 4.8250 | 4.9384 |
| (0.5, 0.5, 0.5) | 2.7580 | 3.0687 | 3.0687 | 4.8838 | 4.8838 | 4.9267 |
| (0, 0.167, 0.5) | 2.9523 | 3.0662 | 3.0662 | 4.4659 | 4.4659 | 4.7403 |
| (0.083, 0.167, 0.5) | 2.9429 | 3.0662 | 3.0662 | 4.4784 | 4.4784 | 4.7506 |
| (0, 0, 0.5) | 3.0052 | 3.0352 | 3.0352 | 4.4350 | 4.4350 | 4.6871 |
| (0.333, 0.5, 0) | 2.9836 | 2.9938 | 3.0567 | 4.6893 | 4.7650 | 4.9062 |
| (0, 0.083, 0.5) | 2.9848 | 3.0452 | 3.0452 | 4.4438 | 4.4438 | 4.7014 |
| (0.083, 0.083, 0.5) | 2.9714 | 3.0490 | 3.0490 | 4.4536 | 4.4536 | 4.7145 |
| (0.5, 0.5, 0) | 2.9922 | 2.9922 | 3.0020 | 4.7410 | 4.7954 | 4.9743 |

BoltzTraP2 returned 3.3446 eV for the valence band's top and 4.1509 eV for the conduction band's bottom. Their difference is a gap of 0.806 eV, against 0.794 eV in the run that relaxed the cell, which had rVV10 and other settings. A semilocal gap is too narrow, and a hybrid functional widens it by mixing in exact exchange. In separate runs in our DFT code, the dielectric-dependent hybrid of r²SCAN made this state's gap 0.787 eV wider than r²SCAN did, so for transport the two sides were moved that much further apart. That matters only for carriers that heat excites across it, and leaves the masses as they are.

A series can swing between its points, so 24 further k-points beside the edges were calculated and kept out of the fit:

| k | V1 calculated | V1 fitted | C1 calculated | C1 fitted |
| --- | --- | --- | --- | --- |
| (0.007, 0.012, −0.007) | 3.3442 | 3.3442 | 4.1514 | 4.1514 |
| (−0.019, 0.009, 0.039) | 3.3410 | 3.3412 | 4.1547 | 4.1545 |
| (0.047, −0.032, 0.024) | 3.3384 | 3.3384 | 4.1596 | 4.1595 |
| (−0.038, −0.059, 0.102) | 3.3181 | 3.3184 | 4.1806 | 4.1802 |
| (0.007, 0.012, 0.243) | 3.2450 | 3.2445 | 4.2454 | 4.2459 |
| (−0.019, 0.009, 0.289) | 3.2092 | 3.2135 | 4.2789 | 4.2746 |
| (0.047, −0.032, 0.274) | 3.2188 | 3.2227 | 4.2733 | 4.2694 |
| (−0.038, −0.059, 0.352) | 3.1555 | 3.1596 | 4.3339 | 4.3294 |
| (0.007, 0.178, −0.007) | 3.3014 | 3.3015 | 4.2136 | 4.2136 |
| (−0.019, 0.175, 0.039) | 3.3002 | 3.3004 | 4.2152 | 4.2149 |
| (0.047, 0.135, 0.024) | 3.3138 | 3.3139 | 4.1968 | 4.1967 |
| (−0.038, 0.108, 0.102) | 3.3075 | 3.3078 | 4.1979 | 4.1976 |
| (0.007, 0.178, 0.243) | 3.2280 | 3.2275 | 4.2980 | 4.2983 |
| (−0.019, 0.175, 0.289) | 3.2006 | 3.2039 | 4.3272 | 4.3230 |
| (0.047, 0.135, 0.274) | 3.2105 | 3.2143 | 4.3034 | 4.2993 |
| (−0.038, 0.108, 0.352) | 3.1553 | 3.1592 | 4.3469 | 4.3425 |
| (0.007, 0.345, −0.007) | 3.2288 | 3.2288 | 4.3128 | 4.3128 |
| (−0.019, 0.342, 0.039) | 3.2283 | 3.2283 | 4.3144 | 4.3143 |
| (0.047, 0.301, 0.024) | 3.2414 | 3.2414 | 4.2984 | 4.2984 |
| (−0.038, 0.274, 0.102) | 3.2469 | 3.2472 | 4.2922 | 4.2921 |
| (0.174, 0.178, −0.007) | 3.2565 | 3.2564 | 4.2979 | 4.2978 |
| (0.148, 0.175, 0.039) | 3.2673 | 3.2673 | 4.2770 | 4.2771 |
| (0.214, 0.135, 0.024) | 3.2559 | 3.2558 | 4.2947 | 4.2946 |
| (0.129, 0.108, 0.102) | 3.2869 | 3.2871 | 4.2340 | 4.2339 |

Over all the bands, weighted by how near each level is to its edge, the root mean square miss is 1.7 meV. The series doesn't overshoot the calculated edges.

### Valleys and band edges

A valley is a minimum of a band's distance from the gap. Minima with a barrier of under 15 meV between them count as one valley, which is placed at a point of symmetry if it holds one, and its depth is that of its lowest point. These lie within 0.3 eV of their edge. Copies are those that symmetry makes, less any that are joined in that way, and more copies or bands hold more carriers at the same energy.

| Carriers | k | Depth (eV) | Copies | Bands |
| --- | --- | --- | --- | --- |
| holes | (0, 0, 0) | 0.000 | 1 | 1 |
| holes | (0, 0, 0) | 0.158 | 1 | 1 |
| holes | (0, 0.5, 0.5) | 0.209 | 2 | 1 |
| electrons | (0, 0, 0) | 0.000 | 1 | 1 |

The highest valence band is 0.34 eV wide among the calculated points, and the lowest conduction band 0.73 eV.

The band at the holes' edge, in eV from that edge, through k = (0, 0, 0):

| Distance (Å⁻¹) | Along [0 0 1] | Along [0 1 0] | Along [1 0 0] |
| --- | --- | --- | --- |
| −0.24 | −0.2941 | −0.1073 | −0.1073 |
| −0.22 | −0.2583 | −0.0959 | −0.0959 |
| −0.20 | −0.2149 | −0.0838 | −0.0838 |
| −0.18 | −0.1751 | −0.0714 | −0.0714 |
| −0.16 | −0.1430 | −0.0591 | −0.0591 |
| −0.14 | −0.1164 | −0.0472 | −0.0472 |
| −0.12 | −0.0915 | −0.0361 | −0.0361 |
| −0.10 | −0.0667 | −0.0261 | −0.0261 |
| −0.08 | −0.0434 | −0.0173 | −0.0173 |
| −0.06 | −0.0241 | −0.0100 | −0.0100 |
| −0.04 | −0.0104 | −0.0046 | −0.0046 |
| −0.02 | −0.0025 | −0.0012 | −0.0012 |
| 0.00 | 0.0000 | 0.0000 | 0.0000 |
| 0.02 | −0.0025 | −0.0012 | −0.0012 |
| 0.04 | −0.0104 | −0.0046 | −0.0046 |
| 0.06 | −0.0241 | −0.0100 | −0.0100 |
| 0.08 | −0.0434 | −0.0173 | −0.0173 |
| 0.10 | −0.0667 | −0.0261 | −0.0261 |
| 0.12 | −0.0915 | −0.0361 | −0.0361 |
| 0.14 | −0.1164 | −0.0472 | −0.0472 |
| 0.16 | −0.1430 | −0.0591 | −0.0591 |
| 0.18 | −0.1751 | −0.0714 | −0.0714 |
| 0.20 | −0.2149 | −0.0838 | −0.0838 |
| 0.22 | −0.2583 | −0.0959 | −0.0959 |
| 0.24 | −0.2941 | −0.1073 | −0.1073 |

Its rise is its mean move away from the gap at ±0.04 Å⁻¹, and a parabola has m/mₑ = 3.81 eV Å² × k² over that rise. These masses are the fitted series' at this one point, and the next section's average over all the warm carriers.

| Along | Rise (meV) | Mass (mₑ) |
| --- | --- | --- |
| [0 0 1] | 10.40 | 0.59 |
| [0 1 0] | 4.60 | 1.3 |
| [1 0 0] | 4.60 | 1.3 |

The band at the electrons' edge, in eV from that edge, through k = (0, 0, 0):

| Distance (Å⁻¹) | Along [0 0 −1] | Along [1 0 0] | Along [0 −1 0] |
| --- | --- | --- | --- |
| −0.24 | 0.2705 | 0.1500 | 0.1500 |
| −0.22 | 0.2386 | 0.1345 | 0.1345 |
| −0.20 | 0.1995 | 0.1182 | 0.1182 |
| −0.18 | 0.1634 | 0.1016 | 0.1016 |
| −0.16 | 0.1341 | 0.0848 | 0.0848 |
| −0.14 | 0.1098 | 0.0684 | 0.0684 |
| −0.12 | 0.0867 | 0.0528 | 0.0528 |
| −0.10 | 0.0635 | 0.0383 | 0.0383 |
| −0.08 | 0.0414 | 0.0255 | 0.0255 |
| −0.06 | 0.0230 | 0.0148 | 0.0148 |
| −0.04 | 0.0099 | 0.0067 | 0.0067 |
| −0.02 | 0.0024 | 0.0017 | 0.0017 |
| 0.00 | 0.0000 | 0.0000 | 0.0000 |
| 0.02 | 0.0024 | 0.0017 | 0.0017 |
| 0.04 | 0.0099 | 0.0067 | 0.0067 |
| 0.06 | 0.0230 | 0.0148 | 0.0148 |
| 0.08 | 0.0414 | 0.0255 | 0.0255 |
| 0.10 | 0.0635 | 0.0383 | 0.0383 |
| 0.12 | 0.0867 | 0.0528 | 0.0528 |
| 0.14 | 0.1098 | 0.0684 | 0.0684 |
| 0.16 | 0.1341 | 0.0848 | 0.0848 |
| 0.18 | 0.1634 | 0.1016 | 0.1016 |
| 0.20 | 0.1995 | 0.1182 | 0.1182 |
| 0.22 | 0.2386 | 0.1345 | 0.1345 |
| 0.24 | 0.2705 | 0.1500 | 0.1500 |

Its rises and masses are found in the same way.

| Along | Rise (meV) | Mass (mₑ) |
| --- | --- | --- |
| [0 0 −1] | 9.90 | 0.62 |
| [1 0 0] | 6.70 | 0.91 |
| [0 −1 0] | 6.70 | 0.91 |

### Effective masses

The mass that counts for conduction averages over every valley and band that the carriers occupy. With one time τ between collisions, σ = ne²τ/m, so the calculated σ/τ and n give the tensor 1/m without any knowledge of τ.

For holes at 300 K, BoltzTraP2 returned these densities and conductivities, with σ/τ in 10¹⁶ S/(m s):

| Fermi level into the band (eV) | Holes per cm³ | xx | xy | xz | yy | yz | zz |
| --- | --- | --- | --- | --- | --- | --- | --- |
| −0.200 | 1.43×10¹⁶ | 0.0211 | 0.0000 | 0.0000 | 0.0211 | 0.0000 | 0.0536 |
| −0.180 | 3.09×10¹⁶ | 0.0458 | 0.0000 | 0.0000 | 0.0458 | 0.0000 | 0.1161 |
| −0.160 | 6.70×10¹⁶ | 0.0992 | 0.0000 | 0.0000 | 0.0992 | 0.0000 | 0.2516 |
| −0.140 | 1.45×10¹⁷ | 0.2149 | 0.0000 | 0.0000 | 0.2149 | 0.0000 | 0.5450 |
| −0.120 | 3.14×10¹⁷ | 0.4650 | 0.0000 | 0.0000 | 0.4650 | 0.0000 | 1.1790 |
| −0.100 | 6.79×10¹⁷ | 1.0037 | 0.0000 | 0.0000 | 1.0037 | 0.0000 | 2.5453 |
| −0.080 | 1.46×10¹⁸ | 2.1566 | 0.0000 | 0.0000 | 2.1566 | 0.0000 | 5.4695 |
| −0.060 | 3.12×10¹⁸ | 4.5889 | 0.0000 | 0.0000 | 4.5889 | 0.0000 | 11.6397 |
| −0.040 | 6.55×10¹⁸ | 9.5761 | 0.0000 | 0.0000 | 9.5761 | 0.0000 | 24.2960 |
| −0.020 | 1.34×10¹⁹ | 19.2793 | 0.0000 | 0.0000 | 19.2793 | 0.0000 | 48.9296 |
| 0.000 | 2.60×10¹⁹ | 36.6290 | 0.0000 | 0.0000 | 36.6290 | 0.0000 | 92.9600 |
| +0.020 | 4.75×10¹⁹ | 64.3654 | 0.0000 | 0.0000 | 64.3654 | 0.0000 | 163.1360 |
| +0.040 | 8.10×10¹⁹ | 103.7630 | 0.0000 | 0.0000 | 103.7630 | 0.0000 | 262.0020 |

Between those rows, the 1.0×10¹⁷ holes per cm³ of a net doping of 10¹⁷ have this σ/τ, in the same unit:

```
    0.1481     0.0000     0.0000
    0.0000     0.1481     0.0000
    0.0000     0.0000     0.3755
```

Dividing by ne²/mₑ = 0.2818, also in that unit, gives 1/m in 1/mₑ:

```
    0.525     0.000     0.000
    0.000     0.525     0.000
    0.000     0.000     1.333
```

Its principal masses are 0.75 along [0 0 1], 1.9 along [1 0 0] and 1.9 along [0 1 0]. The conductivity mass of grains side by side is their harmonic mean, 1.26 mₑ. The Fermi level lies 0.150 eV from the edge, inside the gap, where one parabolic band of free electrons would hold 7.68×10¹⁶ per cm³. The density-of-states mass is therefore (1.00×10¹⁷/7.68×10¹⁶)^(2/3) = 1.19 mₑ.

With four different tenths of the k-points left out of the fit, though never the two at the edges, the conductivity mass is 1.258, 1.257, 1.258 and 1.263. Its largest change, 0.0047 mₑ, is taken as the error from the sampling.

For electrons at 300 K, BoltzTraP2 returned these densities and conductivities, with σ/τ in 10¹⁶ S/(m s):

| Fermi level into the band (eV) | Electrons per cm³ | xx | xy | xz | yy | yz | zz |
| --- | --- | --- | --- | --- | --- | --- | --- |
| −0.193 | 1.09×10¹⁶ | 0.0299 | 0.0000 | 0.0000 | 0.0299 | 0.0000 | 0.0459 |
| −0.173 | 2.36×10¹⁶ | 0.0647 | 0.0000 | 0.0000 | 0.0647 | 0.0000 | 0.0995 |
| −0.153 | 5.12×10¹⁶ | 0.1402 | 0.0000 | 0.0000 | 0.1402 | 0.0000 | 0.2155 |
| −0.133 | 1.11×10¹⁷ | 0.3035 | 0.0000 | 0.0000 | 0.3035 | 0.0000 | 0.4666 |
| −0.113 | 2.40×10¹⁷ | 0.6562 | 0.0000 | 0.0000 | 0.6562 | 0.0000 | 1.0090 |
| −0.093 | 5.17×10¹⁷ | 1.4151 | 0.0000 | 0.0000 | 1.4151 | 0.0000 | 2.1758 |
| −0.073 | 1.11×10¹⁸ | 3.0341 | 0.0000 | 0.0000 | 3.0341 | 0.0000 | 4.6642 |
| −0.053 | 2.35×10¹⁸ | 6.4275 | 0.0000 | 0.0000 | 6.4275 | 0.0000 | 9.8780 |
| −0.033 | 4.89×10¹⁸ | 13.3013 | 0.0000 | 0.0000 | 13.3013 | 0.0000 | 20.4278 |
| −0.013 | 9.76×10¹⁸ | 26.4057 | 0.0000 | 0.0000 | 26.4057 | 0.0000 | 40.4888 |
| +0.007 | 1.84×10¹⁹ | 49.1960 | 0.0000 | 0.0000 | 49.1960 | 0.0000 | 75.1685 |
| +0.027 | 3.21×10¹⁹ | 84.6122 | 0.0000 | 0.0000 | 84.6122 | 0.0000 | 128.3860 |
| +0.047 | 5.19×10¹⁹ | 133.9530 | 0.0000 | 0.0000 | 133.9530 | 0.0000 | 200.9390 |
| +0.067 | 7.84×10¹⁹ | 197.0060 | 0.0000 | 0.0000 | 197.0060 | 0.0000 | 291.0330 |

Between those rows, the 1.0×10¹⁷ electrons per cm³ of a net doping of 10¹⁷ have this σ/τ, in the same unit:

```
    0.2738     0.0000     0.0000
    0.0000     0.2738     0.0000
    0.0000     0.0000     0.4210
```

Dividing by ne²/mₑ = 0.2818, also in that unit, gives 1/m in 1/mₑ:

```
    0.972     0.000     0.000
    0.000     0.972     0.000
    0.000     0.000     1.494
```

Its principal masses are 0.67 along [0 0 1], 1.0 along [1 0 0] and 1.0 along [0 1 0]. The conductivity mass of grains side by side is their harmonic mean, 0.873 mₑ. The Fermi level lies 0.136 eV from the edge, inside the gap, where one parabolic band of free electrons would hold 1.30×10¹⁷ per cm³. The density-of-states mass is therefore (1.00×10¹⁷/1.30×10¹⁷)^(2/3) = 0.839 mₑ.

With four different tenths of the k-points left out of the fit, though never the two at the edges, the conductivity mass is 0.8735, 0.8715, 0.8730 and 0.8773. Its largest change, 0.0046 mₑ, is taken as the error from the sampling. BoltzTraP2's four fits and sums, for both carriers, took 9 s on 4 CPUs (Intel Xeon @ 2.80GHz).

Hotter carriers reach further from the edge, where a band is no longer a parabola and other valleys begin:

| Carriers | T (K) | Lightest | Middle | Heaviest | Conductivity mass | Density-of-states mass |
| --- | --- | --- | --- | --- | --- | --- |
| holes | 300 | 0.750 | 1.90 | 1.90 | 1.26 | 1.19 |
| holes | 600 | 1.26 | 3.25 | 3.25 | 2.13 | 1.61 |
| holes | 900 | 1.99 | 5.21 | 5.21 | 3.39 | 2.02 |
| electrons | 300 | 0.669 | 1.03 | 1.03 | 0.873 | 0.839 |
| electrons | 600 | 0.815 | 1.20 | 1.20 | 1.04 | 0.934 |
| electrons | 900 | 1.01 | 1.43 | 1.43 | 1.25 | 1.04 |

### Polarons

A carrier in a polar crystal polarises the ions round it, and drags that cloud along. The coupling comes from the gap between the electronic permittivity ε∞ and the static one ε₀, which were calculated with the infrared response:

```
    5.778     0.000     0.000
    0.000     5.778     0.000
    0.000     0.000     7.277
```

```
    9.276     0.000     0.000
    0.000     9.276     0.000
    0.000     0.000    32.881
```

For long waves along x, y and z the longitudinal modes are the zeros of ε(ω), and each contributes a part of 1/ε∞ − 1/ε₀, here divided by three for the mean over the directions. The strongest are:

| Wave along | Energy (meV) | Frequency (THz) | Part of 1/ε∞ − 1/ε₀ |
| --- | --- | --- | --- |
| z | 7.5 | 1.81 | 0.0093 |
| z | 24.7 | 5.97 | 0.0082 |
| y | 32.5 | 7.86 | 0.0062 |
| x | 32.5 | 7.86 | 0.0062 |
| x | 28.7 | 6.94 | 0.0059 |
| y | 28.7 | 6.94 | 0.0059 |
| y | 24.0 | 5.81 | 0.0051 |
| x | 24.0 | 5.81 | 0.0051 |
| z | 5.0 | 1.20 | 0.0043 |
| z | 7.1 | 1.72 | 0.0034 |
| z | 29.1 | 7.04 | 0.0029 |
| z | 22.3 | 5.39 | 0.0029 |
| y | 8.7 | 2.11 | 0.0020 |
| x | 8.7 | 2.11 | 0.0020 |
| z | 9.7 | 2.33 | 0.0018 |
| z | 4.8 | 1.15 | 0.0012 |
| z | 18.1 | 4.38 | 0.0009 |
| z | 20.5 | 4.97 | 0.0009 |
| x | 10.6 | 2.57 | 0.0007 |
| y | 10.6 | 2.57 | 0.0007 |
| x | 10.1 | 2.45 | 0.0005 |
| y | 10.1 | 2.45 | 0.0005 |

All of them add up to 0.0792. They are replaced by the one phonon that a slow carrier would absorb as often, which is 15.6 meV at 300 K.

For holes, with their conductivity mass at 300 K, Fröhlich's coupling is α = (1/ε∞ − 1/ε₀) √(m Ry/ħω) = 0.0792 × √(1.26 × 13.606/0.0156) = 2.62. Feynman's model ties the carrier by a spring to a second particle that stands for the cloud, and chooses its two frequencies v and w, in units of ω, to make the energy least. At 0 K they are 3.35 and 2.63, which binds the polaron by 42.5 meV. At 300 K the free energy is least for 12.45 and 9.91. The length √(ħ/mω) is 19.7 Å, so the radius is 19.7 × √(3v/(2(v² − w²))) = 11 Å. That spans many atoms, so the continuum applies. The mass rises by a factor of about (v/w)² = 1.58, and Hellwarth and Biaggio's formula gives a mobility of 8.6 cm²/(V s).

For electrons, with their conductivity mass at 300 K, Fröhlich's coupling is α = (1/ε∞ − 1/ε₀) √(m Ry/ħω) = 0.0792 × √(0.873 × 13.606/0.0156) = 2.18. Feynman's model ties the carrier by a spring to a second particle that stands for the cloud, and chooses its two frequencies v and w, in units of ω, to make the energy least. At 0 K they are 3.27 and 2.70, which binds the polaron by 35.1 meV. At 300 K the free energy is least for 12.16 and 10.09. The length √(ħ/mω) is 23.6 Å, so the radius is 23.6 × √(3v/(2(v² − w²))) = 15 Å. That spans many atoms, so the continuum applies. The mass rises by a factor of about (v/w)² = 1.45, and Hellwarth and Biaggio's formula gives a mobility of 16 cm²/(V s).

| Carriers | T (K) | Phonon (meV) | α | v | w | Radius (Å) | Mobility (cm²/(V s)) |
| --- | --- | --- | --- | --- | --- | --- | --- |
| holes | 300 | 15.6 | 2.62 | 12.45 | 9.91 | 11 | 8.6 |
| holes | 600 | 15.6 | 2.62 | 23.67 | 20.19 | 9.5 | 6.4 |
| holes | 900 | 15.5 | 2.63 | 34.95 | 30.74 | 8.6 | 5.4 |
| electrons | 300 | 15.6 | 2.18 | 12.16 | 10.09 | 15 | 16 |
| electrons | 600 | 15.6 | 2.18 | 23.29 | 20.43 | 13 | 12 |
| electrons | 900 | 15.5 | 2.19 | 34.49 | 31.03 | 11 | 9.8 |

The model takes one round, parabolic band, with its mass at 300 K in every row, and one phonon, and leaves out the short-range pull of the lattice, which can trap a carrier even where the radius is large. Unlike the Boltzmann solver below, it allows for a collision that only deflects a carrier slightly, and doesn't follow hot carriers into other parts of the bands.

### Deformation potentials

A sound wave scatters a carrier by moving its level. So the cell was stretched and sheared by 1% in each of the six ways, which takes 4 distinct runs, and every level was followed on a 3×3×3 mesh, without spin–orbit coupling. The atoms shift with each strain, as they would in a sound wave, by the linear response of the potential PET-MAD, at most 0.023 Å here. Without rVV10 the cell isn't quite at rest, so a strain can lower the energy. A periodic cell has no vacuum to measure from, so levels are measured from the mean electrostatic potential at the atoms' cores. The table has the highest valence and lowest conduction levels on that mesh.

For the unstrained cell VASP printed:

```
       N       E                     dE             d eps       ncg     rms          rms(c)
DAV:   1    -0.560924275781E+03   -0.56092E+03   -0.74381E+00  5784   0.124E+01    0.714E+00
DAV:   2    -0.560828269197E+03    0.96007E-01   -0.66995E-01  6640   0.925E+00    0.482E+00
DAV:   3    -0.560837569581E+03   -0.93004E-02   -0.21935E-01  6432   0.411E+00    0.315E+00
DAV:   4    -0.560843314435E+03   -0.57449E-02   -0.65474E-02  7992   0.853E-01    0.269E+00
DAV:   5    -0.560843957996E+03   -0.64356E-03   -0.31008E-02  7624   0.551E-01    0.233E+00
DAV:   6    -0.560840888052E+03    0.30699E-02   -0.11422E-02  7352   0.482E-01    0.105E+00
DAV:   7    -0.560843048633E+03   -0.21606E-02   -0.36714E-03  6424   0.474E-01    0.102E+00
DAV:   8    -0.560843468383E+03   -0.41975E-03   -0.12802E-03  5784   0.987E-02    0.150E+00
DAV:   9    -0.560843560823E+03   -0.92440E-04   -0.15569E-04  3992   0.829E-02    0.155E+00
DAV:  10    -0.560843241082E+03    0.31974E-03   -0.14187E-04  3816   0.889E-02    0.124E+00
DAV:  11    -0.560842895889E+03    0.34519E-03   -0.76272E-05  3488   0.749E-02    0.929E-01
DAV:  12    -0.560842663266E+03    0.23262E-03   -0.54439E-05  3472   0.724E-02    0.763E-01
DAV:  13    -0.560842604482E+03    0.58784E-04   -0.57526E-05  3488   0.344E-02    0.724E-01
DAV:  14    -0.560842541041E+03    0.63441E-04   -0.31532E-05  3472   0.392E-02    0.665E-01
DAV:  15    -0.560842406926E+03    0.13411E-03   -0.33656E-05  3200   0.491E-02    0.552E-01
DAV:  16    -0.560842082648E+03    0.32428E-03   -0.60156E-05  3144   0.568E-02    0.245E-01
DAV:  17    -0.560841969267E+03    0.11338E-03   -0.10028E-04  3304   0.433E-02    0.121E-01
DAV:  18    -0.560841959457E+03    0.98098E-05   -0.34155E-05  3112   0.432E-02    0.112E-01
DAV:  19    -0.560841962651E+03   -0.31935E-05   -0.18995E-05  3112   0.250E-02
   1 F= -.56084196E+03 E0= -.56084196E+03  d E =-.273407E-67
```

Its potentials at the cores, in eV, are Li −42.7616, Li −42.7636, Li −42.7636, Li −42.7617, Ga −117.9919, Ga −117.9918, Ga −117.9917, Ga −117.9916, Pd −98.9007, Pd −98.9006, Pd −98.9005, Pd −98.9007, I −97.0414, I −97.0414, I −97.0417, I −97.0417, I −97.1369, I −97.1369, I −97.1369, I −97.1369, I −97.0417, I −97.0417, I −97.0414, I −97.0414, I −97.1369, I −97.1369, I −97.1369 and I −97.1369. A shift in the table is the change in a level less the change in their mean.

| Strain | Energy change (meV) | Core potential (eV) | Valence top (eV) | Conduction bottom (eV) | Top's shift (meV) | Bottom's shift (meV) |
| --- | --- | --- | --- | --- | --- | --- |
| none | 0.0 | −92.5731 | 3.3445 | 4.1508 | 0.0 | 0.0 |
| +xx | −17.7 | −92.6645 | 3.2408 | 4.0513 | −12.4 | −8.2 |
| +zz | −25.9 | −92.6643 | 3.2445 | 4.0661 | −8.8 | +6.5 |
| +yz | 4.6 | −92.5727 | 3.3448 | 4.1514 | −0.1 | +0.2 |
| +xy | 2.9 | −92.5728 | 3.3449 | 4.1509 | +0.1 | −0.2 |

A deformation potential is the size of a level's shift over the strain. AMSET takes each level's own. To sum them up, each level counts by exp(−ΔE/30 meV), where ΔE is its distance from the edge. These levels have 97% of the weight at the holes' edge, with their potentials in eV:

| Level | k | ΔE (meV) | Weight | xx | yy | zz | yz | xz | xy |
| --- | --- | --- | --- | --- | --- | --- | --- | --- | --- |
| V1 | (0, 0, 0) | 0 | 0.875 | 1.24 | 1.24 | 0.88 | 0.01 | 0.01 | 0.01 |
| V1 | (0, 0.333, 0) | 111 | 0.022 | 1.59 | 0.51 | 0.31 | 0.01 | 0.03 | 0.02 |
| V1 | (0, −0.333, 0) | 111 | 0.022 | 1.59 | 0.51 | 0.31 | 0.01 | 0.03 | 0.02 |
| V1 | (0.333, 0, 0) | 111 | 0.022 | 0.51 | 1.59 | 0.31 | 0.03 | 0.01 | 0.02 |
| V1 | (−0.333, 0, 0) | 111 | 0.022 | 0.51 | 1.59 | 0.31 | 0.03 | 0.01 | 0.02 |
| V2 | (0, 0, 0) | 158 | 0.005 | 1.18 | 1.18 | 0.77 | 0.01 | 0.01 | 0.02 |

The mean over all the levels is:

```
    1.21     0.01     0.01
    0.01     1.21     0.01
    0.01     0.01     0.83
```

These levels have 99% of the weight at the electrons' edge, with their potentials in eV:

| Level | k | ΔE (meV) | Weight | xx | yy | zz | yz | xz | xy |
| --- | --- | --- | --- | --- | --- | --- | --- | --- | --- |
| C1 | (0, 0, 0) | 0 | 0.968 | 0.82 | 0.82 | 0.65 | 0.02 | 0.02 | 0.02 |
| C1 | (0, 0.333, 0) | 155 | 0.005 | 0.85 | 1.51 | 0.67 | 0.02 | 0.00 | 0.01 |
| C1 | (0, −0.333, 0) | 155 | 0.005 | 0.85 | 1.51 | 0.67 | 0.02 | 0.00 | 0.01 |
| C1 | (0.333, 0, 0) | 155 | 0.005 | 1.51 | 0.85 | 0.66 | 0.00 | 0.02 | 0.01 |
| C1 | (−0.333, 0, 0) | 155 | 0.005 | 1.51 | 0.85 | 0.66 | 0.00 | 0.02 | 0.01 |

The mean over all the levels is:

```
    0.82     0.02     0.02
    0.02     0.82     0.02
    0.02     0.02     0.64
```

### Mobility from the Boltzmann equation

AMSET 0.6.0 sums each state's rate of scattering into all the others, weighted by the overlaps of their orbitals (from the strained runs' mesh, without spin–orbit coupling), and then solves the Boltzmann equation with each state's own time. It counts polar optical phonons, from the permittivities and the one effective phonon above; sound waves, from the deformation potentials and the elastic constants; their piezoelectric fields; and ionised dopants, screened by the carriers. The carriers aren't allowed to screen the phonons' fields. To shorten its table of energies, AMSET is given a gap of 25 kT at most, which shows in the Fermi levels that it prints and lets heat excite too many carriers. That can spoil the conductivity and the Seebeck coefficient of the lightest doping, of which only the mobility is used. The elastic constants from the calculation of the elasticity, in GPa, were:

```
   37.2     6.8    15.6     0.0     0.0     0.0
    6.8    37.2    15.6     0.0     0.0     0.0
   15.6    15.6    26.8     0.0     0.0     0.0
    0.0     0.0     0.0    13.6     0.0     0.0
    0.0     0.0     0.0     0.0    13.6     0.0
    0.0     0.0     0.0     0.0     0.0     6.1
```

The piezoelectric constants from the calculation of the infrared response, in C/m², with rows for x, y and z and columns for the strains xx, yy, zz, yz, xz and xy, were:

```
    0.000     0.000     0.000     0.041     0.000     0.000
    0.000     0.000     0.000     0.000    -0.041     0.000
    0.000     0.000     0.000     0.000     0.000     0.000
```

For holes at 300 K the rates were summed on a 23×23×15 mesh. Its first doping is so light that it stands for the pure crystal, and a negative one means electrons. AMSET printed:

```
DOS parameters:
  ├── emin: -0.62 eV
  ├── emax: 1.09 eV
  ├── dos weight: 2
  └── n points: 398
Generating tetrahedral DOS:
  └── time: 0.4286 s
Intrinsic DOS Fermi level: 0.3231 eV
Calculated Fermi levels:
  conc [cm⁻³]    temp [K]    E_fermi [eV]
-------------  ----------  --------------
     1.00e+15         300          0.2668
     3.00e+17         300          0.1195
     1.00e+18         300          0.0882
     3.00e+18         300          0.0593
     1.00e+19         300          0.0266
     3.00e+19         300         -0.0061
     1.00e+20         300         -0.0498
     3.00e+20         300         -0.1026
     1.00e+21         300         -0.1764
Calculated Fermi–Dirac cut-offs:
  ├── min: -0.419 eV
  └── max: 0.723 eV
Scattering mechanisms to be calculated: ADP, IMP, PIE, POP
Initializing deformation potential interpolator
Inverse screening length (β) and impurity concentration (Nᵢᵢ):
  conc [cm⁻³]    temp [K]    β² [a₀⁻²]    Nᵢᵢ [cm⁻³]
-------------  ----------  -----------  ------------
     1.00e+15         300     1.16e-07      1.00e+15
     3.00e+17         300     3.42e-05      3.00e+17
     1.00e+18         300     1.13e-04      1.00e+18
     3.00e+18         300     3.34e-04      3.00e+18
     1.00e+19         300     1.05e-03      1.00e+19
     3.00e+19         300     2.77e-03      3.00e+19
     1.00e+20         300     7.07e-03      1.00e+20
     3.00e+20         300     1.63e-02      3.00e+20
     1.00e+21         300     4.25e-02      1.00e+21
Initializing POP scattering
  ├── average N_po: 1.2072
  ├── ω_po: 23.7 2π THz
  └── ħω: 0.0156 eV
Forking 16 processes to calculate scattering
  └── time: 6.2666 s
Scattering information:
  └── # ir k-points: 624
Calculating rates for spin-up band 1
  ├── # k-points within Fermi–Dirac cut-offs: 0
  └── time: 0.0107 s
Calculating rates for spin-up band 2
  ├── # k-points within Fermi–Dirac cut-offs: 0
  └── time: 0.0032 s
Calculating rates for spin-up band 3
  ├── # k-points within Fermi–Dirac cut-offs: 0
  └── time: 0.0067 s
Calculating rates for spin-up band 4
  ├── # k-points within Fermi–Dirac cut-offs: 209
  └── time: 49.6223 s
Calculating rates for spin-up band 5
  ├── # k-points within Fermi–Dirac cut-offs: 4459
  └── time: 332.3558 s
Calculating rates for spin-up band 6
  ├── # k-points within Fermi–Dirac cut-offs: 7007
  └── time: 416.5509 s
Calculating rates for spin-up band 7
  ├── # k-points within Fermi–Dirac cut-offs: 7935
  └── time: 480.2903 s
Calculating rates for spin-up band 8
  ├── # k-points within Fermi–Dirac cut-offs: 7935
  └── time: 344.1858 s
Calculating rates for spin-up band 9
  ├── # k-points within Fermi–Dirac cut-offs: 629
  └── time: 9.3053 s
Interpolating missing scattering rates
  └── time: 0.3395 s
Filling scattering rates [s⁻¹] outside FD cutoffs with:
  conc [cm⁻³]    temp [K]       ADP       IMP       PIE       POP
-------------  ----------  --------  --------  --------  --------
     1.00e+15         300  5.77e+12  2.89e+11  2.69e+10  4.18e+14
     3.00e+17         300  5.77e+12  5.74e+12  2.69e+10  4.18e+14
     1.00e+18         300  5.77e+12  1.08e+13  2.69e+10  4.18e+14
     3.00e+18         300  5.77e+12  1.86e+13  2.69e+10  4.18e+14
     1.00e+19         300  5.77e+12  3.19e+13  2.69e+10  4.18e+14
     3.00e+19         300  5.77e+12  4.87e+13  2.69e+10  4.18e+14
     1.00e+20         300  5.77e+12  7.33e+13  2.69e+10  4.18e+14
     3.00e+20         300  5.77e+12  9.44e+13  2.69e+10  4.17e+14
     1.00e+21         300  5.77e+12  1.04e+14  2.69e+10  4.16e+14
Calculating conductivity, Seebeck, and electronic thermal conductivity
  └── time: 0.4489 s
Calculating overall mobility
  └── time: 0.3963 s
Average conductivity (σ), Seebeck (S) and mobility (μ) results:
  conc [cm⁻³]    temp [K]    σ [S/m]    S [µV/K]    μ [cm²/Vs]
-------------  ----------  ---------  ----------  ------------
     1.00e+15         300   8.32e-02    1.05e+03           5.1
     3.00e+17         300   2.39e+01    5.91e+02           5.0
     1.00e+18         300   7.83e+01    4.89e+02           4.9
     3.00e+18         300   2.28e+02    3.97e+02           4.7
     1.00e+19         300   7.19e+02    2.99e+02           4.5
     3.00e+19         300   1.97e+03    2.13e+02           4.1
     1.00e+20         300   5.36e+03    1.31e+02           3.3
     3.00e+20         300   1.11e+04    7.42e+01           2.3
     1.00e+21         300   1.92e+04    3.62e+01           1.2
```

Without the dopants' scattering, the mobility that it returned for the pure crystal is, in cm²/(V s):

```
    3.35     0.00     0.00
    0.00     3.35     0.00
    0.00     0.00     8.61
```

Its mean is 5.10, and a coarser mesh of 17×17×13 gives 5.34. Single entries are less sure, and any that symmetry forbids come from the mesh. By how much the mobility falls as each cause's rates rise, the scattering is 99% by polar optical phonons, 1% by sound waves' deformation of the bands and under 1% by sound waves' piezoelectric fields. With a mass of 1.26 mₑ the time between collisions is τ = μm/e = 3.7 fs. The thermal speed √(3kT/m) is 1.0 Å/fs, so the free path is 3.8 Å. That is only a few atomic spacings, so band transport is doubtful here. AMSET's two meshes together took 2193 s on 16 CPUs (AMD EPYC).

| Holes per cm³ | Fermi level into the band (eV) | μ xx | μ yy | μ zz | Mean μ | Mean without the dopants' scattering |
| --- | --- | --- | --- | --- | --- | --- |
| 3×10¹⁷ | −0.119 | 3.27 | 3.27 | 8.40 | 4.98 | 5.09 |
| 10¹⁸ | −0.088 | 3.21 | 3.21 | 8.25 | 4.89 | 5.07 |
| 3×10¹⁸ | −0.059 | 3.11 | 3.11 | 8.01 | 4.74 | 5.02 |
| 10¹⁹ | −0.027 | 2.93 | 2.93 | 7.59 | 4.49 | 4.84 |
| 3×10¹⁹ | +0.006 | 2.67 | 2.67 | 6.95 | 4.09 | 4.48 |
| 10²⁰ | +0.050 | 2.16 | 2.16 | 5.72 | 3.35 | 3.73 |
| 3×10²⁰ | +0.103 | 1.45 | 1.45 | 4.01 | 2.30 | 2.66 |
| 10²¹ | +0.176 | 0.707 | 0.707 | 2.18 | 1.20 | 1.47 |

For holes at 600 K the rates were summed on a 13×13×9 mesh. Its first doping is so light that it stands for the pure crystal, and a negative one means electrons. AMSET printed:

```
Average conductivity (σ), Seebeck (S) and mobility (μ) results:
  conc [cm⁻³]    temp [K]    σ [S/m]    S [µV/K]    μ [cm²/Vs]
-------------  ----------  ---------  ----------  ------------
     1.00e+15         600   2.84e-02    6.03e+02           1.3
     3.00e+17         600   6.07e+00    7.13e+02           1.3
     1.00e+18         600   2.01e+01    6.10e+02           1.3
     3.00e+18         600   5.94e+01    5.16e+02           1.2
     1.00e+19         600   1.93e+02    4.13e+02           1.2
     3.00e+19         600   5.51e+02    3.21e+02           1.1
     1.00e+20         600   1.64e+03    2.24e+02           1.0
     3.00e+20         600   3.90e+03    1.45e+02           0.8
     1.00e+21         600   7.95e+03    7.48e+01           0.5
```

Without the dopants' scattering, the mobility that it returned for the pure crystal is, in cm²/(V s):

```
    0.80     0.00     0.00
    0.00     0.80     0.00
    0.00     0.00     2.23
```

Its mean is 1.27, and a coarser mesh of 11×11×7 gives 1.30. By how much the mobility falls as each cause's rates rise, the scattering is 99% by polar optical phonons, 1% by sound waves' deformation of the bands and under 1% by sound waves' piezoelectric fields. With a mass of 2.13 mₑ the time between collisions is τ = μm/e = 1.5 fs. The thermal speed √(3kT/m) is 1.1 Å/fs, so the free path is 1.7 Å. That is no more than an atomic spacing, so the Boltzmann equation has failed here, and the value shows only that the mobility is low. AMSET's two meshes together took 436 s on 16 CPUs (AMD EPYC).

| Holes per cm³ | Fermi level into the band (eV) | μ xx | μ yy | μ zz | Mean μ | Mean without the dopants' scattering |
| --- | --- | --- | --- | --- | --- | --- |
| 3×10¹⁷ | −0.316 | 0.790 | 0.790 | 2.21 | 1.26 | 1.27 |
| 10¹⁸ | −0.254 | 0.784 | 0.784 | 2.19 | 1.25 | 1.27 |
| 3×10¹⁸ | −0.197 | 0.773 | 0.773 | 2.16 | 1.24 | 1.27 |
| 10¹⁹ | −0.134 | 0.752 | 0.752 | 2.11 | 1.20 | 1.25 |
| 3×10¹⁹ | −0.076 | 0.716 | 0.716 | 2.01 | 1.15 | 1.22 |
| 10²⁰ | −0.009 | 0.636 | 0.636 | 1.79 | 1.02 | 1.11 |
| 3×10²⁰ | +0.059 | 0.501 | 0.501 | 1.43 | 0.812 | 0.899 |
| 10²¹ | +0.149 | 0.300 | 0.300 | 0.888 | 0.496 | 0.567 |

For holes at 900 K the rates were summed on a 13×13×9 mesh. Its first doping is so light that it stands for the pure crystal, and a negative one means electrons. AMSET printed:

```
Average conductivity (σ), Seebeck (S) and mobility (μ) results:
  conc [cm⁻³]    temp [K]    σ [S/m]    S [µV/K]    μ [cm²/Vs]
-------------  ----------  ---------  ----------  ------------
     1.00e+15         900   2.91e-01   -6.15e+02           0.5
     3.00e+17         900   2.35e+00    7.81e+02           0.5
     1.00e+18         900   7.77e+00    6.83e+02           0.5
     3.00e+18         900   2.31e+01    5.89e+02           0.5
     1.00e+19         900   7.54e+01    4.85e+02           0.5
     3.00e+19         900   2.19e+02    3.91e+02           0.5
     1.00e+20         900   6.81e+02    2.91e+02           0.4
     3.00e+20         900   1.78e+03    2.04e+02           0.4
     1.00e+21         900   4.26e+03    1.23e+02           0.3
```

Without the dopants' scattering, the mobility that it returned for the pure crystal is, in cm²/(V s):

```
    0.30     0.00     0.00
    0.00     0.30     0.00
    0.00     0.00     0.86
```

Its mean is 0.491, and a coarser mesh of 11×11×7 gives 0.504. By how much the mobility falls as each cause's rates rise, the scattering is 99% by polar optical phonons, 1% by sound waves' deformation of the bands and under 1% by sound waves' piezoelectric fields. With a mass of 3.39 mₑ the time between collisions is τ = μm/e = 0.95 fs. The thermal speed √(3kT/m) is 1.1 Å/fs, so the free path is 1.0 Å. That is no more than an atomic spacing, so the Boltzmann equation has failed here, and the value shows only that the mobility is low. AMSET's two meshes together took 885 s on 16 CPUs (Intel Xeon).

| Holes per cm³ | Fermi level into the band (eV) | μ xx | μ yy | μ zz | Mean μ | Mean without the dopants' scattering |
| --- | --- | --- | --- | --- | --- | --- |
| 3×10¹⁷ | −0.551 | 0.303 | 0.303 | 0.857 | 0.487 | 0.491 |
| 10¹⁸ | −0.458 | 0.301 | 0.301 | 0.851 | 0.485 | 0.491 |
| 3×10¹⁸ | −0.373 | 0.298 | 0.298 | 0.843 | 0.480 | 0.490 |
| 10¹⁹ | −0.279 | 0.293 | 0.293 | 0.826 | 0.471 | 0.488 |
| 3×10¹⁹ | −0.193 | 0.284 | 0.284 | 0.800 | 0.456 | 0.481 |
| 10²⁰ | −0.097 | 0.264 | 0.264 | 0.746 | 0.425 | 0.458 |
| 3×10²⁰ | −0.005 | 0.230 | 0.230 | 0.651 | 0.370 | 0.407 |
| 10²¹ | +0.110 | 0.166 | 0.166 | 0.466 | 0.266 | 0.298 |

For electrons at 300 K the rates were summed on a 25×25×17 mesh. Its first doping is so light that it stands for the pure crystal, and a negative one means electrons. AMSET printed:

```
DOS parameters:
  ├── emin: -0.34 eV
  ├── emax: 1.39 eV
  ├── dos weight: 2
  └── n points: 401
Generating tetrahedral DOS:
  └── time: 0.6061 s
Intrinsic DOS Fermi level: 0.3231 eV
Calculated Fermi levels:
  conc [cm⁻³]    temp [K]    E_fermi [eV]
-------------  ----------  --------------
    -1.00e+15         300          0.3934
    -3.00e+17         300          0.5408
    -1.00e+18         300          0.5722
    -3.00e+18         300          0.6015
    -1.00e+19         300          0.6356
    -3.00e+19         300          0.6722
    -1.00e+20         300          0.7279
    -3.00e+20         300          0.8065
    -1.00e+21         300          0.9444
Calculated Fermi–Dirac cut-offs:
  ├── min: -0.036 eV
  └── max: 1.170 eV
Scattering mechanisms to be calculated: ADP, IMP, PIE, POP
Initializing deformation potential interpolator
Inverse screening length (β) and impurity concentration (Nᵢᵢ):
  conc [cm⁻³]    temp [K]    β² [a₀⁻²]    Nᵢᵢ [cm⁻³]
-------------  ----------  -----------  ------------
    -1.00e+15         300     1.16e-07      1.00e+15
    -3.00e+17         300     3.41e-05      3.00e+17
    -1.00e+18         300     1.12e-04      1.00e+18
    -3.00e+18         300     3.26e-04      3.00e+18
    -1.00e+19         300     9.82e-04      1.00e+19
    -3.00e+19         300     2.35e-03      3.00e+19
    -1.00e+20         300     5.15e-03      1.00e+20
    -3.00e+20         300     1.02e-02      3.00e+20
    -1.00e+21         300     1.91e-02      1.00e+21
Initializing POP scattering
  ├── average N_po: 1.2072
  ├── ω_po: 23.7 2π THz
  └── ħω: 0.0156 eV
Forking 16 processes to calculate scattering
  └── time: 3.0386 s
Scattering information:
  └── # ir k-points: 819
Calculating rates for spin-up band 1
  ├── # k-points within Fermi–Dirac cut-offs: 703
  └── time: 25.9718 s
Calculating rates for spin-up band 2
  ├── # k-points within Fermi–Dirac cut-offs: 9609
  └── time: 498.0669 s
Calculating rates for spin-up band 3
  ├── # k-points within Fermi–Dirac cut-offs: 7257
  └── time: 562.3396 s
Calculating rates for spin-up band 4
  ├── # k-points within Fermi–Dirac cut-offs: 1005
  └── time: 121.5857 s
Calculating rates for spin-up band 5
  ├── # k-points within Fermi–Dirac cut-offs: 789
  └── time: 107.5603 s
Interpolating missing scattering rates
  └── time: 0.2419 s
Filling scattering rates [s⁻¹] outside FD cutoffs with:
  conc [cm⁻³]    temp [K]       ADP       IMP       PIE       POP
-------------  ----------  --------  --------  --------  --------
    -1.00e+15         300  4.50e+12  5.90e+10  9.55e+09  2.89e+14
    -3.00e+17         300  4.50e+12  1.46e+12  9.55e+09  2.89e+14
    -1.00e+18         300  4.50e+12  2.91e+12  9.55e+09  2.89e+14
    -3.00e+18         300  4.50e+12  5.42e+12  9.55e+09  2.89e+14
    -1.00e+19         300  4.50e+12  1.04e+13  9.55e+09  2.89e+14
    -3.00e+19         300  4.50e+12  1.83e+13  9.55e+09  2.89e+14
    -1.00e+20         300  4.50e+12  3.47e+13  9.55e+09  2.89e+14
    -3.00e+20         300  4.50e+12  5.81e+13  9.55e+09  2.89e+14
    -1.00e+21         300  4.50e+12  1.04e+14  9.55e+09  2.88e+14
Calculating conductivity, Seebeck, and electronic thermal conductivity
  └── time: 0.3874 s
Calculating overall mobility
  └── time: 0.3455 s
Average conductivity (σ), Seebeck (S) and mobility (μ) results:
  conc [cm⁻³]    temp [K]    σ [S/m]    S [µV/K]    μ [cm²/Vs]
-------------  ----------  ---------  ----------  ------------
    -1.00e+15         300   1.47e-01   -1.04e+03           9.0
    -3.00e+17         300   4.25e+01   -5.61e+02           8.8
    -1.00e+18         300   1.39e+02   -4.60e+02           8.7
    -3.00e+18         300   4.06e+02   -3.69e+02           8.5
    -1.00e+19         300   1.29e+03   -2.72e+02           8.1
    -3.00e+19         300   3.65e+03   -1.90e+02           7.6
    -1.00e+20         300   1.09e+04   -1.15e+02           6.8
    -3.00e+20         300   2.70e+04   -6.52e+01           5.6
    -1.00e+21         300   5.21e+04   -1.82e+01           3.3
```

Without the dopants' scattering, the mobility that it returned for the pure crystal is, in cm²/(V s):

```
    7.75     0.00     0.00
    0.00     7.75     0.00
    0.00     0.00    11.65
```

Its mean is 9.05, and a coarser mesh of 19×19×13 gives 9.69. By how much the mobility falls as each cause's rates rise, the scattering is 100% by polar optical phonons, under 1% by sound waves' deformation of the bands and under 1% by sound waves' piezoelectric fields. With a mass of 0.873 mₑ the time between collisions is τ = μm/e = 4.5 fs. The thermal speed √(3kT/m) is 1.3 Å/fs, so the free path is 5.6 Å. That is only a few atomic spacings, so band transport is doubtful here. AMSET's two meshes together took 1733 s on 16 CPUs (AMD EPYC).

| Electrons per cm³ | Fermi level into the band (eV) | μ xx | μ yy | μ zz | Mean μ | Mean without the dopants' scattering |
| --- | --- | --- | --- | --- | --- | --- |
| 3×10¹⁷ | −0.105 | 7.56 | 7.56 | 11.4 | 8.84 | 9.03 |
| 10¹⁸ | −0.074 | 7.42 | 7.42 | 11.2 | 8.68 | 9.00 |
| 3×10¹⁸ | −0.045 | 7.21 | 7.21 | 10.9 | 8.45 | 8.91 |
| 10¹⁹ | −0.011 | 6.86 | 6.86 | 10.5 | 8.08 | 8.67 |
| 3×10¹⁹ | +0.026 | 6.43 | 6.43 | 9.94 | 7.60 | 8.26 |
| 10²⁰ | +0.082 | 5.77 | 5.77 | 8.89 | 6.81 | 7.56 |
| 3×10²⁰ | +0.160 | 4.64 | 4.64 | 7.57 | 5.62 | 6.54 |
| 10²¹ | +0.298 | 2.85 | 2.85 | 4.06 | 3.25 | 4.41 |

For electrons at 600 K the rates were summed on a 17×17×11 mesh. Its first doping is so light that it stands for the pure crystal, and a negative one means electrons. AMSET printed:

```
Average conductivity (σ), Seebeck (S) and mobility (μ) results:
  conc [cm⁻³]    temp [K]    σ [S/m]    S [µV/K]    μ [cm²/Vs]
-------------  ----------  ---------  ----------  ------------
    -1.00e+15         600   6.72e-02   -1.08e+03           3.7
    -3.00e+17         600   1.77e+01   -6.70e+02           3.7
    -1.00e+18         600   5.87e+01   -5.67e+02           3.7
    -3.00e+18         600   1.74e+02   -4.73e+02           3.6
    -1.00e+19         600   5.67e+02   -3.72e+02           3.5
    -3.00e+19         600   1.64e+03   -2.82e+02           3.4
    -1.00e+20         600   5.02e+03   -1.89e+02           3.1
    -3.00e+20         600   1.27e+04   -1.15e+02           2.7
    -1.00e+21         600   2.69e+04   -4.17e+01           1.7
```

Without the dopants' scattering, the mobility that it returned for the pure crystal is, in cm²/(V s):

```
    3.13     0.00     0.00
    0.00     3.13     0.00
    0.00     0.00     4.89
```

Its mean is 3.71, and a coarser mesh of 13×13×9 gives 3.86. By how much the mobility falls as each cause's rates rise, the scattering is 99% by polar optical phonons, 1% by sound waves' deformation of the bands and under 1% by sound waves' piezoelectric fields. With a mass of 1.04 mₑ the time between collisions is τ = μm/e = 2.2 fs. The thermal speed √(3kT/m) is 1.6 Å/fs, so the free path is 3.6 Å. That is only a few atomic spacings, so band transport is doubtful here. AMSET's two meshes together took 555 s on 16 CPUs (AMD EPYC).

| Electrons per cm³ | Fermi level into the band (eV) | μ xx | μ yy | μ zz | Mean μ | Mean without the dopants' scattering |
| --- | --- | --- | --- | --- | --- | --- |
| 3×10¹⁷ | −0.274 | 3.10 | 3.10 | 4.85 | 3.69 | 3.71 |
| 10¹⁸ | −0.211 | 3.08 | 3.08 | 4.82 | 3.66 | 3.71 |
| 3×10¹⁸ | −0.154 | 3.05 | 3.05 | 4.77 | 3.62 | 3.70 |
| 10¹⁹ | −0.090 | 2.98 | 2.98 | 4.66 | 3.54 | 3.66 |
| 3×10¹⁹ | −0.029 | 2.87 | 2.87 | 4.48 | 3.41 | 3.57 |
| 10²⁰ | +0.048 | 2.64 | 2.64 | 4.12 | 3.13 | 3.34 |
| 3×10²⁰ | +0.139 | 2.23 | 2.23 | 3.50 | 2.65 | 2.91 |
| 10²¹ | +0.286 | 1.50 | 1.50 | 2.04 | 1.68 | 1.97 |

For electrons at 900 K the rates were summed on a 13×13×9 mesh. Its first doping is so light that it stands for the pure crystal, and a negative one means electrons. AMSET printed:

```
Average conductivity (σ), Seebeck (S) and mobility (μ) results:
  conc [cm⁻³]    temp [K]    σ [S/m]    S [µV/K]    μ [cm²/Vs]
-------------  ----------  ---------  ----------  ------------
    -1.00e+15         900   2.84e-01   -6.62e+02           2.0
    -3.00e+17         900   9.70e+00   -7.27e+02           2.0
    -1.00e+18         900   3.22e+01   -6.24e+02           2.0
    -3.00e+18         900   9.58e+01   -5.30e+02           2.0
    -1.00e+19         900   3.14e+02   -4.27e+02           2.0
    -3.00e+19         900   9.17e+02   -3.34e+02           1.9
    -1.00e+20         900   2.86e+03   -2.36e+02           1.8
    -3.00e+20         900   7.43e+03   -1.51e+02           1.5
    -1.00e+21         900   1.68e+04   -6.49e+01           1.0
```

Without the dopants' scattering, the mobility that it returned for the pure crystal is, in cm²/(V s):

```
    1.73     0.00     0.00
    0.00     1.73     0.00
    0.00     0.00     2.61
```

Its mean is 2.03, and a coarser mesh of 11×11×7 gives 2.09. By how much the mobility falls as each cause's rates rise, the scattering is 99% by polar optical phonons, 1% by sound waves' deformation of the bands and under 1% by sound waves' piezoelectric fields. With a mass of 1.25 mₑ the time between collisions is τ = μm/e = 1.4 fs. The thermal speed √(3kT/m) is 1.8 Å/fs, so the free path is 2.6 Å. That is no more than an atomic spacing, so the Boltzmann equation has failed here, and the value shows only that the mobility is low. AMSET's two meshes together took 508 s on 16 CPUs (Intel Xeon).

| Electrons per cm³ | Fermi level into the band (eV) | μ xx | μ yy | μ zz | Mean μ | Mean without the dopants' scattering |
| --- | --- | --- | --- | --- | --- | --- |
| 3×10¹⁷ | −0.471 | 1.73 | 1.73 | 2.60 | 2.02 | 2.03 |
| 10¹⁸ | −0.377 | 1.72 | 1.72 | 2.59 | 2.01 | 2.03 |
| 3×10¹⁸ | −0.292 | 1.71 | 1.71 | 2.57 | 1.99 | 2.02 |
| 10¹⁹ | −0.197 | 1.68 | 1.68 | 2.52 | 1.96 | 2.01 |
| 3×10¹⁹ | −0.109 | 1.63 | 1.63 | 2.45 | 1.91 | 1.98 |
| 10²⁰ | −0.006 | 1.53 | 1.53 | 2.29 | 1.78 | 1.88 |
| 3×10²⁰ | +0.104 | 1.34 | 1.34 | 1.96 | 1.55 | 1.66 |
| 10²¹ | +0.264 | 0.954 | 0.954 | 1.24 | 1.05 | 1.17 |

### Rates of scattering

A carrier can emit a polar phonon only once it has that much energy, so that rate steps up there. Dopants scatter slow carriers most.

At 300 K AMSET returned these rates for holes, per ps, averaged over the states in each range of energy. The dopants' are for 10¹⁹ per cm³.

| Energy from the edge (eV) | States | Deformation | Dopants | Piezoelectric | Polar phonons |
| --- | --- | --- | --- | --- | --- |
| 0.005 | 11 | 0.317 | 83.8 | 0.0362 | 152 |
| 0.014 | 36 | 0.696 | 50.6 | 0.0264 | 160 |
| 0.024 | 32 | 0.959 | 33.6 | 0.0177 | 239 |
| 0.034 | 58 | 1.14 | 24.1 | 0.0156 | 291 |
| 0.044 | 60 | 1.29 | 18.3 | 0.0138 | 301 |
| 0.053 | 68 | 1.47 | 15.2 | 0.0130 | 306 |
| 0.062 | 60 | 1.60 | 12.0 | 0.0112 | 302 |
| 0.072 | 106 | 1.83 | 12.1 | 0.0113 | 311 |
| 0.082 | 104 | 1.87 | 9.51 | 0.0109 | 313 |
| 0.091 | 136 | 2.13 | 9.79 | 0.0111 | 323 |
| 0.102 | 140 | 2.22 | 7.78 | 0.0105 | 328 |
| 0.112 | 162 | 2.56 | 8.14 | 0.0111 | 338 |
| 0.122 | 196 | 2.74 | 9.62 | 0.0115 | 341 |
| 0.131 | 256 | 3.04 | 10.6 | 0.0132 | 370 |
| 0.141 | 240 | 3.40 | 18.6 | 0.0155 | 378 |
| 0.150 | 296 | 4.37 | 29.4 | 0.0237 | 400 |
| 0.158 | 239 | 4.52 | 24.5 | 0.0211 | 436 |
| 0.169 | 612 | 4.94 | 20.0 | 0.0186 | 415 |
| 0.179 | 500 | 5.04 | 18.8 | 0.0190 | 430 |
| 0.189 | 414 | 5.04 | 14.6 | 0.0172 | 443 |
| 0.199 | 556 | 5.37 | 15.6 | 0.0181 | 480 |
| 0.209 | 590 | 5.88 | 30.1 | 0.0228 | 463 |
| 0.218 | 812 | 6.67 | 49.7 | 0.0310 | 465 |
| 0.228 | 824 | 6.91 | 45.5 | 0.0307 | 499 |

At 300 K AMSET returned these rates for electrons, per ps, averaged over the states in each range of energy. The dopants' are for 10¹⁹ per cm³.

| Energy from the edge (eV) | States | Deformation | Dopants | Piezoelectric | Polar phonons |
| --- | --- | --- | --- | --- | --- |
| 0.007 | 19 | 0.186 | 66.2 | 0.0330 | 135 |
| 0.016 | 20 | 0.392 | 48.0 | 0.0187 | 137 |
| 0.024 | 34 | 0.436 | 30.6 | 0.0147 | 230 |
| 0.035 | 48 | 0.648 | 22.6 | 0.0118 | 245 |
| 0.042 | 32 | 0.710 | 18.3 | 0.0103 | 254 |
| 0.054 | 70 | 0.952 | 14.4 | 0.00902 | 249 |
| 0.061 | 48 | 0.886 | 11.7 | 0.00819 | 252 |
| 0.073 | 80 | 1.29 | 11.2 | 0.00790 | 251 |
| 0.083 | 80 | 1.26 | 8.12 | 0.00672 | 244 |
| 0.094 | 66 | 1.51 | 8.11 | 0.00672 | 247 |
| 0.102 | 132 | 1.58 | 7.21 | 0.00613 | 244 |
| 0.113 | 56 | 1.84 | 6.83 | 0.00604 | 242 |
| 0.121 | 104 | 2.08 | 6.29 | 0.00585 | 244 |
| 0.129 | 114 | 2.07 | 5.97 | 0.00556 | 241 |
| 0.140 | 152 | 2.16 | 5.69 | 0.00553 | 241 |
| 0.151 | 148 | 2.51 | 5.59 | 0.00519 | 242 |
| 0.160 | 120 | 3.03 | 5.95 | 0.00570 | 243 |
| 0.170 | 182 | 2.70 | 5.45 | 0.00507 | 242 |
| 0.179 | 128 | 3.35 | 7.73 | 0.00653 | 247 |
| 0.190 | 272 | 3.46 | 7.11 | 0.00625 | 251 |
| 0.199 | 164 | 3.80 | 14.3 | 0.00773 | 258 |
| 0.209 | 204 | 4.35 | 23.9 | 0.0141 | 264 |
| 0.219 | 296 | 4.82 | 12.8 | 0.0100 | 268 |
| 0.229 | 210 | 4.84 | 12.0 | 0.00965 | 292 |

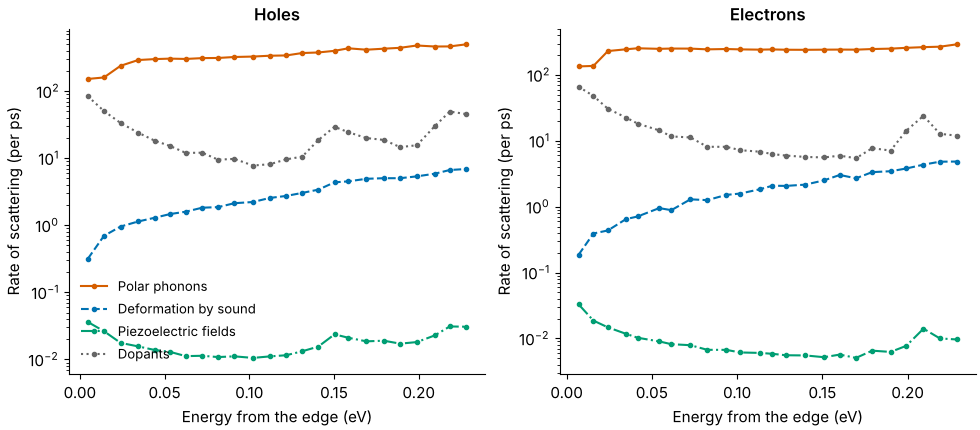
The rates at which holes and electrons in LiGaPdI4 (S1) are scattered at 300 K, by cause, averaged over the states at each energy. The dopants' rate is for the doping that the table gives.

### The undoped crystal, and its dopants

A band holds carriers as N = 2(m kT/2πħ²)^(3/2) levels at its edge would, with m the density-of-states mass above. Heat then excites nᵢ = √(N_c N_v) exp(−E_g/2kT) of each kind. The gap is 0.806 + 0.787 = 1.593 eV, with the correction from the dielectric-dependent hybrid of r²SCAN, and is kept at its value for atoms at rest. The conductivity is nᵢe times the sum of the two mobilities. Hybrids differ in how much exact exchange they mix in, and so in the gap. In the calculation of this polymorph's optics, HSE06 widens it by 1.223 − 0.793 = 0.430 eV. That would multiply nᵢ at 300 K by exp((0.787 − 0.430) eV/2kT), which is about 1000, and shows how uncertain nᵢ is.

| T (K) | N_c (per cm³) | N_v (per cm³) | E_g/2kT | nᵢ (per cm³) | Fermi level above the valence top (eV) | Conductivity (S/cm) |
| --- | --- | --- | --- | --- | --- | --- |
| 300 | 1.93×10¹⁹ | 3.27×10¹⁹ | 30.82 | 1.04×10⁶ | 0.803 | 2.35×10⁻¹² |
| 600 | 6.41×10¹⁹ | 1.45×10²⁰ | 15.41 | 1.96×10¹³ | 0.818 | 1.56×10⁻⁵ |
| 900 | 1.38×10²⁰ | 3.74×10²⁰ | 10.27 | 7.87×10¹⁵ | 0.835 | 0.00318 |

A singly charged acceptor that kept the band's shape would hold one of its holes as a hydrogen atom does. With the mean static permittivity of 17.14, it is bound by 13.606 eV × 1.26/17.14² = 58.3 meV, at a radius of 0.529 Å × 17.14/1.26 = 7.2 Å.

A singly charged donor that kept the band's shape would hold one of its electrons as a hydrogen atom does. With the mean static permittivity of 17.14, it is bound by 13.606 eV × 0.873/17.14² = 40.4 meV, at a radius of 0.529 Å × 17.14/0.873 = 10 Å.

Doping fills the band, which moves the absorption edge up once the Fermi level is inside it, and the free carriers reflect light below their plasma energy ħ√((σ/τ)/(ε_vac ε∞)), where ε_vac is the vacuum's permittivity. Carriers with a mass over 3 are left out. With a mean ε∞ of 6.28, at 300 K:

| Carriers | Per cm³ | Fermi level into the band (eV) | Mean σ/τ (10¹⁶ S/(m s)) | Plasma energy (eV) |
| --- | --- | --- | --- | --- |
| holes | 10¹⁸ | −0.090 | 2.23 | 0.0132 |
| holes | 10¹⁹ | −0.028 | 22.0 | 0.0414 |
| holes | 10²⁰ | +0.049 | 187 | 0.121 |
| holes | 10²¹ | +0.176 | 918 | 0.267 |
| electrons | 10¹⁸ | −0.076 | 3.22 | 0.0159 |
| electrons | 10¹⁹ | −0.013 | 31.8 | 0.0498 |
| electrons | 10²⁰ | +0.080 | 284 | 0.149 |
| electrons | 10²¹ | +0.298 | 1770 | 0.371 |

### The Hall effect

With one kind of carrier alone, a Hall measurement gives n/r in place of the carriers' density n. With one time between collisions, the factor r is 1 for a single parabolic band, and departs from it where bands are warped or where light and heavy carriers conduct together. The sums were taken on a mesh of 63×63×45. For each carrier, S is the sum of v²(−∂f/∂E) along an axis, in 1/mₑ, and A is that of the slopes times the band's curvature in the plane of two axes, in 1/mₑ². For a field along axis 3, r₃ = A₁₂/(S₁S₂), and likewise for the others. None is given where the carriers would have to move along an axis with a mass over 3, since they would hop. A time that changes with energy would raise r.

For holes, axes 1, 2 and 3 lie along [0 0 1], [0 1 0] and [1 0 0].

| T (K) | Per cm³ | S₁ | S₂ | S₃ | A₂₃ | A₁₃ | A₁₂ | r₁ | r₂ | r₃ |
| --- | --- | --- | --- | --- | --- | --- | --- | --- | --- | --- |
| 300 | 10¹⁷ | 1.334 | 0.5256 | 0.5256 | 0.2670 | 0.7307 | 0.7307 | 0.97 | 1.04 | 1.04 |
| 300 | 10¹⁹ | 1.308 | 0.5153 | 0.5153 | 0.2546 | 0.7031 | 0.7031 | 0.96 | 1.04 | 1.04 |
| 300 | 10²⁰ | 1.111 | 0.4413 | 0.4413 | 0.1707 | 0.5096 | 0.5096 | 0.88 | 1.04 | 1.04 |
| 600 | 10¹⁷ | 0.7942 | 0.3074 | 0.3074 | 0.09241 | 0.2995 | 0.2995 | 0.98 | 1.23 | 1.23 |
| 600 | 10¹⁹ | 0.7860 | 0.3041 | 0.3041 | 0.08976 | 0.2929 | 0.2929 | 0.97 | 1.23 | 1.23 |
| 600 | 10²⁰ | 0.7207 | 0.2775 | 0.2775 | 0.06971 | 0.2426 | 0.2426 | 0.91 | 1.21 | 1.21 |
| 900 | 10¹⁷ | 0.5017 | 0.1921 | 0.1921 | 0.03657 | 0.1379 | 0.1379 | 0.99 | 1.43 | 1.43 |
| 900 | 10¹⁹ | 0.4989 | 0.1910 | 0.1910 | 0.03594 | 0.1362 | 0.1362 | 0.99 | 1.43 | 1.43 |
| 900 | 10²⁰ | 0.4752 | 0.1815 | 0.1815 | 0.03077 | 0.1218 | 0.1218 | 0.93 | 1.41 | 1.41 |

For electrons, axes 1, 2 and 3 lie along [0 0 1], [0 1 0] and [1 0 0].

| T (K) | Per cm³ | S₁ | S₂ | S₃ | A₂₃ | A₁₃ | A₁₂ | r₁ | r₂ | r₃ |
| --- | --- | --- | --- | --- | --- | --- | --- | --- | --- | --- |
| 300 | 10¹⁷ | 1.493 | 0.9716 | 0.9716 | 0.8578 | 1.465 | 1.465 | 0.91 | 1.01 | 1.01 |
| 300 | 10¹⁹ | 1.470 | 0.9593 | 0.9593 | 0.8229 | 1.425 | 1.425 | 0.89 | 1.01 | 1.01 |
| 300 | 10²⁰ | 1.277 | 0.8743 | 0.8743 | 0.5698 | 1.130 | 1.130 | 0.75 | 1.01 | 1.01 |
| 600 | 10¹⁷ | 1.227 | 0.8314 | 0.8314 | 0.4481 | 1.062 | 1.062 | 0.65 | 1.04 | 1.04 |
| 600 | 10¹⁹ | 1.215 | 0.8250 | 0.8250 | 0.4294 | 1.044 | 1.044 | 0.63 | 1.04 | 1.04 |
| 600 | 10²⁰ | 1.121 | 0.7743 | 0.7743 | 0.2811 | 0.9063 | 0.9063 | 0.47 | 1.04 | 1.04 |
| 900 | 10¹⁷ | 0.9932 | 0.7013 | 0.7013 | 0.1631 | 0.7720 | 0.7720 | 0.33 | 1.11 | 1.11 |
| 900 | 10¹⁹ | 0.9861 | 0.6974 | 0.6974 | 0.1537 | 0.7627 | 0.7627 | 0.32 | 1.11 | 1.11 |
| 900 | 10²⁰ | 0.9279 | 0.6647 | 0.6647 | 0.07737 | 0.6880 | 0.6880 | 0.18 | 1.12 | 1.12 |

### Limits

A mass's error bar is its largest change when a tenth of the k-points is left out of the fit. An error bar on a value with calculated scattering is its change on a coarser mesh. That covers the sampling alone, and not the functional or the model. The holes' coupling to polar phonons is α = 2.6, and AMSET's rates are only of the first order in it, so their mobility from the Boltzmann equation is rough. The electrons' coupling to polar phonons is α = 2.2, and AMSET's rates are only of the first order in it, so their mobility from the Boltzmann equation is rough. At 600 and 900 K the holes' free path is no more than an atomic spacing, so the Boltzmann equation fails there, with all that rests on it. At 900 K the electrons' free path is no more than an atomic spacing, so the Boltzmann equation fails there, with all that rests on it. Spin–orbit coupling is left out of S1, though heavy elements make up much of a band edge in the run that relaxed the cell, so that side's mass is uncertain. Scattering by optical phonons' short-range forces, by other defects and by grain boundaries is left out, which makes a mobility too high. AMSET counts each collision with a polar phonon in full, though most only deflect a carrier slightly, which makes it too low. These mobilities are of carriers that stay in their bands. One that traps itself on a site hops in every direction, and its band's mobility then doesn't apply. AMSET can't tell whether that happens. Whether the crystal can be doped is a question for its defects.

## The gap against temperature of LiGaPdI4 in polymorph S1

Structure: S1 (P4322), 28 atoms; these results are for that ordering alone

Atoms move even at 0 K, and that moves the band edges. The shift is found here by freezing the motion. In a supercell every phonon is given its root mean square amplitude at a temperature, with a random sign, and DFT gives the levels of that one arrangement. Each pattern of signs is calculated forward and reversed, which cancels every term that is odd in the displacements, and several patterns show how much is left of the cross terms between modes. The same signs serve at every temperature. Freezing the atoms is sound between levels that lie far more than a phonon's energy apart, and is rough for closer ones.

The levels are from VASP with r²SCAN+rVV10 at a cutoff of 500 eV. The density is summed at the one wave vector (¼, ¼, ¼) of the supercell, which can split degenerate levels a little, and the wave vectors of the band edges are added with no weight. The weighted point alone sets the Fermi level, so the occupations that VASP prints at the others mean nothing, and the edges are found by counting bands. Only differences from the same supercell at rest are used. A single edge's shift is measured from the cell's mean electrostatic potential, and only the gap's is free of that reference.

### The supercells and their phonons

A displaced supercell samples only the phonons whose waves fit it, so it should be wide in every direction. Among the multiples of the cell of its size, the roundest was taken, and a smaller one to show how much the size matters.

| Supercell | Atoms | Rows, in the cell's vectors | Lengths (Å) | Volume (Å³) |
| --- | --- | --- | --- | --- |
| Main | 56 | −1 −1 0; −1 1 0; 0 0 −1 | 11.97, 11.97, 12.02 | 1723 |
| Small | 28 | 1 0 0; 0 1 0; 0 0 1 | 8.47, 8.47, 12.02 | 861 |

The phonons come from PET-MAD, a potential learned from r²SCAN, which is the one meant here unless another is named, by displacements of 0.02 Å at DFT's lattice. Its atoms were first relaxed, and moved by at most 0.102 Å. The modes are then laid on DFT's own positions. The main supercell has 165 modes besides the translations, all real. Their frequencies in THz are:

```
0.70 0.71 0.81 0.88 0.88 0.90 0.92 1.08 1.08 1.11 1.14 1.14 1.15 1.17 1.18 1.27
1.27 1.28 1.33 1.33 1.33 1.36 1.38 1.40 1.41 1.48 1.50 1.52 1.53 1.55 1.58 1.58
1.63 1.63 1.66 1.68 1.68 1.69 1.72 1.82 1.83 1.83 1.85 1.85 1.86 1.93 1.95 1.96
1.98 2.00 2.01 2.02 2.02 2.03 2.04 2.06 2.07 2.07 2.08 2.12 2.12 2.15 2.16 2.16
2.17 2.19 2.23 2.24 2.26 2.31 2.34 2.41 2.42 2.43 2.44 2.44 2.46 2.49 2.50 2.51
2.52 2.53 2.56 2.57 2.58 2.59 2.65 2.77 2.87 2.87 2.88 3.06 3.06 3.48 3.48 3.49
3.49 3.57 3.67 3.70 3.72 3.95 3.99 4.36 4.37 4.44 4.44 4.46 4.46 4.54 4.59 4.60
4.61 4.66 4.68 4.79 4.80 4.83 4.97 4.98 4.99 5.00 5.01 5.02 5.02 5.14 5.19 5.28
5.29 5.52 5.55 5.58 5.64 5.83 5.84 5.84 5.86 5.86 5.86 5.87 5.88 5.90 5.92 5.96
5.97 6.09 6.13 6.15 6.20 6.34 6.39 6.41 6.74 6.78 6.78 6.83 6.89 6.95 6.95 7.09
7.20 7.20 7.30 7.46 7.47
```

A mode of angular frequency ω has the mean square amplitude σ² = (ħ/2ω) coth(ħω/2kT), in coordinates weighted by the square root of the mass. Summed over the modes, that gives each element's root mean square displacement along one axis, in pm:

| T (K) | Li | Ga | Pd | I |
| --- | --- | --- | --- | --- |
| 0 | 11.7 | 5.0 | 4.3 | 4.4 |
| 75 | 12.6 | 7.7 | 6.4 | 6.5 |
| 150 | 15.0 | 10.4 | 8.7 | 8.8 |
| 300 | 19.9 | 14.5 | 12.2 | 12.4 |
| 600 | 27.7 | 20.4 | 17.1 | 17.4 |

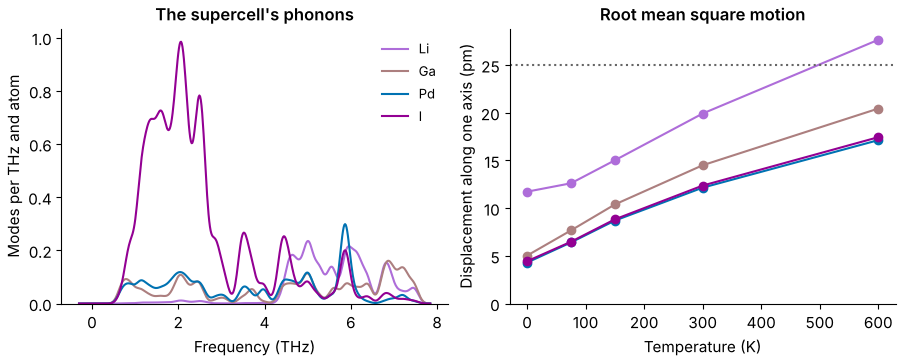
The phonons from which the supercell of 56 atoms is displaced, divided among the elements by their shares of each mode's kinetic energy (left), and each element's harmonic motion (right). Temperatures at which any element passes the dotted line aren't used.

Harmonic motion is taken as a guide only up to 25 pm, and the supercells are displaced as at 0, 150 and 300 K.

### The main supercell, of 56 atoms

At rest its 496 electrons fill 248 bands. VASP's settings, its cycles and its levels round the gap were:

```
ENCUT = 500
EDIFF = 1.68e-05
NBANDS = 299
ISMEAR = 0
SIGMA = 0.02
METAGGA = R2SCAN
LUSE_VDW = True
BPARAM = 11.95
CPARAM = 0.0093
ISYM = -1
```

```
       N       E                     dE             d eps       ncg     rms          rms(c)
DAV:   1    -0.110645204847E+04   -0.11065E+04   -0.14641E+01  1635   0.131E+01    0.848E+00
DAV:   2    -0.110626356333E+04    0.18849E+00   -0.18335E+00  1890   0.101E+01    0.806E+00
DAV:   3    -0.110629246175E+04   -0.28898E-01   -0.48591E-01  1755   0.250E+00    0.617E+00
DAV:   4    -0.110630262548E+04   -0.10164E-01   -0.19203E-01  2190   0.225E+00    0.543E+00
DAV:   5    -0.110630469788E+04   -0.20724E-02   -0.44000E-02  1950   0.846E-01    0.478E+00
DAV:   6    -0.110630910831E+04   -0.44104E-02   -0.72480E-02  2100   0.100E+00    0.287E+00
DAV:   7    -0.110630736293E+04    0.17454E-02   -0.12550E-02  1815   0.383E-01    0.210E+00
DAV:   8    -0.110629990263E+04    0.74603E-02   -0.21532E-02  2040   0.889E-01    0.702E-01
DAV:   9    -0.110630139164E+04   -0.14890E-02   -0.45986E-03  1800   0.248E-01    0.810E-01
DAV:  10    -0.110630138247E+04    0.91607E-05   -0.67657E-04  1860   0.485E-02    0.889E-01
DAV:  11    -0.110630062628E+04    0.75619E-03   -0.24728E-04  1740   0.722E-02    0.563E-01
DAV:  12    -0.110630081336E+04   -0.18708E-03   -0.36486E-04  1665   0.999E-02    0.413E-01
DAV:  13    -0.110629975254E+04    0.10608E-02   -0.11101E-04  1560   0.937E-02    0.365E-01
DAV:  14    -0.110630008568E+04   -0.33313E-03   -0.43951E-05  1080   0.268E-02    0.147E-01
DAV:  15    -0.110630002511E+04    0.60565E-04   -0.13597E-05   915   0.196E-02    0.164E-01
DAV:  16    -0.110629996098E+04    0.64130E-04   -0.13309E-05   870   0.168E-02    0.191E-01
DAV:  17    -0.110630006752E+04   -0.10654E-03   -0.94627E-06   855   0.213E-02    0.113E-01
DAV:  18    -0.110630008501E+04   -0.17489E-04   -0.82573E-06   870   0.884E-03    0.956E-02
DAV:  19    -0.110630008304E+04    0.19707E-05   -0.40571E-06   855   0.119E-02
   1 F= -.11063001E+04 E0= -.11063001E+04  d E =-.365793E-70
```

```
 k-point     2 :       0.0000    0.0000    0.0000
  band No.  band energies     occupation
    243       2.9819      2.00000
    244       2.9901      2.00000
    245       3.0062      2.00000
    246       3.0088      2.00000
    247       3.1733      2.00000
    248       3.3371      2.00000
    249       4.1305      0.00000
    250       4.5403      0.00000
    251       4.6200      0.00000
    252       4.6231      0.00000
    253       4.7252      0.00000
    254       4.7852      0.00000
```

In the supercell's zone the valence edge lies at Γ, and the conduction edge at Γ. The gap at rest is 4.1305 − 3.3371 = 0.7934 eV, the energy is −1106.3001 eV, and the root mean square force 0.021 eV/Å.

Vibrations mix levels that are closer than a phonon's energy, which here reaches 31 meV. So each edge is followed as the mean of a group of levels, cut off at the widest spacing that starts within 35 meV of the edge and ends beyond 35 meV. That is one level for the valence edge, at 3.3371 eV, and one level for the conduction edge, at 4.1305 eV. Their separation at rest is 0.7934 eV, and its change is taken as the gap's shift.

#### Main supercell at 0 K

Pattern 1, forward: 18 cycles, energy −1105.7102 eV, root mean square force 0.226 eV/Å.

```
 k-point     2 :       0.0000    0.0000    0.0000
  band No.  band energies     occupation
    243       2.9386      2.00000
    244       2.9799      2.00000
    245       3.0155      2.00000
    246       3.0341      2.00000
    247       3.1544      2.00000
    248       3.3294      2.00000
    249       4.1111      0.00000
    250       4.5366      0.00000
    251       4.6194      0.00000
    252       4.6578      0.00000
    253       4.7570      0.00000
    254       4.7750      0.00000
```

Pattern 1, reversed: 20 cycles, energy −1105.7200 eV, root mean square force 0.203 eV/Å.

```
 k-point     2 :       0.0000    0.0000    0.0000
  band No.  band energies     occupation
    243       2.9904      2.00000
    244       3.0170      2.00000
    245       3.0472      2.00000
    246       3.0723      2.00000
    247       3.2046      2.00000
    248       3.3539      2.00000
    249       4.1433      0.00000
    250       4.4858      0.00000
    251       4.5789      0.00000
    252       4.6186      0.00000
    253       4.7024      0.00000
    254       4.7904      0.00000
```

Pattern 2, forward: 16 cycles, energy −1105.6966 eV, root mean square force 0.197 eV/Å.

```
 k-point     2 :       0.0000    0.0000    0.0000
  band No.  band energies     occupation
    243       2.9836      2.00000
    244       3.0111      2.00000
    245       3.0336      2.00000
    246       3.0796      2.00000
    247       3.1931      2.00000
    248       3.3582      2.00000
    249       4.1149      0.00000
    250       4.5089      0.00000
    251       4.6169      0.00000
    252       4.6261      0.00000
    253       4.7236      0.00000
    254       4.8044      0.00000
```

Pattern 2, reversed: 17 cycles, energy −1105.6861 eV, root mean square force 0.201 eV/Å.

```
 k-point     2 :       0.0000    0.0000    0.0000
  band No.  band energies     occupation
    243       2.9450      2.00000
    244       2.9946      2.00000
    245       3.0101      2.00000
    246       3.0585      2.00000
    247       3.1791      2.00000
    248       3.3535      2.00000
    249       4.1134      0.00000
    250       4.5158      0.00000
    251       4.5799      0.00000
    252       4.6103      0.00000
    253       4.7307      0.00000
    254       4.7881      0.00000
```

Pattern 3, forward: 15 cycles, energy −1105.7198 eV, root mean square force 0.211 eV/Å.

```
 k-point     2 :       0.0000    0.0000    0.0000
  band No.  band energies     occupation
    243       2.9361      2.00000
    244       2.9975      2.00000
    245       3.0262      2.00000
    246       3.0406      2.00000
    247       3.1675      2.00000
    248       3.3342      2.00000
    249       4.1052      0.00000
    250       4.5292      0.00000
    251       4.5512      0.00000
    252       4.6272      0.00000
    253       4.7139      0.00000
    254       4.7702      0.00000
```

Pattern 3, reversed: 16 cycles, energy −1105.7358 eV, root mean square force 0.204 eV/Å.

```
 k-point     2 :       0.0000    0.0000    0.0000
  band No.  band energies     occupation
    243       2.9869      2.00000
    244       3.0013      2.00000
    245       3.0609      2.00000
    246       3.0810      2.00000
    247       3.1855      2.00000
    248       3.3630      2.00000
    249       4.1399      0.00000
    250       4.5188      0.00000
    251       4.6038      0.00000
    252       4.6478      0.00000
    253       4.7243      0.00000
    254       4.7928      0.00000
```

| Pattern | Separation, forward (eV) | Reversed (eV) | Their mean (eV) | Less that at rest (meV) | Valence edge's shift (meV) | Conduction edge's shift (meV) |
| --- | --- | --- | --- | --- | --- | --- |
| 1 | 0.7817 | 0.7894 | 0.7856 | −7.8 | +4.6 | −3.3 |
| 2 | 0.7567 | 0.7599 | 0.7583 | −35.1 | +18.8 | −16.3 |
| 3 | 0.7710 | 0.7769 | 0.7739 | −19.4 | +11.5 | −7.9 |

The mean shift of the gap is −20.8 meV, with a standard error of 7.9 meV over the 3 patterns.

#### Main supercell at 150 K

Pattern 1, forward: 17 cycles, energy −1105.0515 eV, root mean square force 0.294 eV/Å.

```
 k-point     2 :       0.0000    0.0000    0.0000
  band No.  band energies     occupation
    243       2.9292      2.00000
    244       3.0034      2.00000
    245       3.0374      2.00000
    246       3.0584      2.00000
    247       3.1577      2.00000
    248       3.3297      2.00000
    249       4.1276      0.00000
    250       4.5130      0.00000
    251       4.6191      0.00000
    252       4.6832      0.00000
    253       4.7751      0.00000
    254       4.7926      0.00000
```

Pattern 1, reversed: 19 cycles, energy −1105.0083 eV, root mean square force 0.265 eV/Å.

```
 k-point     2 :       0.0000    0.0000    0.0000
  band No.  band energies     occupation
    243       3.0047      2.00000
    244       3.0166      2.00000
    245       3.0869      2.00000
    246       3.0973      2.00000
    247       3.2133      2.00000
    248       3.3566      2.00000
    249       4.1534      0.00000
    250       4.4548      0.00000
    251       4.5507      0.00000
    252       4.6058      0.00000
    253       4.7077      0.00000
    254       4.7959      0.00000
```

Pattern 2, forward: 17 cycles, energy −1104.9833 eV, root mean square force 0.261 eV/Å.

```
 k-point     2 :       0.0000    0.0000    0.0000
  band No.  band energies     occupation
    243       2.9954      2.00000
    244       3.0187      2.00000
    245       3.0476      2.00000
    246       3.1225      2.00000
    247       3.2075      2.00000
    248       3.3738      2.00000
    249       4.0904      0.00000
    250       4.4777      0.00000
    251       4.5971      0.00000
    252       4.6108      0.00000
    253       4.7253      0.00000
    254       4.8215      0.00000
```

Pattern 2, reversed: 18 cycles, energy −1104.9483 eV, root mean square force 0.282 eV/Å.

```
 k-point     2 :       0.0000    0.0000    0.0000
  band No.  band energies     occupation
    243       2.9430      2.00000
    244       3.0040      2.00000
    245       3.0106      2.00000
    246       3.0879      2.00000
    247       3.2052      2.00000
    248       3.3799      1.99897
    249       4.1072      0.00000
    250       4.4966      0.00000
    251       4.5484      0.00000
    252       4.5926      0.00000
    253       4.7358      0.00000
    254       4.8133      0.00000
```

Pattern 3, forward: 18 cycles, energy −1105.0618 eV, root mean square force 0.275 eV/Å.

```
 k-point     2 :       0.0000    0.0000    0.0000
  band No.  band energies     occupation
    243       2.9472      2.00000
    244       2.9968      2.00000
    245       3.0396      2.00000
    246       3.0784      2.00000
    247       3.1794      2.00000
    248       3.3431      2.00000
    249       4.1040      0.00000
    250       4.4998      0.00000
    251       4.5215      0.00000
    252       4.6315      0.00000
    253       4.7118      0.00000
    254       4.7805      0.00000
```

Pattern 3, reversed: 16 cycles, energy −1105.1144 eV, root mean square force 0.260 eV/Å.

```
 k-point     2 :       0.0000    0.0000    0.0000
  band No.  band energies     occupation
    243       2.9950      2.00000
    244       3.0079      2.00000
    245       3.0993      2.00000
    246       3.1202      2.00000
    247       3.1915      2.00000
    248       3.3714      2.00000
    249       4.1498      0.00000
    250       4.4974      0.00000
    251       4.5896      0.00000
    252       4.6551      0.00000
    253       4.7274      0.00000
    254       4.7910      0.00000
```

| Pattern | Separation, forward (eV) | Reversed (eV) | Their mean (eV) | Less that at rest (meV) | Valence edge's shift (meV) | Conduction edge's shift (meV) |
| --- | --- | --- | --- | --- | --- | --- |
| 1 | 0.7979 | 0.7968 | 0.7974 | +4.0 | +6.0 | +10.0 |
| 2 | 0.7166 | 0.7273 | 0.7219 | −71.5 | +39.8 | −31.7 |
| 3 | 0.7609 | 0.7784 | 0.7696 | −23.7 | +20.2 | −3.6 |

The mean shift of the gap is −30.4 meV, with a standard error of 22.0 meV over the 3 patterns.

#### Main supercell at 300 K

Pattern 1, forward: 12 cycles, energy −1103.9186 eV, root mean square force 0.416 eV/Å.

```
 k-point     2 :       0.0000    0.0000    0.0000
  band No.  band energies     occupation
    243       2.9429      2.00000
    244       3.0299      2.00000
    245       3.0553      2.00000
    246       3.0909      2.00000
    247       3.1605      2.00000
    248       3.3334      2.00000
    249       4.1371      0.00000
    250       4.4789      0.00000
    251       4.6175      0.00000
    252       4.6974      0.00000
    253       4.7855      0.00000
    254       4.8135      0.00000
```

Pattern 1, reversed: 19 cycles, energy −1103.8137 eV, root mean square force 0.369 eV/Å.

```
 k-point     2 :       0.0000    0.0000    0.0000
  band No.  band energies     occupation
    243       3.0162      2.00000
    244       3.0491      2.00000
    245       3.1244      2.00000
    246       3.1366      2.00000
    247       3.2346      2.00000
    248       3.3691      2.00000
    249       4.1637      0.00000
    250       4.4119      0.00000
    251       4.5156      0.00000
    252       4.5897      0.00000
    253       4.7065      0.00000
    254       4.7968      0.00000
```

Pattern 2, forward: 19 cycles, energy −1103.7782 eV, root mean square force 0.365 eV/Å.

```
 k-point     2 :       0.0000    0.0000    0.0000
  band No.  band energies     occupation
    243       3.0046      2.00000
    244       3.0356      2.00000
    245       3.0678      2.00000
    246       3.1680      2.00000
    247       3.2311      2.00000
    248       3.3977      2.00000
    249       4.0653      0.00000
    250       4.4290      0.00000
    251       4.5707      0.00000
    252       4.5977      0.00000
    253       4.7348      0.00000
    254       4.8303      0.00000
```

Pattern 2, reversed: 16 cycles, energy −1103.6775 eV, root mean square force 0.426 eV/Å.

```
 k-point     2 :       0.0000    0.0000    0.0000
  band No.  band energies     occupation
    243       2.9673      2.00000
    244       3.0075      2.00000
    245       3.0274      2.00000
    246       3.1106      2.00000
    247       3.2374      2.00000
    248       3.4164      1.99976
    249       4.0882      0.00000
    250       4.4678      0.00000
    251       4.5095      0.00000
    252       4.5687      0.00000
    253       4.7305      0.00000
    254       4.8325      0.00000
```

Pattern 3, forward: 18 cycles, energy −1103.9612 eV, root mean square force 0.376 eV/Å.

```
 k-point     2 :       0.0000    0.0000    0.0000
  band No.  band energies     occupation
    243       2.9601      2.00000
    244       3.0087      2.00000
    245       3.0543      2.00000
    246       3.1122      2.00000
    247       3.1924      2.00000
    248       3.3677      2.00000
    249       4.0978      0.00000
    250       4.4436      0.00000
    251       4.5093      0.00000
    252       4.6191      0.00000
    253       4.7038      0.00000
    254       4.7918      0.00000
```

Pattern 3, reversed: 19 cycles, energy −1104.1096 eV, root mean square force 0.353 eV/Å.

```
 k-point     2 :       0.0000    0.0000    0.0000
  band No.  band energies     occupation
    243       3.0079      2.00000
    244       3.0154      2.00000
    245       3.1362      2.00000
    246       3.1679      2.00000
    247       3.2114      2.00000
    248       3.3837      2.00000
    249       4.1532      0.00000
    250       4.4698      0.00000
    251       4.5811      0.00000
    252       4.6509      0.00000
    253       4.7249      0.00000
    254       4.7809      0.00000
```

| Pattern | Separation, forward (eV) | Reversed (eV) | Their mean (eV) | Less that at rest (meV) | Valence edge's shift (meV) | Conduction edge's shift (meV) |
| --- | --- | --- | --- | --- | --- | --- |
| 1 | 0.8037 | 0.7946 | 0.7992 | +5.8 | +14.2 | +19.9 |
| 2 | 0.6676 | 0.6718 | 0.6697 | −123.7 | +69.9 | −53.7 |
| 3 | 0.7301 | 0.7695 | 0.7498 | −43.6 | +38.6 | −5.0 |

The mean shift of the gap is −53.8 meV, with a standard error of 37.7 meV over the 3 patterns.

### The small supercell, of 28 atoms

At rest its 248 electrons fill 124 bands. VASP's settings, its cycles and its levels round the gap were:

```
ENCUT = 500
EDIFF = 8.4e-06
NBANDS = 150
ISMEAR = 0
SIGMA = 0.02
METAGGA = R2SCAN
LUSE_VDW = True
BPARAM = 11.95
CPARAM = 0.0093
ISYM = -1
```

```
       N       E                     dE             d eps       ncg     rms          rms(c)
DAV:   1    -0.553373913384E+03   -0.55337E+03   -0.77015E+00   872   0.138E+01    0.719E+00
DAV:   2    -0.553222699803E+03    0.15121E+00   -0.84656E-01   944   0.115E+01    0.492E+00
DAV:   3    -0.553230631157E+03   -0.79314E-02   -0.25384E-01   928   0.419E+00    0.330E+00
DAV:   4    -0.553239047791E+03   -0.84166E-02   -0.74851E-02  1144   0.861E-01    0.282E+00
DAV:   5    -0.553238929899E+03    0.11789E-03   -0.33600E-02  1064   0.861E-01    0.217E+00
DAV:   6    -0.553237008155E+03    0.19217E-02   -0.10850E-02  1072   0.380E-01    0.417E-01
DAV:   7    -0.553237861490E+03   -0.85334E-03   -0.23706E-03   960   0.196E-01    0.621E-01
DAV:   8    -0.553237005587E+03    0.85590E-03   -0.94414E-04  1088   0.106E-01    0.134E-01
DAV:   9    -0.553237300285E+03   -0.29470E-03   -0.19564E-04   720   0.526E-02    0.196E-01
DAV:  10    -0.553237057227E+03    0.24306E-03   -0.79105E-05   832   0.699E-02    0.360E-02
DAV:  11    -0.553237161413E+03   -0.10419E-03   -0.19692E-05   552   0.416E-02    0.923E-02
DAV:  12    -0.553237111207E+03    0.50206E-04   -0.60948E-06   520   0.140E-02    0.443E-02
DAV:  13    -0.553237092079E+03    0.19128E-04   -0.32307E-06   496   0.177E-02    0.227E-02
DAV:  14    -0.553237086305E+03    0.57738E-05   -0.17608E-06   496   0.113E-02
   1 F= -.55323709E+03 E0= -.55323709E+03  d E =-.123276E-33
```

```
 k-point     2 :       0.0000    0.0000    0.0000
  band No.  band energies     occupation
    119       2.7115      2.00000
    120       2.9387      2.00000
    121       3.0077      2.00000
    122       3.0081      2.00000
    123       3.1751      2.00000
    124       3.3365      0.44382
    125       4.1302      0.00000
    126       4.5405      0.00000
    127       4.6217      0.00000
    128       4.6220      0.00000
    129       6.4809      0.00000
    130       6.4812      0.00000
```

In the supercell's zone the valence edge lies at Γ, and the conduction edge at Γ. The gap at rest is 4.1302 − 3.3365 = 0.7937 eV, the energy is −553.2371 eV, and the root mean square force 0.020 eV/Å.

Vibrations mix levels that are closer than a phonon's energy, which here reaches 31 meV. So each edge is followed as the mean of a group of levels, cut off at the widest spacing that starts within 35 meV of the edge and ends beyond 35 meV. That is one level for the valence edge, at 3.3365 eV, and one level for the conduction edge, at 4.1302 eV. Their separation at rest is 0.7937 eV, and its change is taken as the gap's shift.

#### Small supercell at 300 K

Pattern 1, forward: 17 cycles, energy −552.0262 eV, root mean square force 0.381 eV/Å.

```
 k-point     2 :       0.0000    0.0000    0.0000
  band No.  band energies     occupation
    119       2.7569      2.00000
    120       2.9542      2.00000
    121       3.0369      2.00000
    122       3.0781      2.00000
    123       3.2321      2.00000
    124       3.3837      0.00000
    125       4.2099      0.00000
    126       4.4558      0.00000
    127       4.5639      0.00000
    128       4.7111      0.00000
    129       6.3682      0.00000
    130       6.4345      0.00000
```

Pattern 1, reversed: 17 cycles, energy −552.1694 eV, root mean square force 0.328 eV/Å.

```
 k-point     2 :       0.0000    0.0000    0.0000
  band No.  band energies     occupation
    119       2.7614      2.00000
    120       2.9213      2.00000
    121       2.9993      2.00000
    122       3.0215      2.00000
    123       3.2519      2.00000
    124       3.3960      2.00000
    125       3.9947      0.00000
    126       4.4312      0.00000
    127       4.5948      0.00000
    128       4.7095      0.00000
    129       6.3212      0.00000
    130       6.4508      0.00000
```

Pattern 2, forward: 16 cycles, energy −551.9808 eV, root mean square force 0.402 eV/Å.

```
 k-point     2 :       0.0000    0.0000    0.0000
  band No.  band energies     occupation
    119       2.7233      2.00000
    120       2.8430      2.00000
    121       2.9171      2.00000
    122       2.9984      2.00000
    123       3.2130      1.99887
    124       3.2780      0.18120
    125       4.0076      0.00000
    126       4.4407      0.00000
    127       4.4806      0.00000
    128       4.5999      0.00000
    129       6.3227      0.00000
    130       6.3679      0.00000
```

Pattern 2, reversed: 14 cycles, energy −551.9056 eV, root mean square force 0.406 eV/Å.

```
 k-point     2 :       0.0000    0.0000    0.0000
  band No.  band energies     occupation
    119       2.8051      2.00000
    120       3.0128      2.00000
    121       3.0608      2.00000
    122       3.0908      2.00000
    123       3.3060      2.00000
    124       3.4054      2.00000
    125       4.2435      0.00000
    126       4.4790      0.00000
    127       4.6354      0.00000
    128       4.6926      0.00000
    129       6.5229      0.00000
    130       6.5972      0.00000
```

| Pattern | Separation, forward (eV) | Reversed (eV) | Their mean (eV) | Less that at rest (meV) | Valence edge's shift (meV) | Conduction edge's shift (meV) |
| --- | --- | --- | --- | --- | --- | --- |
| 1 | 0.8262 | 0.5987 | 0.7125 | −81.3 | +53.4 | −27.9 |
| 2 | 0.7296 | 0.8381 | 0.7838 | −9.9 | +5.2 | −4.6 |

The mean shift of the gap is −45.6 meV, with a standard error of 35.7 meV over the 2 patterns.

### Wider groups of levels

Displacements also make the edge's levels repel those a little further out. That narrows the gap in the real crystal too, but a supercell holds only a few of those levels, and one that happens to lie close can push far too hard. In a flat band the outermost level is also just that of the site which the displacements favour most. The mean of a wider group, cut off at the widest spacing between 0.15 and 0.35 eV from the edge, has none of these effects among its own levels, real or not, though it keeps those with deeper ones, and may take in other bands that move differently. Its difference from the edge's own shift is counted as an error. In the main supercell the wide groups have 2 and 1 of the valence and conduction levels, whose means lie 0.8753 eV apart at rest. In the small supercell the wide groups have 2 and 1 of the valence and conduction levels, whose means lie 0.8744 eV apart at rest.

| Supercell | T (K) | Pattern | Separation, forward (eV) | Reversed (eV) | Their mean less that at rest (meV) |
| --- | --- | --- | --- | --- | --- |
| Main | 0 | 1 | 0.8692 | 0.8640 | −8.7 |
| Main | 0 | 2 | 0.8392 | 0.8471 | −32.1 |
| Main | 0 | 3 | 0.8544 | 0.8656 | −15.3 |
| Main | 150 | 1 | 0.8839 | 0.8685 | +0.9 |
| Main | 150 | 2 | 0.7997 | 0.8146 | −68.1 |
| Main | 150 | 3 | 0.8428 | 0.8683 | −19.7 |
| Main | 300 | 1 | 0.8902 | 0.8619 | +0.7 |
| Main | 300 | 2 | 0.7509 | 0.7613 | −119.2 |
| Main | 300 | 3 | 0.8178 | 0.8556 | −38.6 |
| Small | 300 | 1 | 0.9020 | 0.6707 | −88.0 |
| Small | 300 | 2 | 0.7621 | 0.8878 | −49.5 |

### The amplitudes against DFT's forces

The displaced supercells also test the amplitudes. DFT's forces F do the work W = −F·u against the displacements u, which for harmonic motion is twice the energy E above rest. So 2E − W/2 is the quadratic part of DFT's energy, which should equal the potential's harmonic energy, and W/2 − E is the quartic part.

| T (K) | Pattern | Potential's harmonic energy (eV) | E, mean of the pair (eV) | W, mean of the pair (eV) | Quadratic part (eV) | Quartic part (eV) |
| --- | --- | --- | --- | --- | --- | --- |
| 0 | 1 | 0.582 | 0.585 | 1.189 | 0.575 | 0.010 |
| 0 | 2 | 0.582 | 0.609 | 1.233 | 0.601 | 0.008 |
| 0 | 3 | 0.582 | 0.572 | 1.154 | 0.568 | 0.005 |
| 150 | 1 | 1.200 | 1.270 | 2.635 | 1.223 | 0.047 |
| 150 | 2 | 1.200 | 1.334 | 2.807 | 1.265 | 0.069 |
| 150 | 3 | 1.200 | 1.212 | 2.473 | 1.187 | 0.025 |
| 300 | 1 | 2.202 | 2.434 | 5.249 | 2.243 | 0.191 |
| 300 | 2 | 2.202 | 2.572 | 5.601 | 2.344 | 0.228 |
| 300 | 3 | 2.202 | 2.265 | 4.661 | 2.199 | 0.066 |

The mean work over twice the potential's mean harmonic energy is r = 1.024 at 0 K, r = 1.099 at 150 K and r = 1.174 at 300 K. A ratio above 1, from either part, means that DFT's own amplitudes would be smaller. Their squares, and with them the shift, go as 1/√r at 0 K and nearer to 1/r when warm.

### Polar waves longer than the supercell

A periodic supercell holds no wave longer than itself, and so misses the long-range field of those longitudinal optical phonons, which binds a free electron and a free hole. That part is added by Fröhlich's model, to lowest order, over a sphere of wave vectors with the volume of the supercell's zone. Its radius is q = (6π²/1723)^(1/3) = 0.3251 Å⁻¹. A phonon of energy ħω and strength s moves an edge of mass m into the gap by s (e²k/π) [(n + 1) arctan(q/k) + (n/2) ln|(q − k)/(q + k)|], where k = √(2mω/ħ), n is its Bose occupation and e² = 14.400 eV Å. The second term, for absorption, works against the first, so this part need not grow on warming. Its singularity at q = k is rounded off over a tenth of k.

The phonons and strengths are the poles of the inverse of the direction-averaged permittivity, from this structure's Born charges, modes at Γ and electronic permittivity, ε∞ = 6.277. Those three are taken from the calculation of the permittivity and Born charges, by perturbation theory and finite displacements. The strengths add up to 0.1008, which is 1/ε∞ less the inverse of the static permittivity. The bands' curvatures are second differences of VASP's r²SCAN levels in the relaxed structure, at each edge and 0.05 Å⁻¹ to either side of it:

| Inverse mass (1/mₑ) | Along x | Along y | Along z |
| --- | --- | --- | --- |
| Holes | 0.745 | 0.745 | 1.837 |
| Electrons | 1.123 | 1.123 | 1.711 |

The masses are the inverses of these. The formula is averaged over 400 directions d, along each of which the inverse mass is the sum of d²/m over x, y and z.

| Phonon (meV) | Strength s | Hole at 0 K (meV) | Electron at 0 K (meV) | Hole at 150 K (meV) | Electron at 150 K (meV) | Hole at 300 K (meV) | Electron at 300 K (meV) |
| --- | --- | --- | --- | --- | --- | --- | --- |
| 4.34 | 0.0246 | 5.5 | 4.9 | 18.2 | 16.6 | 33.3 | 30.3 |
| 4.44 | 0.0005 | 0.1 | 0.1 | 0.3 | 0.3 | 0.6 | 0.6 |
| 4.81 | 0.0009 | 0.2 | 0.2 | 0.7 | 0.6 | 1.2 | 1.1 |
| 5.61 | 0.0002 | 0.0 | 0.0 | 0.1 | 0.1 | 0.2 | 0.2 |
| 6.34 | 0.0115 | 3.0 | 2.8 | 7.4 | 6.8 | 13.0 | 11.9 |
| 6.56 | 0.0013 | 0.3 | 0.3 | 0.8 | 0.8 | 1.4 | 1.3 |
| 7.22 | 0.0004 | 0.1 | 0.1 | 0.3 | 0.2 | 0.4 | 0.4 |
| 7.44 | 0.0002 | 0.0 | 0.0 | 0.1 | 0.1 | 0.2 | 0.1 |
| 8.19 | 0.0006 | 0.2 | 0.2 | 0.4 | 0.3 | 0.6 | 0.6 |
| 8.68 | 0.0050 | 1.5 | 1.4 | 3.0 | 2.7 | 5.0 | 4.5 |
| 9.52 | 0.0009 | 0.3 | 0.3 | 0.5 | 0.5 | 0.9 | 0.8 |
| 9.64 | 0.0009 | 0.3 | 0.3 | 0.5 | 0.5 | 0.8 | 0.8 |
| 10.13 | 0.0013 | 0.4 | 0.4 | 0.7 | 0.7 | 1.2 | 1.1 |
| 10.58 | 0.0014 | 0.5 | 0.4 | 0.8 | 0.7 | 1.3 | 1.2 |
| 17.09 | 0.0002 | 0.1 | 0.1 | 0.1 | 0.1 | 0.2 | 0.1 |
| 17.85 | 0.0018 | 0.8 | 0.7 | 1.0 | 0.9 | 1.4 | 1.3 |
| 19.93 | 0.0002 | 0.1 | 0.1 | 0.1 | 0.1 | 0.1 | 0.1 |
| 20.10 | 0.0015 | 0.6 | 0.6 | 0.8 | 0.7 | 1.1 | 1.0 |
| 21.26 | 0.0004 | 0.2 | 0.1 | 0.2 | 0.2 | 0.3 | 0.2 |
| 21.97 | 0.0012 | 0.6 | 0.5 | 0.7 | 0.6 | 0.9 | 0.8 |
| 23.10 | 0.0019 | 0.9 | 0.8 | 1.0 | 0.9 | 1.4 | 1.3 |
| 24.22 | 0.0161 | 7.7 | 7.0 | 8.8 | 8.1 | 11.7 | 10.8 |
| 26.34 | 0.0001 | 0.1 | 0.1 | 0.1 | 0.1 | 0.1 | 0.1 |
| 28.05 | 0.0070 | 3.5 | 3.2 | 3.9 | 3.6 | 5.0 | 4.6 |
| 28.94 | 0.0098 | 5.0 | 4.6 | 5.5 | 5.1 | 7.0 | 6.4 |
| 32.09 | 0.0110 | 5.9 | 5.4 | 6.3 | 5.8 | 7.7 | 7.1 |
| Sum | 0.1008 | 37.9 | 34.5 | 62.2 | 56.9 | 97.0 | 88.8 |

Both edges move into the gap, so its shift is minus their sum. A band isn't parabolic over the whole sphere, so the sum is repeated with every mass halved and doubled, and the larger change is its error bar.

| T (K) | Shift of the gap (meV) | With the masses halved | Doubled | Error bar |
| --- | --- | --- | --- | --- |
| 0 | −72.4 | −53.3 | −96.5 | 24.1 |
| 150 | −119.1 | −88.3 | −157.2 | 38.1 |
| 300 | −185.8 | −138.6 | −242.5 | 56.7 |

Fröhlich's coupling constant, the sum of s e²k/2ħω averaged over directions, is 3.55 for holes and 3.18 for electrons with these masses. The carriers' calculation uses its own bands' thermally averaged masses and one effective phonon, so its constants differ.

### Thermal expansion

The supercells keep the static lattice. In the calculation of compression and biaxial strain, VASP's relaxations under pressure changed this polymorph's gap by dE/d ln V = 0.90 eV. The calculation of thermal expansion and heat capacity works to first order in the phonons' Grüneisen tensors, in the structure search's learned potential, which isn't PET-MAD. It gave the volume's expansion coefficient, in 10⁻⁶/K, as 65.1 at 100 K, 77.1 at 200 K and 80.1 at 300 K. That is joined by straight lines from zero at 0 K and integrated. This leaves out the expansion by zero-point motion, and takes the cell to swell in the shape in which it shrinks under pressure.

| T (K) | ΔV/V | Shift of the gap (meV) |
| --- | --- | --- |
| 150 | 0.00666 | 0.90 eV × 0.00666 = +6.0 |
| 300 | 0.01822 | 0.90 eV × 0.01822 = +16.4 |

### Error bars and the sum

The sampling error is the standard error over the patterns. The error from the choice of levels is the difference from the wide groups' mean shifts, of −18.7 meV at 0 K, −29.0 meV at 150 K and −52.4 meV at 300 K. The error from the size is the difference between the two supercells' wide groups at 300 K, |−52.4 − (−68.7)| = 16.4 meV, or that difference's standard error of 40.2 meV if it is more. It includes the smaller supercell's sampling noise and its coarser sum over the electrons' wave vectors, and tests no direction in which the two are equally long. At another temperature it is multiplied by the ratio of the wide groups' shifts, capped at 2. The error from the amplitudes is the shift times |1/√r − 1| at 0 K, and times |1/r − 1| above.

| T (K) | Sampling (meV) | Choice of levels (meV) | Supercell's size, by the wider groups (meV) | Amplitudes (meV) | In quadrature (meV) | DFT's restoring work over the harmonic one |
| --- | --- | --- | --- | --- | --- | --- |
| 0 | 7.9 | 2.1 | 14.4 | 0.2 | 16.5 | 1.02 |
| 150 | 22.0 | 1.4 | 22.3 | 2.7 | 31.5 | 1.10 |
| 300 | 37.7 | 1.5 | 40.2 | 8.0 | 55.7 | 1.17 |

The parts add up as follows, and their bars in quadrature.

| T (K) | In the supercell (meV) | By longer polar waves (meV) | By expansion (meV) | In all (meV) |
| --- | --- | --- | --- | --- |
| 0 | −21 ± 17 | −72 ± 24 | 0 | −93 ± 29 |
| 150 | −30 ± 31 | −119 ± 38 | +6 | −143 ± 49 |
| 300 | −54 ± 56 | −186 ± 57 | +16 | −224 ± 80 |

Between 150 and 300 K the slope is (−224 − (−143))/150 = −0.540 meV/K. The patterns' own slopes in the supercell are +0.012, −0.348 and −0.132 meV/K, with a standard error of 0.105. The errors from the levels, the size and the amplitudes change between those temperatures by 0.000, 0.120 and 0.035 meV/K, and all four in quadrature give ±0.163 meV/K.

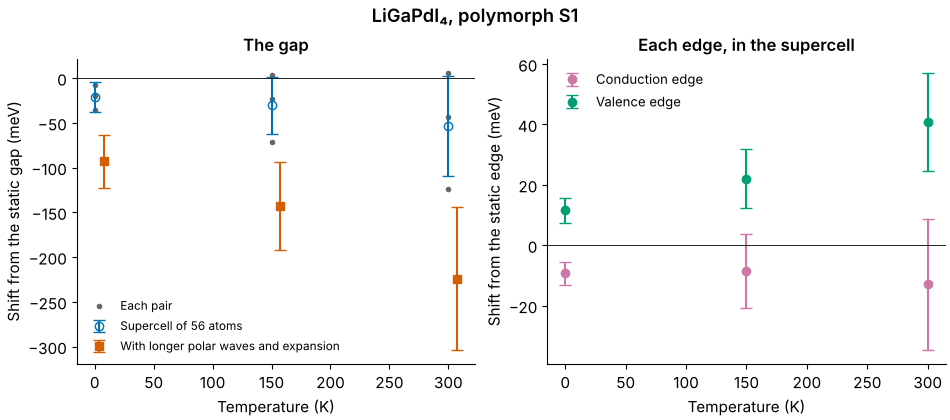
The gap's shift from its value with the atoms at rest, with its error bars (left), and each edge's shift in the main supercell, with its standard error (right). Points of one temperature are set a little apart.

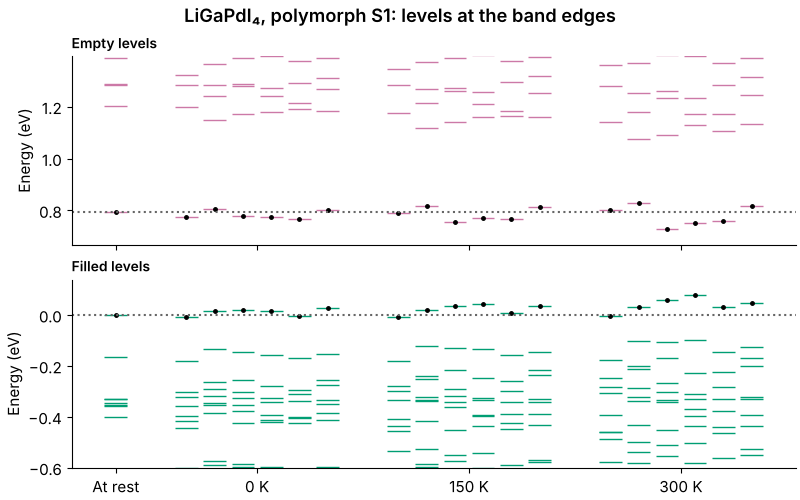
The levels at each band edge's wave vector in the main supercell, at rest and in each displaced arrangement that is used, measured from the highest filled level at rest. Black dots are the means that stand for the edges, and the dotted lines are those at rest.

### Limits

No bar covers the functional's error in the coupling, or the error of the expansion's part. Self-trapping and spin–orbit coupling are left out. Each edge is followed at one wave vector, and another may pass it.

The phonons are those of the potential's own structure, whose atoms lie up to 0.10 Å from DFT's.

Fröhlich's coupling constant is 3.6 for holes and 3.2 for electrons, from the masses at the very edges and summed over all polar phonons (thermally averaged masses and one effective phonon, as used for mobility, give other values). The longer polar waves are taken only to lowest order, which no bar covers.

The longer polar waves' part is for a free electron and a free hole, and would be smaller for a bound pair. Its bar is from halving and doubling the masses.

The expansion by zero-point motion is left out.

Harmonic motion would pass 25 pm at 600 K, so no harmonic displacements were made above 300 K.

### Wall time and hardware

Phonons by finite displacements in PET-MAD, supercells of 56 and 28 atoms: 68 s of wall time on 16 virtual x86-64 CPUs (AMD EPYC), loading included

## Molecular dynamics of LiGaPdI4, polymorph S1

Classical molecular dynamics in a learned interatomic potential, by velocity Verlet with stochastic rescaling of the velocities and of the cell, which sample the constant-temperature, constant-pressure ensemble. It asks whether the structure survives heat, where it melts, and how its atoms move. The nuclei are classical, which overstates the heat capacity and the expansion of light or stiffly bound atoms near room temperature, and understates their motion. The potential has no explicit electrons or spins. The runs last tens of picoseconds in small boxes, so surviving them shows that nothing happens quickly, and says nothing of slow decomposition.

Polymorph S1 has several orderings. Only S1 was run, and it stands for orderings that have 100% of the weight at 300 K. No run is long enough for the orderings to come to equilibrium, so each keeps the one that it began with unless atoms are seen to move.

### The box

Relaxed again in the learned potential, the cell has 28 atoms, with a = 8.351, b = 8.351 and c = 11.895 Å, α = 90.0°, β = 90.0° and γ = 90.0°. Its volume is 29.630 Å³ per atom, 3.7% less than in r²SCAN+rVV10. This is the smallest cell with its shortest edges, and all directions below refer to it.

| Atom | Element | x | y | z |
| --- | --- | --- | --- | --- |
| 1 | Li | 0.0000 | 0.2719 | 0.5000 |
| 2 | Li | 0.2719 | 0.0000 | 0.7500 |
| 3 | Li | 0.7281 | 0.0000 | 0.2500 |
| 4 | Li | 0.0000 | 0.7281 | 0.0000 |
| 5 | Ga | 0.7682 | 0.5000 | 0.2500 |
| 6 | Ga | 0.2318 | 0.5000 | 0.7500 |
| 7 | Ga | 0.5000 | 0.7682 | 0.0000 |
| 8 | Ga | 0.5000 | 0.2318 | 0.5000 |
| 9 | Pd | 0.4686 | 0.5314 | 0.8750 |
| 10 | Pd | 0.4686 | 0.4686 | 0.6250 |
| 11 | Pd | 0.5314 | 0.5314 | 0.1250 |
| 12 | Pd | 0.5314 | 0.4686 | 0.3750 |
| 13 | I | 0.7411 | 0.0335 | 0.4993 |
| 14 | I | 0.2589 | 0.9665 | 0.9993 |
| 15 | I | 0.9665 | 0.7411 | 0.2493 |
| 16 | I | 0.0335 | 0.2589 | 0.7493 |
| 17 | I | 0.7719 | 0.5367 | 0.5145 |
| 18 | I | 0.5367 | 0.2281 | 0.7645 |
| 19 | I | 0.2281 | 0.4633 | 0.0145 |
| 20 | I | 0.4633 | 0.7719 | 0.2645 |
| 21 | I | 0.0335 | 0.7411 | 0.7507 |
| 22 | I | 0.9665 | 0.2589 | 0.2507 |
| 23 | I | 0.2589 | 0.0335 | 0.5007 |
| 24 | I | 0.7411 | 0.9665 | 0.0007 |
| 25 | I | 0.2281 | 0.5367 | 0.4855 |
| 26 | I | 0.4633 | 0.2281 | 0.2355 |
| 27 | I | 0.5367 | 0.7719 | 0.7355 |
| 28 | I | 0.7719 | 0.4633 | 0.9855 |

It was repeated 2×2×2 times, which gives 224 atoms and a box 16.7 Å wide at its narrowest. The time step was 2 fs, set by the lightest atom.

### Heating until it flows

Three independent runs began at 100 K and were heated at 20 K/ps at zero pressure, with the cell free to change size and shape. The first run's table has every element. Each row is a mean over 2 ps. An element's order is the projection of its 20 strongest Bragg amplitudes on those of the crystal at rest, Re Σ F(hkl) F₀(hkl)* / Σ |F₀(hkl)|². Vibration lowers it gently, and melting takes it to 0. Its move is the mean squared shift, in Å², of its atoms' mean positions since two rows before. The order counts as lost from where its mean over the atoms stays under 0.25, which sliding layers or turning groups can bring about too. The box flows from where every element's move stays over 1.5 Å².

| T (K) | Enthalpy (meV/atom) | V (Å³/atom) | Li order | Ga order | Pd order | I order | Mean order | Li move | Ga move | Pd move | I move |
| --- | --- | --- | --- | --- | --- | --- | --- | --- | --- | --- | --- |
| 120 | 0.0 | 29.887 | 0.97 | 0.98 | 0.99 | 0.98 | 0.98 | 0.00 | 0.00 | 0.00 | 0.00 |
| 160 | 10.8 | 30.089 | 0.95 | 0.98 | 0.98 | 0.97 | 0.97 | 0.00 | 0.00 | 0.00 | 0.00 |
| 200 | 18.2 | 30.003 | 0.94 | 0.98 | 0.98 | 0.96 | 0.96 | 0.00 | 0.00 | 0.00 | 0.00 |
| 240 | 30.4 | 30.207 | 0.93 | 0.96 | 0.98 | 0.94 | 0.95 | 0.00 | 0.00 | 0.00 | 0.00 |
| 280 | 44.5 | 30.205 | 0.91 | 0.96 | 0.97 | 0.93 | 0.94 | 0.00 | 0.00 | 0.00 | 0.00 |
| 320 | 51.3 | 30.300 | 0.90 | 0.95 | 0.97 | 0.92 | 0.93 | 0.00 | 0.00 | 0.00 | 0.00 |
| 360 | 62.2 | 30.482 | 0.89 | 0.94 | 0.96 | 0.92 | 0.92 | 0.00 | 0.00 | 0.00 | 0.00 |
| 400 | 75.7 | 30.588 | 0.88 | 0.94 | 0.96 | 0.90 | 0.91 | 0.01 | 0.01 | 0.01 | 0.00 |
| 440 | 87.2 | 30.591 | 0.88 | 0.93 | 0.95 | 0.90 | 0.91 | 0.00 | 0.01 | 0.01 | 0.00 |
| 480 | 91.8 | 30.728 | 0.85 | 0.92 | 0.94 | 0.89 | 0.90 | 0.01 | 0.01 | 0.00 | 0.00 |
| 520 | 110.8 | 30.916 | 0.82 | 0.90 | 0.94 | 0.87 | 0.88 | 0.01 | 0.01 | 0.01 | 0.01 |
| 560 | 118.4 | 30.958 | 0.81 | 0.89 | 0.93 | 0.86 | 0.87 | 0.01 | 0.01 | 0.01 | 0.01 |
| 600 | 120.5 | 31.100 | 0.83 | 0.89 | 0.93 | 0.85 | 0.87 | 0.01 | 0.01 | 0.01 | 0.01 |
| 640 | 146.6 | 31.522 | 0.77 | 0.86 | 0.91 | 0.83 | 0.84 | 0.03 | 0.02 | 0.01 | 0.01 |
| 680 | 149.9 | 31.409 | 0.78 | 0.89 | 0.91 | 0.83 | 0.84 | 0.01 | 0.01 | 0.01 | 0.01 |
| 720 | 166.5 | 31.412 | 0.73 | 0.88 | 0.92 | 0.80 | 0.82 | 0.03 | 0.02 | 0.02 | 0.02 |
| 760 | 168.9 | 31.529 | 0.75 | 0.87 | 0.91 | 0.81 | 0.82 | 0.02 | 0.02 | 0.02 | 0.01 |
| 800 | 195.4 | 31.939 | 0.68 | 0.85 | 0.89 | 0.77 | 0.79 | 0.05 | 0.03 | 0.03 | 0.02 |
| 840 | 203.8 | 32.215 | 0.66 | 0.83 | 0.87 | 0.77 | 0.78 | 0.27 | 0.03 | 0.03 | 0.02 |
| 880 | 213.4 | 32.286 | 0.66 | 0.84 | 0.88 | 0.76 | 0.78 | 0.09 | 0.04 | 0.04 | 0.03 |
| 920 | 223.0 | 32.495 | 0.61 | 0.82 | 0.85 | 0.73 | 0.75 | 0.39 | 0.05 | 0.09 | 0.03 |
| 960 | 238.3 | 33.137 | 0.59 | 0.76 | 0.75 | 0.70 | 0.70 | 0.22 | 0.08 | 0.34 | 0.05 |
| 1000 | 260.0 | 33.301 | 0.54 | 0.73 | 0.73 | 0.66 | 0.66 | 1.17 | 0.15 | 0.23 | 0.09 |
| 1040 | 291.5 | 34.179 | 0.41 | 0.63 | 0.64 | 0.60 | 0.59 | 6.24 | 0.33 | 0.47 | 0.13 |
| 1080 | 331.5 | 36.055 | 0.24 | 0.44 | 0.44 | 0.39 | 0.38 | 10.57 | 0.73 | 1.56 | 0.54 |
| 1120 | 356.7 | 37.006 | 0.13 | 0.25 | 0.34 | 0.21 | 0.22 | 18.11 | 1.65 | 2.29 | 1.26 |
| 1160 | 372.8 | 38.453 | 0.05 | 0.14 | 0.25 | 0.13 | 0.13 | 20.89 | 2.54 | 3.23 | 2.07 |
| 1200 | 390.3 | 40.092 | 0.03 | 0.12 | 0.15 | 0.05 | 0.07 | 28.59 | 3.06 | 3.96 | 4.48 |
| 1240 | 432.3 | 42.009 | 0.02 | 0.06 | 0.12 | 0.03 | 0.04 | 28.74 | 5.36 | 5.97 | 7.93 |
| 1280 | 443.1 | 43.171 | -0.01 | 0.01 | 0.07 | 0.01 | 0.01 | 37.48 | 6.72 | 10.64 | 10.61 |
| 1320 | 468.5 | 43.860 | -0.02 | -0.03 | 0.01 | -0.01 | -0.01 | 40.50 | 6.70 | 11.93 | 12.60 |

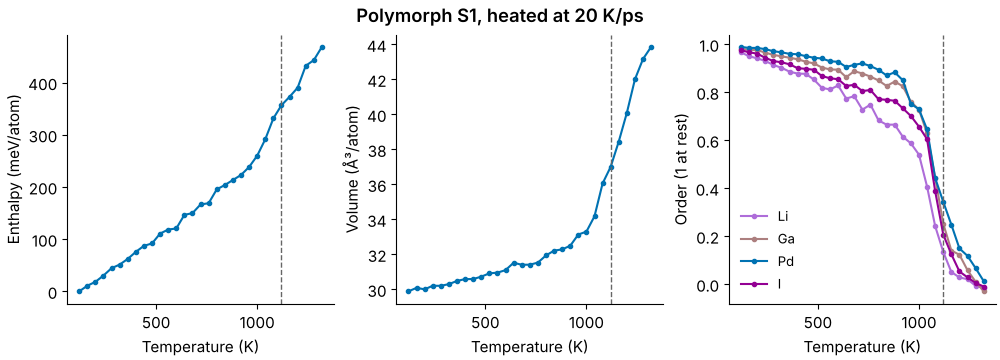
The enthalpy (from the first point), volume and each element's order as polymorph S1 is heated at 20 K/ps in the learned potential. The dashed line, at 1120 K, is where the order's mean over the atoms falls under 0.25 for good.

Heated at 20 K/ps, the crystal lost its order at about 1120 K, and all its atoms flowed from about 1160 K. A perfect crystal with no surface superheats at this rate, so it would melt below where it flowed.

Another run, with the order's mean over the atoms, and the least move among the elements:

| T (K) | Enthalpy (meV/atom) | V (Å³/atom) | Mean order | Move |
| --- | --- | --- | --- | --- |
| 120 | 0.0 | 29.743 | 0.98 | 0.00 |
| 160 | 9.5 | 29.885 | 0.97 | 0.00 |
| 200 | 20.6 | 30.145 | 0.96 | 0.00 |
| 240 | 29.3 | 30.149 | 0.95 | 0.00 |
| 280 | 41.0 | 30.321 | 0.94 | 0.00 |
| 320 | 53.3 | 30.557 | 0.93 | 0.00 |
| 360 | 62.0 | 30.544 | 0.92 | 0.00 |
| 400 | 74.0 | 30.794 | 0.92 | 0.00 |
| 440 | 85.6 | 30.980 | 0.91 | 0.00 |
| 480 | 101.4 | 31.324 | 0.89 | 0.01 |
| 520 | 116.2 | 31.520 | 0.87 | 0.01 |
| 560 | 118.0 | 31.242 | 0.86 | 0.01 |
| 600 | 130.7 | 31.463 | 0.85 | 0.01 |
| 640 | 150.0 | 31.887 | 0.82 | 0.01 |
| 680 | 156.7 | 31.853 | 0.81 | 0.01 |
| 720 | 161.4 | 31.550 | 0.81 | 0.02 |
| 760 | 184.0 | 31.896 | 0.80 | 0.03 |
| 800 | 191.3 | 32.536 | 0.76 | 0.02 |
| 840 | 218.1 | 32.634 | 0.74 | 0.04 |
| 880 | 226.4 | 32.955 | 0.70 | 0.07 |
| 920 | 246.6 | 33.235 | 0.67 | 0.08 |
| 960 | 268.8 | 34.276 | 0.60 | 0.17 |
| 1000 | 294.5 | 35.251 | 0.44 | 0.44 |
| 1040 | 319.3 | 36.132 | 0.40 | 0.47 |
| 1080 | 335.6 | 37.721 | 0.29 | 1.33 |
| 1120 | 360.3 | 39.431 | 0.11 | 3.25 |
| 1160 | 403.3 | 39.873 | 0.02 | 3.92 |
| 1200 | 416.6 | 40.849 | 0.01 | 4.34 |
| 1240 | 429.7 | 41.174 | 0.02 | 7.07 |
| 1280 | 430.2 | 42.681 | 0.02 | 9.63 |

Another run, with the order's mean over the atoms, and the least move among the elements:

| T (K) | Enthalpy (meV/atom) | V (Å³/atom) | Mean order | Move |
| --- | --- | --- | --- | --- |
| 120 | 0.0 | 29.975 | 0.97 | 0.00 |
| 160 | 10.7 | 30.010 | 0.97 | 0.00 |
| 200 | 20.6 | 29.982 | 0.96 | 0.00 |
| 240 | 33.3 | 30.460 | 0.94 | 0.00 |
| 280 | 45.8 | 30.508 | 0.93 | 0.00 |
| 320 | 54.3 | 30.784 | 0.92 | 0.00 |
| 360 | 65.3 | 30.732 | 0.90 | 0.00 |
| 400 | 72.6 | 30.556 | 0.91 | 0.00 |
| 440 | 88.9 | 30.663 | 0.90 | 0.00 |
| 480 | 96.9 | 30.611 | 0.89 | 0.00 |
| 520 | 115.2 | 30.880 | 0.88 | 0.01 |
| 560 | 116.0 | 31.163 | 0.87 | 0.01 |
| 600 | 131.4 | 31.308 | 0.86 | 0.01 |
| 640 | 150.8 | 31.630 | 0.83 | 0.01 |
| 680 | 158.6 | 31.759 | 0.82 | 0.02 |
| 720 | 170.2 | 32.186 | 0.80 | 0.03 |
| 760 | 179.0 | 31.928 | 0.81 | 0.02 |
| 800 | 190.4 | 32.135 | 0.79 | 0.04 |
| 840 | 198.1 | 31.992 | 0.79 | 0.02 |
| 880 | 222.3 | 33.108 | 0.71 | 0.06 |
| 920 | 243.4 | 34.310 | 0.64 | 0.08 |
| 960 | 276.8 | 34.198 | 0.64 | 0.10 |
| 1000 | 287.7 | 34.131 | 0.59 | 0.18 |
| 1040 | 301.5 | 35.197 | 0.51 | 0.34 |
| 1080 | 323.6 | 36.476 | 0.43 | 0.50 |
| 1120 | 357.3 | 38.157 | 0.31 | 0.89 |
| 1160 | 381.1 | 39.235 | 0.14 | 2.53 |
| 1200 | 402.5 | 41.922 | 0.04 | 5.16 |
| 1240 | 421.4 | 43.700 | 0.02 | 9.03 |
| 1280 | 454.3 | 44.354 | 0.01 | 6.07 |
| 1320 | 450.7 | 44.494 | 0.00 | 7.11 |

Read in the same way, the runs give:

| Run | Order lost (K) | Flows (K) |
| --- | --- | --- |
| 1 | 1120 | 1160 |
| 2 | 1120 | 1120 |
| 3 | 1160 | 1160 |

Over 3 independent heating runs the order was lost at 1133 ± 20 K. That error is the runs' scatter, and leaves out the potential's own. It is the standard error of the mean, or half the step between rows if that is larger.

### The crystal beside its own melt

A second copy of the box was melted, and cooled to 800 K. That melt and the crystal were each followed there for 8 ps at zero pressure. The enthalpy is from the crystal at rest. Errors are from five blocks, and are doubled, since blocks so short are correlated.

|  | Enthalpy (meV/atom) | V (Å³/atom) |
| --- | --- | --- |
| Crystal | 229.4 ± 4.3 | 32.407 ± 0.322 |
| Melt | 319.0 ± 2.9 | 40.367 ± 0.536 |

So the heat of melting at that temperature is 319.0 − 229.4 = 90 ± 5 meV per atom, and the volume changes by 40.367/32.407 − 1 = 25%. A melt that is thick at that temperature may not have had time to settle, which those errors leave out.

A surface takes away the barrier to melting, so such a melt was stacked on a slab of the crystal 49.6 Å thick, cut across the c axis where that leaves the least dipole. That gave 672 atoms, 80.6 Å long, with two interfaces of 288 Å². Copies settled for 4 ps at each temperature and then ran for 40 ps at zero pressure. Melting takes up heat and freezing gives it out, so the enthalpy shows which side grows. The table has it in meV per atom, from the mean of each run's first three values.

| Time (ps) | 650 K | 730 K | 810 K | 890 K | 970 K | 1060 K |
| --- | --- | --- | --- | --- | --- | --- |
| 1 | -1.0 | 1.1 | -2.5 | -6.6 | 1.9 | -1.6 |
| 3 | -1.0 | -0.7 | 4.3 | 1.5 | -1.0 | -4.6 |
| 5 | 2.0 | -0.4 | -1.8 | 5.1 | -0.9 | 6.2 |
| 7 | 1.8 | -0.3 | -2.7 | 1.0 | -1.1 | 8.0 |
| 9 | -0.3 | 5.3 | -1.5 | -5.0 | -0.8 | 6.7 |
| 11 | -5.7 | -4.8 | 1.5 | -3.8 | 4.5 | 11.7 |
| 13 | -2.5 | 0.3 | 5.8 | -4.3 | 6.7 | 19.1 |
| 15 | -3.4 | -3.2 | 6.5 | 3.8 | 5.7 | 11.0 |
| 17 | -6.6 | -4.5 | 7.3 | -1.2 | 15.7 | 18.9 |
| 19 | -5.9 | -1.9 | 2.4 | -2.8 | 17.7 | 10.7 |
| 21 | -9.9 | -2.7 | 5.1 | 1.4 | 17.7 | 20.0 |
| 23 | -11.6 | -4.8 | 5.6 | 7.3 | 12.5 | 23.8 |
| 25 | -8.2 | -6.9 | 11.8 | 7.9 | 15.4 | 23.4 |
| 27 | -8.4 | -5.6 | 13.6 | 7.6 | 31.6 | 24.5 |
| 29 | -10.4 | 2.9 | 10.3 | 10.5 | 31.1 | 24.9 |
| 31 | -10.1 | -2.4 | 13.3 | 3.4 | 35.6 | 24.8 |
| 33 | -10.2 | -0.6 | 11.7 | 7.9 | 32.0 | 23.1 |
| 35 | -11.5 | -7.3 | 3.4 | 0.1 | 30.6 | 25.4 |
| 37 | -7.0 | -7.6 | 11.7 | -3.4 | 20.3 | 25.8 |
| 39 | -10.5 | -8.2 | 5.7 | 7.6 | 26.6 | 22.7 |

The mean of the last three values, over the heat of melting of 90 meV per atom, is the run's rise, which is about the share of the box that melted between those times. It misses what melted sooner, so it can be small in a hot run whose slab has gone. Its error is from the scatter between successive values, taken 1.6 times since they are correlated. The table also gives the share of each element's atoms in the slab that ended within 1.5 Å of where they began, and the share of the melt's atoms within 0.7 Å of the crystal's lattice, carried on beyond its faces, at the start and at the end. A run melts if its rise is over 6% and over twice its error. If instead no element kept 30% of its places, its slab counts as gone, by melting while it settled, provided that a colder run melted. Otherwise it has only left its places, as sliding would do too. It grows if half the melt ends on the lattice, or if the enthalpy fell by 6% and the share on the lattice rose by 10 points, since a cold melt also gives out heat by relaxing.

| T (K) | Rise (%) | Li kept (%) | Ga kept (%) | Pd kept (%) | I kept (%) | Melt on the lattice (%) | Verdict |
| --- | --- | --- | --- | --- | --- | --- | --- |
| 650 | -11 ± 3 | 81 | 92 | 94 | 93 | 1 to 3 | steady |
| 730 | -9 ± 4 | 69 | 88 | 89 | 90 | 2 to 1 | steady |
| 810 | 8 ± 5 | 36 | 73 | 62 | 76 | 3 to 1 | steady |
| 890 | 2 ± 5 | 2 | 20 | 17 | 19 | 0 to 1 | left its places |
| 970 | 29 ± 6 | 0 | 8 | 6 | 6 | 0 to 1 | melts |
| 1060 | 27 ± 5 | 0 | 3 | 0 | 2 | 1 to 1 | melts |

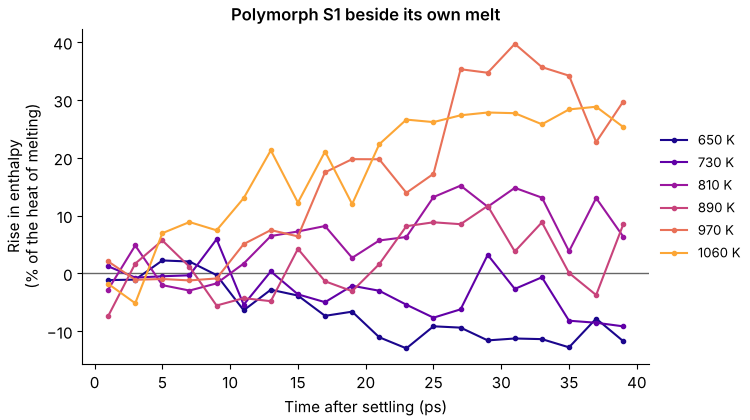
The enthalpy of a box of polymorph S1 and its melt against time, at 6 temperatures, from each run's start and as a share of the heat of melting. A rising line is melting, and a falling one is growth or a relaxing melt. A level line is a slab that neither melts nor grows, or one that has already gone.

Beside its own melt it melted from 970 K, and at 890 K did not clearly melt in 40 ps. It was never seen to grow, so the melting point may be well below 970 K, and below runs in which the slab stood. A complex crystal grows far more slowly than it melts, and a slab this thin can melt a little below the bulk. This is melting to a liquid of the same composition, and a real sample may first split into other compounds, which takes longer than any of these runs.

### Runs at fixed temperatures

Independent runs began from the crystal at rest. Each settled for 10 ps and was measured for 20 ps at zero pressure, and then ran for 20 ps in its mean cell with a weak thermostat, so that the vibrations are undisturbed. The temperatures were chosen from the runs above. The enthalpy is measured from the crystal at rest, and errors are from five blocks.

| T set (K) | T found (K) | Enthalpy (meV/atom) | V (Å³/atom) | a (Å) | b (Å) | c (Å) | α (°) | β (°) | γ (°) |
| --- | --- | --- | --- | --- | --- | --- | --- | --- | --- |
| 300 | 307 | 81.2 ± 1.6 | 30.445 ± 0.025 | 8.396 ± 0.005 | 8.431 ± 0.011 | 12.044 ± 0.025 | 90.28 ± 0.07 | 89.91 ± 0.18 | 90.13 ± 0.19 |
| 400 | 400 | 106.3 ± 0.8 | 30.690 ± 0.083 | 8.450 ± 0.013 | 8.454 ± 0.016 | 12.030 ± 0.028 | 90.21 ± 0.10 | 90.02 ± 0.03 | 90.02 ± 0.30 |
| 525 | 524 | 140.7 ± 1.6 | 31.037 ± 0.057 | 8.514 ± 0.011 | 8.443 ± 0.017 | 12.092 ± 0.039 | 90.12 ± 0.20 | 89.91 ± 0.17 | 90.69 ± 0.18 |
| 650 | 655 | 180.1 ± 2.2 | 31.670 ± 0.079 | 8.505 ± 0.017 | 8.438 ± 0.015 | 12.358 ± 0.035 | 89.88 ± 0.11 | 90.33 ± 0.09 | 89.78 ± 0.27 |
| 750 | 730 | 207.0 ± 1.6 | 32.204 ± 0.106 | 8.612 ± 0.022 | 8.544 ± 0.013 | 12.258 ± 0.035 | 90.00 ± 0.41 | 90.14 ± 0.16 | 89.85 ± 0.34 |

A run that is still changing shows a drift. These are successive tenths of each measured stretch, as the enthalpy in meV per atom and V in Å³ per atom.

| Tenth | 300 K | 400 K | 525 K | 650 K | 750 K |
| --- | --- | --- | --- | --- | --- |
| 1 | 81.1, 30.469 | 105.8, 30.805 | 140.2, 30.885 | 177.7, 31.681 | 212.9, 32.900 |
| 2 | 78.7, 30.408 | 105.0, 30.857 | 143.2, 31.043 | 176.1, 31.873 | 209.9, 32.116 |
| 3 | 73.0, 30.459 | 105.5, 30.735 | 143.1, 31.073 | 176.3, 31.279 | 203.7, 32.286 |
| 4 | 80.2, 30.342 | 104.9, 30.710 | 135.2, 31.002 | 176.2, 31.507 | 201.2, 32.542 |
| 5 | 83.6, 30.418 | 109.9, 30.788 | 133.9, 30.811 | 178.8, 31.703 | 207.3, 32.090 |
| 6 | 83.5, 30.525 | 108.0, 30.376 | 138.2, 31.138 | 184.2, 31.488 | 210.6, 31.977 |
| 7 | 88.6, 30.625 | 103.0, 30.340 | 146.1, 31.370 | 189.8, 31.752 | 198.0, 31.807 |
| 8 | 83.7, 30.429 | 106.4, 30.521 | 145.1, 31.145 | 186.1, 31.908 | 211.5, 32.210 |
| 9 | 80.3, 30.362 | 108.5, 30.838 | 141.8, 30.896 | 181.6, 31.890 | 207.8, 32.005 |
| 10 | 79.5, 30.418 | 106.3, 30.933 | 139.9, 31.007 | 174.4, 31.615 | 207.4, 32.103 |

Straight lines were put through the runs at 300, 400, 525 and 650 K. They take the two coldest runs, and further ones for as long as the framework stands, no element diffuses and the relaxed frame stays within 3 meV per atom of the coldest's (below). A line's slope is Σ (T − T̄) y / Σ (T − T̄)², where T is the temperature found and Σ (T − T̄)² = 68601 K². With y = ln V, the volume's expansion is 7.671/68601 = 112 ± 12 × 10⁻⁶/K. The same for a, b and c gives 38 ± 13, 1 ± 6 and 73 ± 28 × 10⁻⁶/K. With y the enthalpy in meV, the heat capacity is 19474/68601 = 0.2839 meV/K per atom, or 3.29 ± 0.08 k. The errors are from the blocks' errors, or from the points' scatter about the line where that is larger. These are means over that range with classical nuclei, and a classical harmonic crystal has exactly 3 k.

### Whether it survives

The last frame of each run was relaxed at 0 K, cell and all. A crystal that only vibrated returns to its starting energy, one that gathered defects ends above it, and an end below it is a lower structure or distortion that this box can hold. The framework counts as standing if the order's mean over the atoms is over 0.2 and some element's is over 0.3.

| T (K) | Li order | Ga order | Pd order | I order | Mean order | Relaxed energy (meV/atom) | Relaxed V (Å³/atom) | Atoms off their sites |
| --- | --- | --- | --- | --- | --- | --- | --- | --- |
| 300 | 0.90 | 0.95 | 0.96 | 0.92 | 0.93 | 0.0 | 29.629 | 0 |
| 400 | 0.87 | 0.93 | 0.95 | 0.90 | 0.91 | 0.0 | 29.632 | 0 |
| 525 | 0.82 | 0.91 | 0.94 | 0.86 | 0.87 | 0.0 | 29.628 | 0 |
| 650 | 0.77 | 0.89 | 0.92 | 0.83 | 0.84 | 0.0 | 29.629 | 0 |
| 750 | 0.70 | 0.82 | 0.85 | 0.78 | 0.78 | 7.4 | 29.812 | 4 Li |

The framework stood for 50 ps at 300, 400, 525, 650 and 750 K. Relaxed at 0 K, the last frame from 300, 400, 525 and 650 K returned to the starting structure. That from 750 K ended 7.4 meV per atom above the starting structure, with 4 atoms more than 0.7 Å from any starting site of their element. Most Li atoms were at some time over 1 Å from their first site at 750 K, though no D was resolved. Wide swings, groups that turn or tilt, and a few hops can each do that. No element's own diffusion was resolved while the framework stood.

### Thermal motion

The atoms' paths were followed over the last 40 ps of each run.

The mean squared displacement of Li, in Å²:

| Time (ps) | 300 K | 400 K | 525 K | 650 K | 750 K |
| --- | --- | --- | --- | --- | --- |
| 0.05 | 0.187 | 0.253 | 0.331 | 0.413 | 0.458 |
| 0.10 | 0.273 | 0.378 | 0.514 | 0.676 | 0.787 |
| 0.15 | 0.201 | 0.287 | 0.428 | 0.618 | 0.790 |
| 0.25 | 0.261 | 0.360 | 0.503 | 0.704 | 0.962 |
| 0.45 | 0.256 | 0.361 | 0.512 | 0.736 | 1.145 |
| 0.75 | 0.257 | 0.363 | 0.519 | 0.744 | 1.254 |
| 1.35 | 0.240 | 0.331 | 0.486 | 0.719 | 1.362 |
| 2.30 | 0.251 | 0.351 | 0.505 | 0.726 | 1.573 |
| 4.00 | 0.248 | 0.348 | 0.501 | 0.707 | 1.909 |
| 6.00 | 0.237 | 0.330 | 0.505 | 0.745 | 2.511 |
| 8.00 | 0.248 | 0.342 | 0.490 | 0.699 | 3.000 |
| 10.00 | 0.246 | 0.334 | 0.495 | 0.685 | 3.702 |
| 12.00 | 0.240 | 0.337 | 0.545 | 0.739 | 4.483 |
| 14.00 | 0.262 | 0.341 | 0.470 | 0.729 | 5.013 |
| 16.00 | 0.241 | 0.357 | 0.494 | 0.753 | 6.330 |

The mean squared displacement of Ga, in Å²:

| Time (ps) | 300 K | 400 K | 525 K | 650 K | 750 K |
| --- | --- | --- | --- | --- | --- |
| 0.05 | 0.023 | 0.030 | 0.039 | 0.049 | 0.056 |
| 0.10 | 0.055 | 0.072 | 0.096 | 0.120 | 0.141 |
| 0.15 | 0.077 | 0.099 | 0.132 | 0.166 | 0.202 |
| 0.25 | 0.134 | 0.168 | 0.220 | 0.276 | 0.346 |
| 0.45 | 0.170 | 0.211 | 0.269 | 0.354 | 0.471 |
| 0.75 | 0.167 | 0.212 | 0.277 | 0.389 | 0.541 |
| 1.35 | 0.113 | 0.159 | 0.222 | 0.290 | 0.438 |
| 2.30 | 0.138 | 0.172 | 0.228 | 0.311 | 0.434 |
| 4.00 | 0.131 | 0.169 | 0.230 | 0.307 | 0.461 |
| 6.00 | 0.117 | 0.158 | 0.219 | 0.314 | 0.446 |
| 8.00 | 0.141 | 0.162 | 0.222 | 0.293 | 0.439 |
| 10.00 | 0.138 | 0.159 | 0.222 | 0.311 | 0.469 |
| 12.00 | 0.109 | 0.165 | 0.220 | 0.301 | 0.448 |
| 14.00 | 0.133 | 0.166 | 0.221 | 0.295 | 0.467 |
| 16.00 | 0.134 | 0.170 | 0.228 | 0.305 | 0.469 |

The mean squared displacement of Pd, in Å²:

| Time (ps) | 300 K | 400 K | 525 K | 650 K | 750 K |
| --- | --- | --- | --- | --- | --- |
| 0.05 | 0.016 | 0.021 | 0.028 | 0.034 | 0.040 |
| 0.10 | 0.046 | 0.060 | 0.080 | 0.099 | 0.116 |
| 0.15 | 0.069 | 0.090 | 0.121 | 0.151 | 0.182 |
| 0.25 | 0.112 | 0.144 | 0.195 | 0.240 | 0.304 |
| 0.45 | 0.137 | 0.178 | 0.237 | 0.309 | 0.425 |
| 0.75 | 0.127 | 0.171 | 0.227 | 0.315 | 0.470 |
| 1.35 | 0.094 | 0.142 | 0.203 | 0.266 | 0.428 |
| 2.30 | 0.114 | 0.147 | 0.202 | 0.273 | 0.411 |
| 4.00 | 0.108 | 0.143 | 0.201 | 0.268 | 0.429 |
| 6.00 | 0.097 | 0.130 | 0.192 | 0.264 | 0.431 |
| 8.00 | 0.112 | 0.128 | 0.191 | 0.257 | 0.416 |
| 10.00 | 0.108 | 0.136 | 0.200 | 0.263 | 0.428 |
| 12.00 | 0.093 | 0.133 | 0.196 | 0.267 | 0.458 |
| 14.00 | 0.110 | 0.144 | 0.189 | 0.257 | 0.465 |
| 16.00 | 0.114 | 0.142 | 0.197 | 0.258 | 0.511 |

The mean squared displacement of I, in Å²:

| Time (ps) | 300 K | 400 K | 525 K | 650 K | 750 K |
| --- | --- | --- | --- | --- | --- |
| 0.05 | 0.014 | 0.019 | 0.025 | 0.030 | 0.035 |
| 0.10 | 0.049 | 0.063 | 0.084 | 0.102 | 0.119 |
| 0.15 | 0.088 | 0.113 | 0.151 | 0.185 | 0.217 |
| 0.25 | 0.144 | 0.187 | 0.250 | 0.310 | 0.377 |
| 0.45 | 0.146 | 0.194 | 0.263 | 0.348 | 0.466 |
| 0.75 | 0.124 | 0.173 | 0.233 | 0.321 | 0.466 |
| 1.35 | 0.110 | 0.155 | 0.218 | 0.283 | 0.406 |
| 2.30 | 0.119 | 0.161 | 0.222 | 0.296 | 0.406 |
| 4.00 | 0.117 | 0.162 | 0.221 | 0.293 | 0.402 |
| 6.00 | 0.112 | 0.144 | 0.216 | 0.280 | 0.394 |
| 8.00 | 0.122 | 0.152 | 0.217 | 0.284 | 0.379 |
| 10.00 | 0.119 | 0.149 | 0.215 | 0.284 | 0.407 |
| 12.00 | 0.107 | 0.150 | 0.210 | 0.282 | 0.398 |
| 14.00 | 0.120 | 0.157 | 0.209 | 0.289 | 0.411 |
| 16.00 | 0.114 | 0.152 | 0.213 | 0.293 | 0.402 |

U is the variance of an atom's position along one direction, for the atoms that kept to one site, with their mean position over each picosecond within 1 Å of it, and B = 8π²U is the thermal factor that diffraction would measure. Their errors are from the scatter among copies of one site, and from how far the run was off its temperature, and are doubled, since the copies don't move independently. The counts and the furthest move compare an atom's mean position in the last picosecond with that in the first, so they leave out vibration and fast turning. D is a sixth of the slope of the mean squared displacement, between a tenth and four tenths of the run. It is resolved if it's over three times its error, from resampling the atoms, and ten atoms went beyond 2 Å, or if it's over twice its error and five went beyond 6 Å. The element then diffuses if two went beyond 6 Å, and otherwise D is an upper limit. Short of that, it changes place if any atom went beyond 2 Å, and strays if over a quarter of its atoms didn't keep to one site. Otherwise it vibrates, off its site if half its atoms ended over 0.5 Å from any.

| T (K) | Element | Atoms | Kept one site | Median from a site (Å) | U (Å²) | B (Å²) | Over 2 Å | Over 6 Å | Furthest (Å) | D (cm²/s) | Verdict |
| --- | --- | --- | --- | --- | --- | --- | --- | --- | --- | --- | --- |
| 300 | Li | 32 | 32 | 0.06 | 0.0406 ± 0.0021 | 3.21 ± 0.16 | 0 | 0 | 0.1 | not resolved | vibrates |
| 300 | Ga | 32 | 32 | 0.07 | 0.0218 ± 0.0012 | 1.72 ± 0.10 | 0 | 0 | 0.2 | not resolved | vibrates |
| 300 | Pd | 32 | 32 | 0.06 | 0.0178 ± 0.0010 | 1.40 ± 0.08 | 0 | 0 | 0.2 | not resolved | vibrates |
| 300 | I | 128 | 128 | 0.06 | 0.0194 ± 0.0010 | 1.53 ± 0.08 | 0 | 0 | 0.2 | not resolved | vibrates |
| 400 | Li | 32 | 32 | 0.08 | 0.0571 ± 0.0011 | 4.51 ± 0.09 | 0 | 0 | 0.3 | not resolved | vibrates |
| 400 | Ga | 32 | 32 | 0.10 | 0.0282 ± 0.0006 | 2.22 ± 0.05 | 0 | 0 | 0.4 | not resolved | vibrates |
| 400 | Pd | 32 | 32 | 0.08 | 0.0240 ± 0.0006 | 1.90 ± 0.04 | 0 | 0 | 0.3 | not resolved | vibrates |
| 400 | I | 128 | 128 | 0.09 | 0.0265 ± 0.0003 | 2.09 ± 0.03 | 0 | 0 | 0.3 | not resolved | vibrates |
| 525 | Li | 32 | 31 | 0.10 | 0.0819 ± 0.0026 | 6.47 ± 0.20 | 0 | 0 | 0.3 | not resolved | vibrates |
| 525 | Ga | 32 | 32 | 0.13 | 0.0375 ± 0.0008 | 2.96 ± 0.06 | 0 | 0 | 0.3 | not resolved | vibrates |
| 525 | Pd | 32 | 32 | 0.12 | 0.0329 ± 0.0009 | 2.60 ± 0.07 | 0 | 0 | 0.3 | not resolved | vibrates |
| 525 | I | 128 | 128 | 0.12 | 0.0362 ± 0.0004 | 2.86 ± 0.03 | 0 | 0 | 0.3 | not resolved | vibrates |
| 650 | Li | 32 | 30 | 0.12 | 0.1163 ± 0.0040 | 9.18 ± 0.32 | 1 | 0 | 2.8 | not resolved | changes place |
| 650 | Ga | 32 | 32 | 0.12 | 0.0508 ± 0.0016 | 4.01 ± 0.13 | 0 | 0 | 0.4 | not resolved | vibrates |
| 650 | Pd | 32 | 31 | 0.12 | 0.0436 ± 0.0013 | 3.44 ± 0.10 | 0 | 0 | 0.4 | not resolved | vibrates |
| 650 | I | 128 | 128 | 0.13 | 0.0479 ± 0.0009 | 3.78 ± 0.07 | 0 | 0 | 0.4 | not resolved | vibrates |
| 750 | Li | 32 | 15 | 0.21 | 0.1616 ± 0.0143 | 12.76 ± 1.13 | 4 | 3 | 14.4 | not resolved | changes place |
| 750 | Ga | 32 | 32 | 0.19 | 0.0770 ± 0.0057 | 6.08 ± 0.45 | 0 | 0 | 0.9 | not resolved | vibrates |
| 750 | Pd | 32 | 30 | 0.19 | 0.0684 ± 0.0044 | 5.40 ± 0.34 | 0 | 0 | 1.5 | not resolved | vibrates |
| 750 | I | 128 | 128 | 0.16 | 0.0676 ± 0.0037 | 5.34 ± 0.29 | 0 | 0 | 0.7 | not resolved | vibrates |

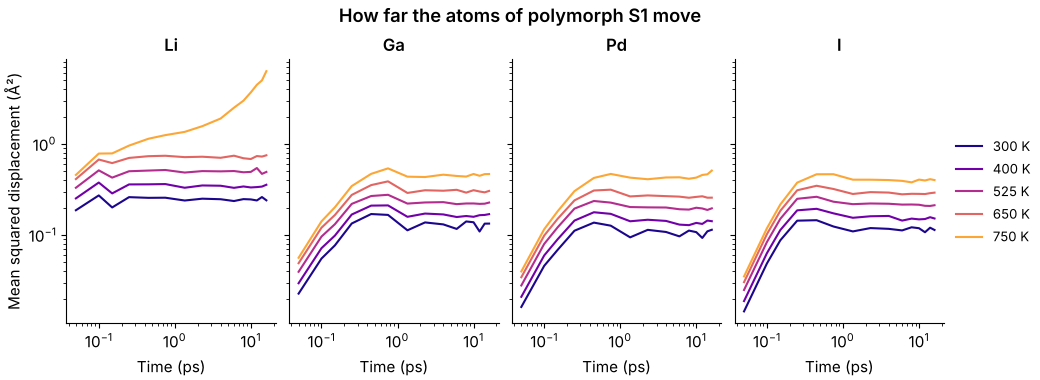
Each element's mean squared displacement against time in polymorph S1, with no defects put in. A level line is bounded motion, such as vibration or a group's turning, and one that keeps rising is hopping, diffusion or the sliding of layers or chains.

### Radial distributions

g(r) is the density of one element's atoms at a distance r from another's, over their mean density. It was gathered in the mean cell in steps of 0.05 Å, and is printed in steps of 0.1 Å from the first that isn't empty.

At 300 K:

| r (Å) | Li–Li | Li–Ga | Li–Pd | Li–I | Ga–Ga | Ga–Pd | Ga–I | Pd–Pd | Pd–I | I–I |
| --- | --- | --- | --- | --- | --- | --- | --- | --- | --- | --- |
| 2.25 | 0 | 0 | 0 | 0 | 0 | 0.02 | 0 | 0 | 0 | 0 |
| 2.35 | 0 | 0 | 0 | 0 | 0 | 4.85 | 0 | 0 | 0 | 0 |
| 2.45 | 0 | 0 | 0 | 0.01 | 0 | 22.18 | 0.37 | 0 | 0.03 | 0 |
| 2.55 | 0 | 0 | 0 | 0.28 | 0 | 20.75 | 4.61 | 0 | 1.93 | 0 |
| 2.65 | 0 | 0 | 0 | 1.26 | 0 | 5.73 | 5.83 | 0 | 6.14 | 0 |
| 2.75 | 0 | 0 | 0 | 3.62 | 0 | 0.51 | 1.64 | 0.78 | 4.43 | 0 |
| 2.85 | 0 | 0 | 0 | 5.73 | 0 | 0.04 | 0.74 | 4.10 | 3.33 | 0 |
| 2.95 | 0 | 0 | 0 | 6.16 | 0 | 0 | 1.03 | 8.35 | 2.99 | 0 |
| 3.05 | 0 | 0 | 0 | 4.75 | 0 | 0 | 1.35 | 10.01 | 1.76 | 0 |
| 3.15 | 0 | 0 | 0 | 3.10 | 0 | 0 | 1.98 | 7.39 | 0.73 | 0 |
| 3.25 | 0 | 0.01 | 0 | 1.89 | 0 | 0 | 2.33 | 3.59 | 0.23 | 0 |
| 3.35 | 0 | 0.01 | 0 | 1.02 | 0 | 0 | 2.76 | 1.42 | 0.07 | 0 |
| 3.45 | 0 | 0.06 | 0 | 0.47 | 0 | 0 | 2.56 | 0.48 | 0.02 | 0.01 |
| 3.55 | 0 | 0.22 | 0 | 0.19 | 0 | 0 | 1.73 | 0.07 | 0 | 0.09 |
| 3.65 | 0 | 0.59 | 0 | 0.09 | 0 | 0 | 0.79 | 0.03 | 0 | 0.45 |
| 3.75 | 0.05 | 1.97 | 0 | 0.02 | 0 | 0 | 0.20 | 0.01 | 0 | 1.24 |
| 3.85 | 0.26 | 3.02 | 0.01 | 0.02 | 0 | 0 | 0.03 | 0 | 0 | 2.36 |
| 3.95 | 0.50 | 5.20 | 0.12 | 0.01 | 0 | 0 | 0 | 0 | 0.05 | 3.34 |
| 4.05 | 0.79 | 6.64 | 0.32 | 0 | 0.22 | 0 | 0 | 0 | 0.23 | 3.76 |
| 4.15 | 1.55 | 6.66 | 0.72 | 0 | 1.02 | 0 | 0 | 0 | 0.72 | 3.76 |
| 4.25 | 2.17 | 6.04 | 1.67 | 0.02 | 3.36 | 0 | 0 | 0 | 1.49 | 3.51 |
| 4.35 | 2.69 | 4.54 | 2.37 | 0.05 | 5.04 | 0 | 0.02 | 0 | 1.77 | 3.18 |
| 4.45 | 2.42 | 2.57 | 3.21 | 0.09 | 4.98 | 0 | 0.10 | 0 | 1.56 | 2.49 |
| 4.55 | 2.52 | 1.31 | 3.60 | 0.28 | 2.20 | 0 | 0.30 | 0 | 1.32 | 1.70 |
| 4.65 | 1.79 | 0.51 | 3.01 | 0.45 | 0.67 | 0 | 0.73 | 0 | 0.94 | 1.04 |
| 4.75 | 1.25 | 0.17 | 3.11 | 0.76 | 0.14 | 0.07 | 1.15 | 0 | 0.77 | 0.56 |
| 4.85 | 0.71 | 0.05 | 2.66 | 1.04 | 0.01 | 0.54 | 1.47 | 0 | 1.03 | 0.38 |
| 4.95 | 0.32 | 0.02 | 2.77 | 1.18 | 0 | 1.27 | 1.48 | 0 | 1.47 | 0.43 |
| 5.05 | 0.19 | 0 | 2.36 | 1.26 | 0 | 2.18 | 1.31 | 0 | 1.82 | 0.25 |
| 5.15 | 0.02 | 0 | 1.82 | 1.21 | 0 | 3.18 | 1.15 | 0 | 1.87 | 0.06 |
| 5.25 | 0.02 | 0 | 1.36 | 1.24 | 0 | 2.54 | 1.35 | 0 | 1.68 | 0.01 |
| 5.35 | 0 | 0 | 0.62 | 1.16 | 0 | 1.55 | 1.36 | 0 | 1.39 | 0.04 |
| 5.45 | 0 | 0 | 0.33 | 1.04 | 0 | 0.84 | 1.14 | 0 | 1.10 | 0.09 |
| 5.55 | 0 | 0 | 0.14 | 0.96 | 0 | 0.36 | 0.70 | 0.03 | 0.83 | 0.23 |
| 5.65 | 0 | 0 | 0.06 | 0.76 | 0 | 0.08 | 0.37 | 0.11 | 0.60 | 0.47 |
| 5.75 | 0 | 0 | 0.04 | 0.56 | 0 | 0.03 | 0.18 | 0.49 | 0.41 | 0.82 |
| 5.85 | 0 | 0 | 0.09 | 0.40 | 0 | 0 | 0.14 | 1.12 | 0.39 | 1.13 |
| 5.95 | 0 | 0 | 0.28 | 0.38 | 0 | 0 | 0.16 | 1.57 | 0.57 | 1.23 |

At 400 K:

| r (Å) | Li–Li | Li–Ga | Li–Pd | Li–I | Ga–Ga | Ga–Pd | Ga–I | Pd–Pd | Pd–I | I–I |
| --- | --- | --- | --- | --- | --- | --- | --- | --- | --- | --- |
| 2.25 | 0 | 0 | 0 | 0 | 0 | 0.21 | 0 | 0 | 0 | 0 |
| 2.35 | 0 | 0 | 0 | 0 | 0 | 5.67 | 0 | 0 | 0 | 0 |
| 2.45 | 0 | 0 | 0 | 0.03 | 0 | 20.20 | 0.69 | 0 | 0.17 | 0 |
| 2.55 | 0 | 0 | 0 | 0.61 | 0 | 19.46 | 4.45 | 0 | 2.27 | 0 |
| 2.65 | 0 | 0 | 0 | 1.80 | 0 | 6.78 | 5.39 | 0.12 | 5.64 | 0 |
| 2.75 | 0 | 0 | 0 | 4.05 | 0 | 1.50 | 2.08 | 1.09 | 4.47 | 0 |
| 2.85 | 0 | 0 | 0 | 4.97 | 0 | 0.27 | 0.88 | 4.63 | 3.33 | 0 |
| 2.95 | 0 | 0 | 0 | 5.15 | 0 | 0.04 | 1.09 | 8.58 | 2.65 | 0 |
| 3.05 | 0 | 0 | 0 | 4.17 | 0 | 0.02 | 1.36 | 8.76 | 1.73 | 0 |
| 3.15 | 0 | 0 | 0 | 3.09 | 0 | 0.01 | 1.87 | 6.84 | 0.87 | 0 |
| 3.25 | 0 | 0 | 0 | 2.14 | 0 | 0 | 2.12 | 3.99 | 0.42 | 0 |
| 3.35 | 0 | 0.08 | 0 | 1.28 | 0 | 0 | 2.56 | 1.47 | 0.15 | 0 |
| 3.45 | 0.05 | 0.15 | 0 | 0.71 | 0 | 0 | 2.33 | 0.72 | 0.05 | 0.03 |
| 3.55 | 0.03 | 0.45 | 0 | 0.34 | 0 | 0 | 1.75 | 0.20 | 0.01 | 0.16 |
| 3.65 | 0.08 | 0.94 | 0 | 0.19 | 0 | 0 | 0.98 | 0.08 | 0.01 | 0.54 |
| 3.75 | 0.18 | 2.08 | 0.03 | 0.07 | 0 | 0 | 0.38 | 0.01 | 0.01 | 1.38 |
| 3.85 | 0.19 | 3.14 | 0.07 | 0.04 | 0 | 0 | 0.12 | 0 | 0.02 | 2.24 |
| 3.95 | 0.64 | 4.66 | 0.21 | 0.02 | 0.05 | 0 | 0.04 | 0 | 0.07 | 3.12 |
| 4.05 | 1.08 | 5.86 | 0.47 | 0.01 | 0.32 | 0 | 0 | 0 | 0.33 | 3.60 |
| 4.15 | 1.65 | 5.98 | 0.84 | 0.01 | 1.17 | 0 | 0 | 0 | 0.81 | 3.62 |
| 4.25 | 2.03 | 5.72 | 1.68 | 0.04 | 3.00 | 0 | 0.02 | 0 | 1.32 | 3.44 |
| 4.35 | 2.28 | 4.30 | 2.39 | 0.09 | 4.26 | 0 | 0.05 | 0 | 1.58 | 3.01 |
| 4.45 | 2.42 | 3.01 | 2.86 | 0.19 | 4.55 | 0 | 0.14 | 0 | 1.57 | 2.51 |
| 4.55 | 2.30 | 1.62 | 3.01 | 0.31 | 2.57 | 0 | 0.33 | 0 | 1.39 | 1.79 |
| 4.65 | 1.67 | 1.01 | 2.94 | 0.48 | 1.30 | 0.01 | 0.75 | 0 | 1.02 | 1.20 |
| 4.75 | 1.31 | 0.36 | 2.99 | 0.68 | 0.31 | 0.20 | 1.09 | 0 | 0.94 | 0.70 |
| 4.85 | 0.74 | 0.24 | 2.78 | 0.88 | 0.07 | 0.48 | 1.33 | 0 | 1.10 | 0.52 |
| 4.95 | 0.46 | 0.05 | 2.49 | 1.09 | 0.02 | 1.25 | 1.38 | 0 | 1.46 | 0.42 |
| 5.05 | 0.15 | 0.02 | 2.22 | 1.20 | 0.01 | 2.33 | 1.33 | 0 | 1.63 | 0.29 |
| 5.15 | 0.14 | 0.02 | 1.78 | 1.23 | 0 | 2.65 | 1.22 | 0 | 1.77 | 0.11 |
| 5.25 | 0.02 | 0 | 1.28 | 1.16 | 0 | 2.41 | 1.26 | 0 | 1.51 | 0.04 |
| 5.35 | 0.01 | 0 | 1.03 | 1.16 | 0 | 1.62 | 1.34 | 0 | 1.31 | 0.07 |
| 5.45 | 0 | 0 | 0.61 | 1.11 | 0 | 1.02 | 1.07 | 0.01 | 1.10 | 0.13 |
| 5.55 | 0 | 0 | 0.34 | 0.94 | 0 | 0.47 | 0.76 | 0.04 | 0.86 | 0.27 |
| 5.65 | 0 | 0 | 0.13 | 0.73 | 0 | 0.18 | 0.46 | 0.20 | 0.68 | 0.46 |
| 5.75 | 0 | 0 | 0.13 | 0.65 | 0 | 0.06 | 0.27 | 0.67 | 0.53 | 0.71 |
| 5.85 | 0 | 0 | 0.19 | 0.51 | 0 | 0.01 | 0.19 | 0.96 | 0.45 | 0.98 |
| 5.95 | 0 | 0 | 0.32 | 0.57 | 0 | 0.01 | 0.22 | 1.67 | 0.63 | 1.12 |

At 525 K:

| r (Å) | Li–Li | Li–Ga | Li–Pd | Li–I | Ga–Ga | Ga–Pd | Ga–I | Pd–Pd | Pd–I | I–I |
| --- | --- | --- | --- | --- | --- | --- | --- | --- | --- | --- |
| 2.15 | 0 | 0 | 0 | 0 | 0 | 0.02 | 0 | 0 | 0 | 0 |
| 2.25 | 0 | 0 | 0 | 0 | 0 | 0.57 | 0 | 0 | 0 | 0 |
| 2.35 | 0 | 0 | 0 | 0.02 | 0 | 7.20 | 0.04 | 0 | 0 | 0 |
| 2.45 | 0 | 0 | 0 | 0.17 | 0 | 18.31 | 1.01 | 0 | 0.32 | 0 |
| 2.55 | 0 | 0 | 0 | 0.96 | 0 | 17.39 | 4.25 | 0 | 2.58 | 0 |
| 2.65 | 0 | 0 | 0 | 2.32 | 0 | 7.60 | 4.82 | 0.34 | 5.00 | 0 |
| 2.75 | 0 | 0 | 0 | 3.76 | 0 | 2.49 | 2.41 | 1.90 | 4.65 | 0 |
| 2.85 | 0 | 0 | 0 | 4.72 | 0 | 0.73 | 1.25 | 4.69 | 3.31 | 0 |
| 2.95 | 0 | 0.01 | 0.01 | 4.47 | 0 | 0.12 | 1.28 | 7.62 | 2.34 | 0 |
| 3.05 | 0 | 0 | 0 | 3.62 | 0 | 0.05 | 1.33 | 7.54 | 1.73 | 0 |
| 3.15 | 0 | 0.01 | 0 | 2.87 | 0 | 0.02 | 1.67 | 5.70 | 0.94 | 0 |
| 3.25 | 0 | 0.04 | 0 | 2.00 | 0 | 0 | 2.04 | 3.95 | 0.55 | 0 |
| 3.35 | 0 | 0.11 | 0 | 1.41 | 0 | 0.01 | 2.23 | 2.61 | 0.25 | 0 |
| 3.45 | 0.05 | 0.29 | 0.01 | 0.97 | 0 | 0 | 2.06 | 1.22 | 0.11 | 0.07 |
| 3.55 | 0.09 | 0.72 | 0.01 | 0.58 | 0 | 0 | 1.79 | 0.62 | 0.08 | 0.24 |
| 3.65 | 0.16 | 1.27 | 0.06 | 0.36 | 0 | 0 | 1.13 | 0.24 | 0.02 | 0.70 |
| 3.75 | 0.23 | 2.35 | 0.13 | 0.22 | 0.02 | 0 | 0.61 | 0.09 | 0.02 | 1.38 |
| 3.85 | 0.51 | 3.06 | 0.20 | 0.13 | 0.04 | 0 | 0.23 | 0 | 0.06 | 2.19 |
| 3.95 | 0.76 | 4.32 | 0.37 | 0.09 | 0.11 | 0 | 0.12 | 0.01 | 0.15 | 3.02 |
| 4.05 | 1.22 | 4.88 | 0.70 | 0.05 | 0.61 | 0 | 0.03 | 0 | 0.42 | 3.35 |
| 4.15 | 1.43 | 5.37 | 1.13 | 0.05 | 1.47 | 0 | 0.02 | 0 | 0.81 | 3.49 |
| 4.25 | 1.63 | 4.78 | 1.58 | 0.08 | 2.54 | 0 | 0.02 | 0 | 1.26 | 3.22 |
| 4.35 | 1.83 | 4.13 | 2.02 | 0.19 | 3.43 | 0.01 | 0.08 | 0 | 1.53 | 2.88 |
| 4.45 | 2.17 | 3.25 | 2.65 | 0.25 | 3.86 | 0 | 0.20 | 0 | 1.48 | 2.39 |
| 4.55 | 1.77 | 2.32 | 2.81 | 0.34 | 2.95 | 0.02 | 0.39 | 0 | 1.29 | 1.84 |
| 4.65 | 1.93 | 1.28 | 2.81 | 0.54 | 1.56 | 0.08 | 0.70 | 0 | 1.09 | 1.33 |
| 4.75 | 1.15 | 0.82 | 2.68 | 0.64 | 0.82 | 0.25 | 0.89 | 0 | 0.97 | 0.92 |
| 4.85 | 0.92 | 0.36 | 2.60 | 0.86 | 0.26 | 0.66 | 1.16 | 0 | 1.19 | 0.65 |
| 4.95 | 0.60 | 0.22 | 2.44 | 0.96 | 0.06 | 1.28 | 1.33 | 0 | 1.35 | 0.52 |
| 5.05 | 0.50 | 0.10 | 2.20 | 1.06 | 0.01 | 1.97 | 1.32 | 0 | 1.56 | 0.33 |
| 5.15 | 0.29 | 0.04 | 1.79 | 1.10 | 0 | 2.12 | 1.33 | 0 | 1.57 | 0.20 |
| 5.25 | 0.10 | 0.04 | 1.50 | 1.10 | 0 | 2.11 | 1.33 | 0 | 1.48 | 0.11 |
| 5.35 | 0.06 | 0 | 0.99 | 1.04 | 0 | 1.67 | 1.24 | 0 | 1.30 | 0.11 |
| 5.45 | 0.04 | 0.01 | 0.73 | 1.05 | 0 | 1.14 | 1.02 | 0.01 | 1.09 | 0.18 |
| 5.55 | 0.03 | 0.01 | 0.51 | 0.92 | 0 | 0.79 | 0.77 | 0.15 | 0.93 | 0.29 |
| 5.65 | 0.01 | 0.01 | 0.27 | 0.82 | 0 | 0.33 | 0.53 | 0.25 | 0.76 | 0.48 |
| 5.75 | 0.01 | 0 | 0.31 | 0.72 | 0 | 0.18 | 0.38 | 0.73 | 0.63 | 0.67 |
| 5.85 | 0 | 0 | 0.36 | 0.70 | 0 | 0.07 | 0.31 | 0.90 | 0.57 | 0.86 |
| 5.95 | 0.03 | 0 | 0.50 | 0.73 | 0 | 0.05 | 0.35 | 1.37 | 0.67 | 0.96 |

At 650 K:

| r (Å) | Li–Li | Li–Ga | Li–Pd | Li–I | Ga–Ga | Ga–Pd | Ga–I | Pd–Pd | Pd–I | I–I |
| --- | --- | --- | --- | --- | --- | --- | --- | --- | --- | --- |
| 2.15 | 0 | 0 | 0 | 0 | 0 | 0.05 | 0 | 0 | 0 | 0 |
| 2.25 | 0 | 0 | 0 | 0.01 | 0 | 1.13 | 0 | 0 | 0 | 0 |
| 2.35 | 0 | 0 | 0 | 0.04 | 0 | 7.55 | 0.10 | 0 | 0.01 | 0 |
| 2.45 | 0 | 0 | 0 | 0.36 | 0 | 17.06 | 1.34 | 0 | 0.52 | 0 |
| 2.55 | 0 | 0 | 0 | 1.11 | 0 | 15.65 | 3.98 | 0 | 2.58 | 0 |
| 2.65 | 0 | 0 | 0 | 2.46 | 0 | 8.77 | 4.24 | 0.38 | 4.87 | 0 |
| 2.75 | 0 | 0 | 0 | 3.62 | 0 | 3.05 | 2.91 | 1.80 | 4.54 | 0 |
| 2.85 | 0 | 0 | 0 | 4.23 | 0 | 1.23 | 1.53 | 3.41 | 3.43 | 0 |
| 2.95 | 0 | 0 | 0.01 | 4.05 | 0 | 0.34 | 1.22 | 5.64 | 2.31 | 0 |
| 3.05 | 0 | 0.01 | 0 | 3.21 | 0 | 0.19 | 1.35 | 6.24 | 1.57 | 0 |
| 3.15 | 0 | 0.06 | 0.01 | 2.74 | 0 | 0.07 | 1.60 | 5.94 | 1.09 | 0 |
| 3.25 | 0.02 | 0.07 | 0.02 | 2.20 | 0 | 0.05 | 1.92 | 4.21 | 0.54 | 0 |
| 3.35 | 0 | 0.24 | 0 | 1.47 | 0 | 0.01 | 2.16 | 3.56 | 0.33 | 0.01 |
| 3.45 | 0.09 | 0.51 | 0.06 | 1.11 | 0 | 0 | 2.07 | 2.39 | 0.21 | 0.08 |
| 3.55 | 0.16 | 0.85 | 0.06 | 0.78 | 0 | 0 | 1.60 | 1.19 | 0.11 | 0.28 |
| 3.65 | 0.12 | 1.35 | 0.08 | 0.49 | 0 | 0.01 | 1.17 | 0.61 | 0.07 | 0.68 |
| 3.75 | 0.42 | 2.26 | 0.21 | 0.35 | 0 | 0.01 | 0.75 | 0.33 | 0.04 | 1.37 |
| 3.85 | 0.55 | 3.02 | 0.26 | 0.27 | 0.06 | 0.01 | 0.45 | 0.09 | 0.10 | 2.10 |
| 3.95 | 0.52 | 4.03 | 0.54 | 0.15 | 0.37 | 0 | 0.19 | 0.03 | 0.20 | 2.73 |
| 4.05 | 0.97 | 4.57 | 0.85 | 0.14 | 0.59 | 0 | 0.08 | 0.03 | 0.47 | 3.07 |
| 4.15 | 1.19 | 4.64 | 1.20 | 0.14 | 1.15 | 0 | 0.04 | 0 | 0.88 | 3.29 |
| 4.25 | 1.42 | 4.53 | 1.62 | 0.15 | 2.26 | 0.01 | 0.04 | 0 | 1.21 | 3.23 |
| 4.35 | 1.67 | 3.93 | 1.94 | 0.21 | 3.38 | 0 | 0.07 | 0 | 1.43 | 2.84 |
| 4.45 | 1.61 | 3.17 | 2.28 | 0.28 | 3.50 | 0.01 | 0.18 | 0 | 1.46 | 2.52 |
| 4.55 | 1.53 | 2.50 | 2.91 | 0.38 | 2.57 | 0.01 | 0.32 | 0 | 1.22 | 1.92 |
| 4.65 | 1.71 | 1.75 | 2.81 | 0.56 | 1.92 | 0.10 | 0.52 | 0 | 1.07 | 1.45 |
| 4.75 | 1.42 | 1.22 | 2.66 | 0.67 | 1.16 | 0.22 | 0.79 | 0 | 0.97 | 1.11 |
| 4.85 | 1.22 | 0.68 | 2.62 | 0.78 | 0.59 | 0.47 | 1.04 | 0 | 1.06 | 0.79 |
| 4.95 | 0.91 | 0.32 | 2.38 | 0.91 | 0.21 | 0.95 | 1.26 | 0 | 1.13 | 0.61 |
| 5.05 | 0.55 | 0.19 | 2.00 | 0.91 | 0.09 | 1.46 | 1.26 | 0 | 1.33 | 0.47 |
| 5.15 | 0.44 | 0.13 | 1.97 | 0.97 | 0.01 | 1.81 | 1.44 | 0 | 1.47 | 0.28 |
| 5.25 | 0.33 | 0.06 | 1.37 | 1.03 | 0.01 | 1.89 | 1.41 | 0 | 1.54 | 0.19 |
| 5.35 | 0.21 | 0.04 | 0.98 | 0.99 | 0 | 1.71 | 1.23 | 0 | 1.48 | 0.14 |
| 5.45 | 0.11 | 0.01 | 0.87 | 1.00 | 0 | 1.40 | 1.04 | 0 | 1.28 | 0.20 |
| 5.55 | 0.09 | 0.02 | 0.57 | 0.93 | 0.01 | 1.01 | 0.81 | 0.09 | 1.10 | 0.30 |
| 5.65 | 0.08 | 0.01 | 0.40 | 0.87 | 0 | 0.75 | 0.64 | 0.14 | 0.84 | 0.42 |
| 5.75 | 0.06 | 0.01 | 0.40 | 0.79 | 0 | 0.39 | 0.46 | 0.25 | 0.70 | 0.61 |
| 5.85 | 0.02 | 0.01 | 0.39 | 0.82 | 0 | 0.24 | 0.44 | 0.62 | 0.62 | 0.72 |
| 5.95 | 0.01 | 0.01 | 0.46 | 0.83 | 0 | 0.17 | 0.47 | 0.94 | 0.65 | 0.89 |

At 750 K:

| r (Å) | Li–Li | Li–Ga | Li–Pd | Li–I | Ga–Ga | Ga–Pd | Ga–I | Pd–Pd | Pd–I | I–I |
| --- | --- | --- | --- | --- | --- | --- | --- | --- | --- | --- |
| 2.15 | 0 | 0 | 0 | 0 | 0 | 0.07 | 0 | 0 | 0 | 0 |
| 2.25 | 0 | 0 | 0 | 0.01 | 0 | 1.55 | 0 | 0 | 0 | 0 |
| 2.35 | 0 | 0 | 0.02 | 0.11 | 0 | 8.43 | 0.18 | 0 | 0.01 | 0 |
| 2.45 | 0 | 0 | 0 | 0.55 | 0 | 14.61 | 1.48 | 0.04 | 0.66 | 0 |
| 2.55 | 0 | 0 | 0.12 | 1.59 | 0 | 14.14 | 3.91 | 0.24 | 3.07 | 0 |
| 2.65 | 0 | 0 | 0.15 | 2.90 | 0 | 7.79 | 4.83 | 1.24 | 4.70 | 0 |
| 2.75 | 0.03 | 0 | 0.24 | 3.46 | 0 | 3.97 | 2.99 | 2.95 | 4.09 | 0 |
| 2.85 | 0.03 | 0.03 | 0.25 | 3.73 | 0 | 1.74 | 1.69 | 4.45 | 3.03 | 0 |
| 2.95 | 0 | 0.03 | 0.37 | 3.59 | 0 | 0.93 | 1.46 | 5.41 | 2.04 | 0 |
| 3.05 | 0 | 0.06 | 0.26 | 3.13 | 0 | 0.46 | 1.12 | 5.72 | 1.61 | 0 |
| 3.15 | 0.07 | 0.09 | 0.30 | 2.47 | 0 | 0.25 | 1.43 | 4.85 | 1.05 | 0 |
| 3.25 | 0.06 | 0.19 | 0.32 | 1.88 | 0 | 0.14 | 1.44 | 3.43 | 0.77 | 0 |
| 3.35 | 0.06 | 0.41 | 0.35 | 1.55 | 0 | 0.15 | 1.61 | 2.69 | 0.49 | 0.04 |
| 3.45 | 0.08 | 0.58 | 0.36 | 1.08 | 0 | 0.05 | 1.75 | 2.02 | 0.33 | 0.10 |
| 3.55 | 0.34 | 1.09 | 0.28 | 0.87 | 0.02 | 0.20 | 1.52 | 1.50 | 0.19 | 0.33 |
| 3.65 | 0.42 | 1.46 | 0.31 | 0.62 | 0.03 | 0.03 | 1.27 | 0.79 | 0.17 | 0.80 |
| 3.75 | 0.51 | 2.29 | 0.37 | 0.52 | 0.02 | 0.11 | 1.00 | 0.64 | 0.15 | 1.36 |
| 3.85 | 0.60 | 2.79 | 0.44 | 0.37 | 0.27 | 0.03 | 0.65 | 0.36 | 0.19 | 2.02 |
| 3.95 | 0.80 | 3.41 | 0.70 | 0.30 | 0.26 | 0.04 | 0.37 | 0.16 | 0.30 | 2.57 |
| 4.05 | 1.08 | 3.82 | 0.88 | 0.21 | 0.78 | 0.06 | 0.21 | 0.18 | 0.62 | 3.02 |
| 4.15 | 1.09 | 3.70 | 1.30 | 0.19 | 1.13 | 0.02 | 0.17 | 0.04 | 0.83 | 3.05 |
| 4.25 | 1.16 | 4.13 | 1.45 | 0.25 | 1.84 | 0.02 | 0.15 | 0 | 1.14 | 2.99 |
| 4.35 | 1.30 | 3.40 | 1.85 | 0.22 | 2.40 | 0.02 | 0.18 | 0.01 | 1.33 | 2.68 |
| 4.45 | 1.23 | 2.75 | 1.91 | 0.34 | 2.84 | 0.05 | 0.26 | 0.01 | 1.30 | 2.37 |
| 4.55 | 1.51 | 2.42 | 2.13 | 0.43 | 2.31 | 0.09 | 0.41 | 0.04 | 1.24 | 2.05 |
| 4.65 | 1.28 | 2.07 | 2.20 | 0.54 | 2.10 | 0.22 | 0.55 | 0 | 1.15 | 1.62 |
| 4.75 | 1.43 | 1.44 | 2.16 | 0.63 | 1.58 | 0.37 | 0.72 | 0 | 1.12 | 1.19 |
| 4.85 | 0.94 | 1.13 | 2.23 | 0.72 | 0.86 | 0.76 | 0.91 | 0 | 1.13 | 0.93 |
| 4.95 | 0.88 | 0.91 | 2.06 | 0.81 | 0.44 | 1.08 | 1.07 | 0 | 1.16 | 0.73 |
| 5.05 | 0.76 | 0.59 | 1.83 | 0.90 | 0.33 | 1.38 | 1.17 | 0 | 1.31 | 0.59 |
| 5.15 | 0.57 | 0.39 | 1.78 | 0.92 | 0.14 | 1.50 | 1.22 | 0.02 | 1.30 | 0.38 |
| 5.25 | 0.59 | 0.27 | 1.52 | 0.98 | 0.11 | 1.54 | 1.26 | 0.03 | 1.19 | 0.28 |
| 5.35 | 0.34 | 0.18 | 1.25 | 1.00 | 0.10 | 1.47 | 1.17 | 0.05 | 1.22 | 0.22 |
| 5.45 | 0.32 | 0.09 | 0.97 | 1.00 | 0.04 | 1.15 | 1.02 | 0.15 | 1.07 | 0.24 |
| 5.55 | 0.29 | 0.08 | 0.91 | 0.89 | 0.02 | 0.93 | 0.89 | 0.20 | 1.08 | 0.33 |
| 5.65 | 0.27 | 0.06 | 0.71 | 0.87 | 0.04 | 0.68 | 0.71 | 0.42 | 0.96 | 0.41 |
| 5.75 | 0.27 | 0.10 | 0.67 | 0.87 | 0.02 | 0.53 | 0.62 | 0.62 | 0.82 | 0.52 |
| 5.85 | 0.36 | 0.07 | 0.66 | 0.90 | 0.02 | 0.40 | 0.55 | 0.82 | 0.81 | 0.66 |
| 5.95 | 0.34 | 0.11 | 0.78 | 0.96 | 0.04 | 0.29 | 0.61 | 0.91 | 0.76 | 0.77 |

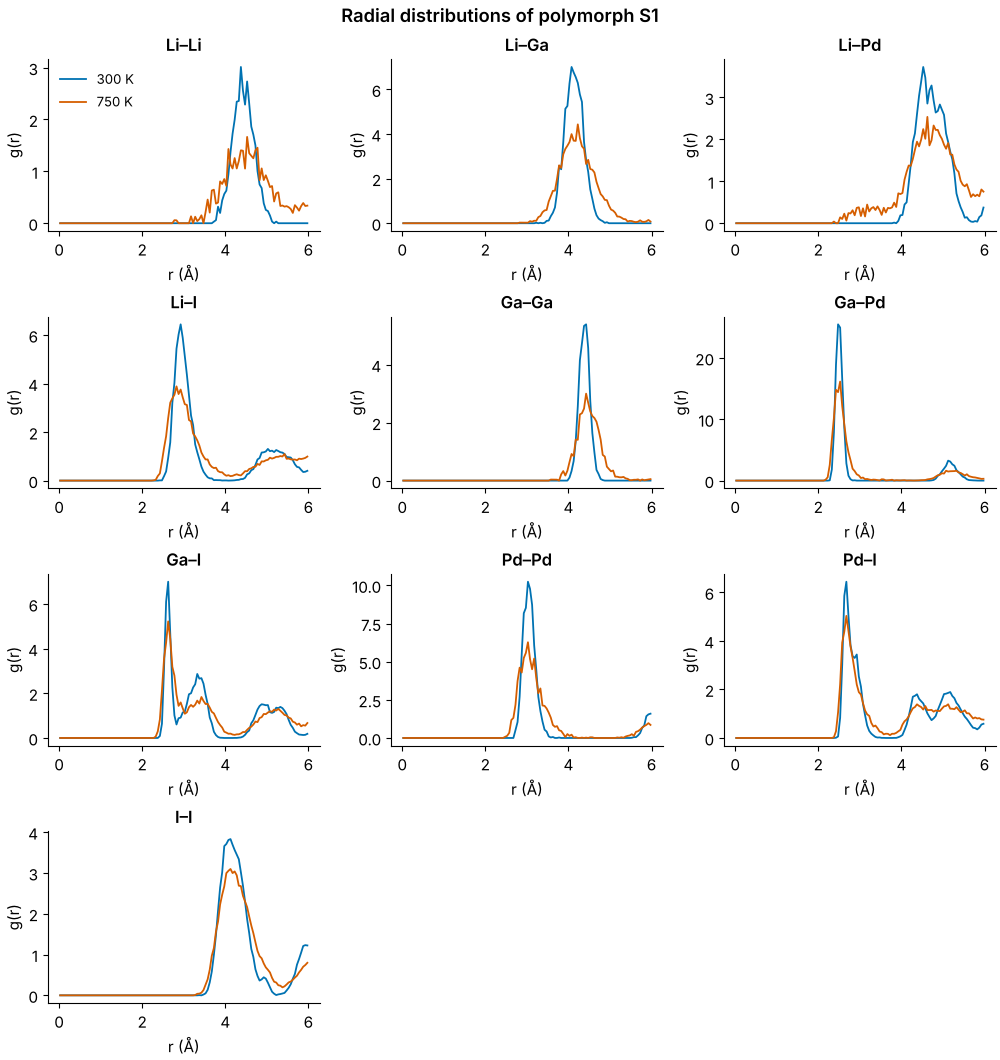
The radial distribution of each pair of elements in polymorph S1, at 300 and 750 K.

The number of neighbours is the integral of 4πr²ρ g(r) out to the minimum after the first peak, on the finer steps. A peak under 0.8 doesn't count, and a pair is left out unless g(r), smoothed, then falls to under 1 and under 0.6 of the peak within the range gathered.

| T (K) | Pair | Peak (Å) | Height | Minimum (Å) | Of the second round the first | Of the first round the second |
| --- | --- | --- | --- | --- | --- | --- |
| 300 | Li–Li | 4.38 | 3.0 | 5.40 | 2.00 | 2.00 |
| 400 | Li–Li | 4.42 | 2.7 | 5.55 | 2.00 | 2.00 |
| 525 | Li–Li | 4.48 | 2.3 | 5.85 | 2.01 | 2.01 |
| 750 | Li–Li | 4.53 | 1.7 | 5.65 | 2.03 | 2.03 |
| 300 | Li–Ga | 4.08 | 7.0 | 5.10 | 4.00 | 4.00 |
| 400 | Li–Ga | 4.08 | 6.3 | 5.40 | 4.00 | 4.00 |
| 750 | Li–Ga | 4.23 | 4.4 | 5.65 | 3.99 | 3.99 |
| 300 | Li–Pd | 4.53 | 3.7 | 5.75 | 4.00 | 4.00 |
| 400 | Li–Pd | 4.53 | 3.0 | 5.75 | 3.99 | 3.99 |
| 525 | Li–Pd | 4.67 | 2.9 | 5.70 | 3.94 | 3.94 |
| 650 | Li–Pd | 4.58 | 3.1 | 5.85 | 4.03 | 4.03 |
| 750 | Li–Pd | 4.78 | 2.3 | 5.80 | 3.95 | 3.95 |
| 300 | Li–I | 2.93 | 6.4 | 4.10 | 6.00 | 1.50 |
| 400 | Li–I | 2.93 | 5.4 | 4.10 | 6.00 | 1.50 |
| 525 | Li–I | 2.88 | 4.8 | 4.10 | 6.00 | 1.50 |
| 650 | Li–I | 2.83 | 4.2 | 4.15 | 6.01 | 1.50 |
| 750 | Li–I | 2.83 | 3.9 | 4.15 | 5.97 | 1.49 |
| 300 | Ga–Ga | 4.42 | 5.4 | 5.00 | 2.00 | 2.00 |
| 400 | Ga–Ga | 4.42 | 5.0 | 5.25 | 2.00 | 2.00 |
| 525 | Ga–Ga | 4.42 | 4.3 | 5.25 | 2.00 | 2.00 |
| 650 | Ga–Ga | 4.48 | 3.5 | 5.45 | 2.00 | 2.00 |
| 750 | Ga–Ga | 4.42 | 3.0 | 5.75 | 1.99 | 1.99 |
| 300 | Ga–Pd | 2.48 | 25.5 | 3.05 | 2.00 | 2.00 |
| 400 | Ga–Pd | 2.48 | 23.6 | 3.35 | 2.00 | 2.00 |
| 525 | Ga–Pd | 2.48 | 19.8 | 3.50 | 2.00 | 2.00 |
| 650 | Ga–Pd | 2.48 | 18.3 | 4.05 | 2.00 | 2.00 |
| 750 | Ga–Pd | 2.53 | 16.1 | 4.30 | 2.00 | 2.00 |
| 300 | Ga–I | 2.62 | 7.0 | 2.90 | 2.16 | 0.54 |
| 400 | Ga–I | 2.62 | 6.1 | 2.90 | 2.20 | 0.55 |
| 750 | Ga–I | 2.62 | 5.2 | 4.25 | 6.02 | 1.51 |
| 300 | Pd–Pd | 3.03 | 10.2 | 3.95 | 2.00 | 2.00 |
| 400 | Pd–Pd | 2.98 | 9.2 | 3.95 | 2.00 | 2.00 |
| 525 | Pd–Pd | 3.03 | 8.1 | 4.10 | 2.00 | 2.00 |
| 650 | Pd–Pd | 3.03 | 6.5 | 4.25 | 2.00 | 2.00 |
| 750 | Pd–Pd | 3.03 | 6.3 | 4.75 | 2.00 | 2.00 |
| 300 | Pd–I | 2.68 | 6.4 | 3.75 | 4.00 | 1.00 |
| 400 | Pd–I | 2.68 | 5.8 | 3.70 | 4.00 | 1.00 |
| 525 | Pd–I | 2.68 | 5.1 | 3.70 | 4.00 | 1.00 |
| 650 | Pd–I | 2.62 | 4.9 | 3.75 | 3.99 | 1.00 |
| 750 | Pd–I | 2.68 | 5.0 | 3.75 | 3.99 | 1.00 |
| 300 | I–I | 4.12 | 3.8 | 5.30 | 12.01 | 12.01 |
| 400 | I–I | 4.17 | 3.6 | 5.30 | 12.01 | 12.01 |
| 525 | I–I | 4.12 | 3.5 | 5.35 | 12.05 | 12.05 |
| 650 | I–I | 4.12 | 3.4 | 5.35 | 12.05 | 12.05 |
| 750 | I–I | 4.12 | 3.1 | 5.40 | 12.10 | 12.10 |

### Vibrational spectra

Each element's spectrum is the power of the Fourier transform of its velocities, in overlapping windows of 4 ps, with the frequencies corrected for the time step. For comparison the 672 harmonic modes of the same box were found at 0 K by finite displacements, up to 8.1 THz, and none is imaginary beyond 0.3i THz. The difference between the two is from expansion and anharmonic motion.

The spectrum of Li in 1/THz, smoothed by a Gaussian of σ = 0.15 THz, up to 9.1 THz and without the empty rows:

| THz | Harmonic | 300 K | 400 K | 525 K | 650 K | 750 K |
| --- | --- | --- | --- | --- | --- | --- |
| 0.12 | 0.001 | 0.000 | 0.000 | 0.000 | 0.001 | 0.004 |
| 0.38 | 0.000 | 0.001 | 0.002 | 0.002 | 0.003 | 0.008 |
| 0.62 | 0.003 | 0.004 | 0.005 | 0.005 | 0.007 | 0.014 |
| 0.88 | 0.005 | 0.008 | 0.008 | 0.009 | 0.011 | 0.021 |
| 1.12 | 0.009 | 0.012 | 0.013 | 0.015 | 0.017 | 0.028 |
| 1.38 | 0.014 | 0.016 | 0.017 | 0.020 | 0.024 | 0.034 |
| 1.62 | 0.016 | 0.020 | 0.021 | 0.024 | 0.031 | 0.039 |
| 1.88 | 0.017 | 0.023 | 0.024 | 0.028 | 0.036 | 0.041 |
| 2.12 | 0.017 | 0.025 | 0.025 | 0.029 | 0.037 | 0.041 |
| 2.38 | 0.015 | 0.023 | 0.024 | 0.026 | 0.035 | 0.041 |
| 2.62 | 0.010 | 0.021 | 0.023 | 0.026 | 0.035 | 0.043 |
| 2.88 | 0.005 | 0.021 | 0.025 | 0.030 | 0.040 | 0.048 |
| 3.12 | 0.002 | 0.025 | 0.031 | 0.037 | 0.049 | 0.056 |
| 3.38 | 0.001 | 0.033 | 0.038 | 0.049 | 0.063 | 0.068 |
| 3.62 | 0.001 | 0.045 | 0.048 | 0.062 | 0.078 | 0.084 |
| 3.88 | 0.001 | 0.061 | 0.066 | 0.079 | 0.099 | 0.103 |
| 4.12 | 0.005 | 0.084 | 0.094 | 0.104 | 0.128 | 0.119 |
| 4.38 | 0.006 | 0.118 | 0.129 | 0.134 | 0.152 | 0.133 |
| 4.62 | 0.020 | 0.160 | 0.167 | 0.158 | 0.160 | 0.150 |
| 4.88 | 0.118 | 0.190 | 0.192 | 0.173 | 0.163 | 0.158 |
| 5.12 | 0.303 | 0.194 | 0.194 | 0.175 | 0.160 | 0.159 |
| 5.38 | 0.347 | 0.184 | 0.179 | 0.171 | 0.154 | 0.159 |
| 5.62 | 0.276 | 0.179 | 0.173 | 0.176 | 0.164 | 0.158 |
| 5.88 | 0.173 | 0.189 | 0.189 | 0.186 | 0.177 | 0.161 |
| 6.12 | 0.198 | 0.208 | 0.200 | 0.192 | 0.185 | 0.166 |
| 6.38 | 0.237 | 0.224 | 0.209 | 0.190 | 0.189 | 0.167 |
| 6.62 | 0.420 | 0.225 | 0.216 | 0.187 | 0.189 | 0.163 |
| 6.88 | 0.439 | 0.223 | 0.208 | 0.194 | 0.181 | 0.162 |
| 7.12 | 0.506 | 0.228 | 0.203 | 0.199 | 0.170 | 0.159 |
| 7.38 | 0.406 | 0.228 | 0.205 | 0.192 | 0.157 | 0.148 |
| 7.62 | 0.150 | 0.206 | 0.192 | 0.174 | 0.144 | 0.134 |
| 7.88 | 0.171 | 0.169 | 0.166 | 0.150 | 0.132 | 0.123 |
| 8.12 | 0.097 | 0.133 | 0.145 | 0.127 | 0.117 | 0.113 |
| 8.38 | 0.010 | 0.105 | 0.116 | 0.108 | 0.104 | 0.101 |
| 8.62 | 0.000 | 0.086 | 0.086 | 0.091 | 0.090 | 0.088 |
| 8.88 | 0.000 | 0.069 | 0.066 | 0.072 | 0.077 | 0.076 |
| 9.12 | 0.000 | 0.053 | 0.051 | 0.061 | 0.064 | 0.066 |

The spectrum of Ga in 1/THz, smoothed by a Gaussian of σ = 0.15 THz, up to 9.1 THz and without the empty rows:

| THz | Harmonic | 300 K | 400 K | 525 K | 650 K | 750 K |
| --- | --- | --- | --- | --- | --- | --- |
| 0.12 | 0.006 | 0.003 | 0.004 | 0.005 | 0.007 | 0.012 |
| 0.38 | 0.009 | 0.028 | 0.026 | 0.030 | 0.038 | 0.048 |
| 0.62 | 0.066 | 0.095 | 0.079 | 0.076 | 0.091 | 0.100 |
| 0.88 | 0.143 | 0.150 | 0.129 | 0.119 | 0.121 | 0.127 |
| 1.12 | 0.167 | 0.149 | 0.146 | 0.134 | 0.116 | 0.133 |
| 1.38 | 0.130 | 0.129 | 0.142 | 0.128 | 0.118 | 0.146 |
| 1.62 | 0.096 | 0.132 | 0.143 | 0.143 | 0.145 | 0.169 |
| 1.88 | 0.126 | 0.164 | 0.160 | 0.166 | 0.168 | 0.175 |
| 2.12 | 0.178 | 0.169 | 0.167 | 0.164 | 0.161 | 0.156 |
| 2.38 | 0.183 | 0.137 | 0.141 | 0.137 | 0.129 | 0.129 |
| 2.62 | 0.132 | 0.099 | 0.105 | 0.102 | 0.100 | 0.104 |
| 2.88 | 0.078 | 0.071 | 0.083 | 0.081 | 0.082 | 0.088 |
| 3.12 | 0.053 | 0.060 | 0.075 | 0.078 | 0.078 | 0.079 |
| 3.38 | 0.038 | 0.070 | 0.075 | 0.078 | 0.080 | 0.077 |
| 3.62 | 0.086 | 0.067 | 0.065 | 0.068 | 0.076 | 0.079 |
| 3.88 | 0.023 | 0.052 | 0.057 | 0.064 | 0.076 | 0.084 |
| 4.12 | 0.025 | 0.056 | 0.071 | 0.078 | 0.095 | 0.098 |
| 4.38 | 0.056 | 0.084 | 0.102 | 0.109 | 0.129 | 0.121 |
| 4.62 | 0.069 | 0.144 | 0.150 | 0.152 | 0.162 | 0.145 |
| 4.88 | 0.250 | 0.189 | 0.185 | 0.182 | 0.182 | 0.170 |
| 5.12 | 0.246 | 0.188 | 0.193 | 0.200 | 0.196 | 0.191 |
| 5.38 | 0.194 | 0.183 | 0.196 | 0.214 | 0.211 | 0.189 |
| 5.62 | 0.138 | 0.188 | 0.194 | 0.213 | 0.209 | 0.181 |
| 5.88 | 0.120 | 0.185 | 0.183 | 0.201 | 0.189 | 0.176 |
| 6.12 | 0.134 | 0.182 | 0.181 | 0.195 | 0.178 | 0.164 |
| 6.38 | 0.125 | 0.204 | 0.203 | 0.189 | 0.172 | 0.149 |
| 6.62 | 0.257 | 0.215 | 0.198 | 0.166 | 0.150 | 0.136 |
| 6.88 | 0.239 | 0.178 | 0.143 | 0.130 | 0.116 | 0.117 |
| 7.12 | 0.226 | 0.121 | 0.095 | 0.093 | 0.088 | 0.097 |
| 7.38 | 0.154 | 0.082 | 0.071 | 0.066 | 0.066 | 0.074 |
| 7.62 | 0.077 | 0.058 | 0.053 | 0.048 | 0.048 | 0.053 |
| 7.88 | 0.103 | 0.039 | 0.038 | 0.035 | 0.037 | 0.039 |
| 8.12 | 0.060 | 0.026 | 0.029 | 0.025 | 0.030 | 0.031 |
| 8.38 | 0.006 | 0.019 | 0.021 | 0.019 | 0.024 | 0.025 |
| 8.62 | 0.000 | 0.013 | 0.014 | 0.015 | 0.019 | 0.020 |
| 8.88 | 0.000 | 0.010 | 0.011 | 0.012 | 0.016 | 0.016 |
| 9.12 | 0.000 | 0.008 | 0.009 | 0.011 | 0.013 | 0.013 |

The spectrum of Pd in 1/THz, smoothed by a Gaussian of σ = 0.15 THz, up to 9.1 THz and without the empty rows:

| THz | Harmonic | 300 K | 400 K | 525 K | 650 K | 750 K |
| --- | --- | --- | --- | --- | --- | --- |
| 0.12 | 0.010 | 0.004 | 0.005 | 0.008 | 0.010 | 0.019 |
| 0.38 | 0.012 | 0.032 | 0.032 | 0.039 | 0.046 | 0.066 |
| 0.62 | 0.074 | 0.103 | 0.091 | 0.091 | 0.107 | 0.131 |
| 0.88 | 0.141 | 0.165 | 0.156 | 0.154 | 0.156 | 0.180 |
| 1.12 | 0.189 | 0.191 | 0.206 | 0.206 | 0.178 | 0.207 |
| 1.38 | 0.196 | 0.203 | 0.229 | 0.223 | 0.195 | 0.228 |
| 1.62 | 0.172 | 0.212 | 0.232 | 0.233 | 0.223 | 0.249 |
| 1.88 | 0.183 | 0.231 | 0.229 | 0.242 | 0.237 | 0.240 |
| 2.12 | 0.226 | 0.218 | 0.211 | 0.215 | 0.206 | 0.201 |
| 2.38 | 0.204 | 0.166 | 0.175 | 0.163 | 0.154 | 0.158 |
| 2.62 | 0.133 | 0.119 | 0.132 | 0.118 | 0.114 | 0.124 |
| 2.88 | 0.089 | 0.085 | 0.093 | 0.087 | 0.092 | 0.104 |
| 3.12 | 0.060 | 0.064 | 0.076 | 0.078 | 0.090 | 0.101 |
| 3.38 | 0.034 | 0.070 | 0.087 | 0.093 | 0.109 | 0.116 |
| 3.62 | 0.085 | 0.096 | 0.112 | 0.118 | 0.148 | 0.144 |
| 3.88 | 0.091 | 0.147 | 0.157 | 0.160 | 0.196 | 0.164 |
| 4.12 | 0.203 | 0.185 | 0.193 | 0.182 | 0.204 | 0.160 |
| 4.38 | 0.223 | 0.176 | 0.187 | 0.170 | 0.192 | 0.153 |
| 4.62 | 0.108 | 0.201 | 0.195 | 0.185 | 0.209 | 0.156 |
| 4.88 | 0.316 | 0.272 | 0.238 | 0.231 | 0.224 | 0.169 |
| 5.12 | 0.392 | 0.326 | 0.271 | 0.259 | 0.207 | 0.183 |
| 5.38 | 0.510 | 0.264 | 0.218 | 0.214 | 0.161 | 0.169 |
| 5.62 | 0.107 | 0.127 | 0.116 | 0.129 | 0.111 | 0.129 |
| 5.88 | 0.011 | 0.058 | 0.064 | 0.078 | 0.079 | 0.090 |
| 6.12 | 0.010 | 0.045 | 0.050 | 0.059 | 0.064 | 0.066 |
| 6.38 | 0.024 | 0.049 | 0.051 | 0.052 | 0.055 | 0.052 |
| 6.62 | 0.065 | 0.049 | 0.049 | 0.045 | 0.045 | 0.044 |
| 6.88 | 0.041 | 0.039 | 0.035 | 0.035 | 0.035 | 0.036 |
| 7.12 | 0.035 | 0.026 | 0.022 | 0.026 | 0.027 | 0.029 |
| 7.38 | 0.021 | 0.017 | 0.016 | 0.019 | 0.021 | 0.023 |
| 7.62 | 0.010 | 0.012 | 0.012 | 0.014 | 0.015 | 0.017 |
| 7.88 | 0.010 | 0.008 | 0.009 | 0.010 | 0.012 | 0.013 |
| 8.12 | 0.006 | 0.006 | 0.007 | 0.008 | 0.010 | 0.010 |
| 8.38 | 0.001 | 0.005 | 0.006 | 0.007 | 0.009 | 0.009 |
| 8.62 | 0.000 | 0.004 | 0.005 | 0.006 | 0.008 | 0.007 |
| 8.88 | 0.000 | 0.003 | 0.004 | 0.006 | 0.007 | 0.006 |
| 9.12 | 0.000 | 0.003 | 0.004 | 0.005 | 0.006 | 0.006 |

The spectrum of I in 1/THz, smoothed by a Gaussian of σ = 0.15 THz, up to 9.1 THz and without the empty rows:

| THz | Harmonic | 300 K | 400 K | 525 K | 650 K | 750 K |
| --- | --- | --- | --- | --- | --- | --- |
| 0.12 | 0.011 | 0.004 | 0.004 | 0.007 | 0.009 | 0.016 |
| 0.38 | 0.011 | 0.029 | 0.031 | 0.039 | 0.047 | 0.069 |
| 0.62 | 0.067 | 0.100 | 0.096 | 0.104 | 0.125 | 0.157 |
| 0.88 | 0.134 | 0.189 | 0.185 | 0.201 | 0.213 | 0.248 |
| 1.12 | 0.231 | 0.288 | 0.288 | 0.314 | 0.294 | 0.329 |
| 1.38 | 0.340 | 0.376 | 0.391 | 0.392 | 0.364 | 0.391 |
| 1.62 | 0.425 | 0.427 | 0.438 | 0.420 | 0.404 | 0.418 |
| 1.88 | 0.442 | 0.437 | 0.411 | 0.414 | 0.415 | 0.405 |
| 2.12 | 0.420 | 0.411 | 0.386 | 0.403 | 0.410 | 0.373 |
| 2.38 | 0.442 | 0.370 | 0.370 | 0.358 | 0.344 | 0.309 |
| 2.62 | 0.332 | 0.282 | 0.287 | 0.252 | 0.236 | 0.217 |
| 2.88 | 0.203 | 0.176 | 0.179 | 0.156 | 0.155 | 0.146 |
| 3.12 | 0.111 | 0.111 | 0.119 | 0.116 | 0.122 | 0.117 |
| 3.38 | 0.056 | 0.100 | 0.107 | 0.107 | 0.114 | 0.110 |
| 3.62 | 0.125 | 0.102 | 0.101 | 0.103 | 0.119 | 0.109 |
| 3.88 | 0.073 | 0.102 | 0.106 | 0.111 | 0.130 | 0.105 |
| 4.12 | 0.130 | 0.100 | 0.104 | 0.100 | 0.102 | 0.085 |
| 4.38 | 0.109 | 0.065 | 0.067 | 0.063 | 0.060 | 0.060 |
| 4.62 | 0.014 | 0.037 | 0.042 | 0.044 | 0.048 | 0.047 |
| 4.88 | 0.032 | 0.043 | 0.045 | 0.046 | 0.049 | 0.044 |
| 5.12 | 0.066 | 0.057 | 0.055 | 0.053 | 0.048 | 0.045 |
| 5.38 | 0.098 | 0.054 | 0.049 | 0.048 | 0.042 | 0.040 |
| 5.62 | 0.030 | 0.034 | 0.033 | 0.035 | 0.032 | 0.032 |
| 5.88 | 0.013 | 0.021 | 0.021 | 0.023 | 0.023 | 0.024 |
| 6.12 | 0.012 | 0.016 | 0.015 | 0.016 | 0.017 | 0.018 |
| 6.38 | 0.008 | 0.013 | 0.013 | 0.013 | 0.013 | 0.014 |
| 6.62 | 0.011 | 0.011 | 0.011 | 0.010 | 0.011 | 0.011 |
| 6.88 | 0.012 | 0.009 | 0.008 | 0.008 | 0.008 | 0.009 |
| 7.12 | 0.012 | 0.006 | 0.006 | 0.006 | 0.006 | 0.007 |
| 7.38 | 0.008 | 0.005 | 0.005 | 0.005 | 0.005 | 0.006 |
| 7.62 | 0.003 | 0.004 | 0.004 | 0.004 | 0.004 | 0.004 |
| 7.88 | 0.004 | 0.003 | 0.003 | 0.003 | 0.003 | 0.004 |
| 8.12 | 0.002 | 0.002 | 0.002 | 0.003 | 0.003 | 0.003 |
| 8.38 | 0.000 | 0.002 | 0.002 | 0.002 | 0.002 | 0.003 |
| 8.62 | 0.000 | 0.001 | 0.001 | 0.002 | 0.002 | 0.002 |
| 8.88 | 0.000 | 0.001 | 0.001 | 0.002 | 0.002 | 0.002 |
| 9.12 | 0.000 | 0.001 | 0.001 | 0.001 | 0.002 | 0.002 |

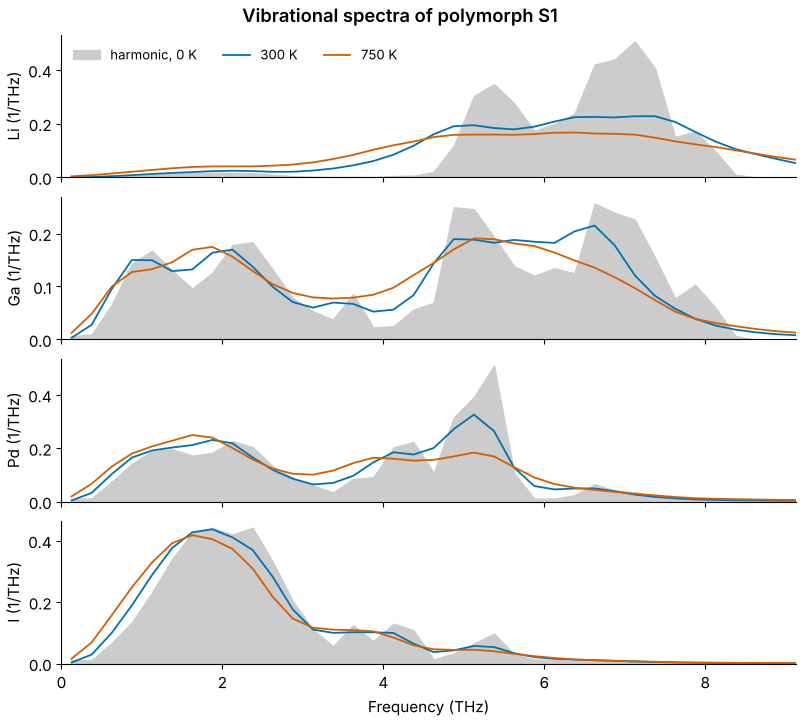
Each element's vibrational spectrum in polymorph S1, from its velocities at 300 and 750 K, over the harmonic spectrum of the same box at 0 K (grey). Each curve has an area of 1.

Each element's mean frequency is the first moment of its spectrum before smoothing, from 0.2 THz to a quarter above the highest harmonic mode. Broad tails count in it, so it can rise while the peaks fall. The table has it in THz, with the error from the scatter between parts of the run, and its change from the harmonic one.

| Element | Harmonic | 300 K | 400 K | 525 K | 650 K | 750 K |
| --- | --- | --- | --- | --- | --- | --- |
| Li | 6.35 | 6.24 ± 0.03 (−1.8%) | 6.20 ± 0.02 (−2.5%) | 6.15 ± 0.03 (−3.1%) | 5.98 ± 0.02 (−5.8%) | 5.87 ± 0.04 (−7.5%) |
| Ga | 4.58 | 4.41 ± 0.03 (−3.8%) | 4.37 ± 0.06 (−4.6%) | 4.38 ± 0.03 (−4.4%) | 4.36 ± 0.08 (−4.9%) | 4.24 ± 0.05 (−7.4%) |
| Pd | 3.65 | 3.53 ± 0.02 (−3.3%) | 3.46 ± 0.02 (−5.2%) | 3.48 ± 0.01 (−4.7%) | 3.49 ± 0.08 (−4.4%) | 3.34 ± 0.02 (−8.4%) |
| I | 2.48 | 2.39 ± 0.02 (−3.6%) | 2.40 ± 0.01 (−3.4%) | 2.38 ± 0.01 (−4.1%) | 2.39 ± 0.02 (−3.8%) | 2.30 ± 0.01 (−7.1%) |

## Ion migration in LiGaPdI4, polymorph S1

Barriers to a vacancy's hops by the climbing-image nudged elastic band, and its diffusion by molecular dynamics, in a learned interatomic potential that is given the cell's charge. It asks whether any ion moves easily enough to conduct. Only single vacancies are followed. Interstitials, the cost of making a vacancy, its trapping by dopants, grain boundaries and electronic conduction are left out, and the nuclei are classical. Runs with vacancies were made only for Li, which needn't be the most mobile ion. No barrier was checked in DFT.

Polymorph S1 has several orderings. Only S1 was run, and it stands for orderings that have 100% of the weight at 300 K. No run is long enough for the orderings to come to equilibrium, so each keeps the one that it began with unless atoms are seen to move.

### The cell

The hops below are between the numbered atoms of the cell as the potential relaxed it.

Relaxed again in the learned potential, the cell has 28 atoms, with a = 8.351, b = 8.351 and c = 11.895 Å, α = 90.0°, β = 90.0° and γ = 90.0°. Its volume is 29.630 Å³ per atom, 3.7% less than in r²SCAN+rVV10. This is the smallest cell with its shortest edges, and all directions below refer to it.

(This table is printed above, under “Molecular dynamics of LiGaPdI4, polymorph S1”.)

### Hops of an Li vacancy

Taking out one Li ion leaves a cell of charge -1, by the nominal charges, and that was given to the potential. The box was 2×2×1 cells, with 112 sites and a width of 11.9 Å. All energies are differences at one charge. In P4_322 the cell's 4 Li sites are of 1 kind, with 1 distinct hop of up to 6.5 Å. All were calculated. A longer hop, or a way through another element's sites, can be easier, so the barriers below are upper bounds in that respect.

For each hop both ends were relaxed, and a band of seven images between them was relaxed with its highest image climbing to the saddle, until no nudged force was over 0.03 eV/Å. Each band follows, with the moving ion's fractional coordinates. Energies are measured from the lowest point of all the bands, which is the vacancy's lowest form and can lie between two sites. A band can settle on a ridge or fail to converge, so those that failed, and those within 0.25 eV of the highest crossing, were tried twice more from other starts. The lowest is kept.

Hop 1 takes the ion from the site of atom 4 in cell [0 −1 1] to that of atom 2. At the highest image its neighbours are I at 2.62, I at 2.63, I at 2.75, I at 3.14, Ga at 4.42, Ga at 4.48 Å. The tries that converged had saddles at 0.497, 0.497 and 0.497 eV.

| Path (Å) | x | y | z | Energy (eV) |
| --- | --- | --- | --- | --- |
| 0.00 | 0.009 | -0.269 | 0.994 | 0.000 |
| 0.78 | 0.007 | -0.208 | 0.963 | 0.125 |
| 1.56 | 0.008 | -0.134 | 0.930 | 0.409 |
| 2.33 | 0.014 | -0.060 | 0.895 | 0.497 |
| 2.98 | 0.040 | -0.017 | 0.865 | 0.490 |
| 3.63 | 0.100 | -0.009 | 0.836 | 0.482 |
| 4.27 | 0.162 | -0.006 | 0.807 | 0.309 |
| 4.92 | 0.224 | -0.007 | 0.780 | 0.076 |
| 5.58 | 0.270 | -0.009 | 0.757 | 0.000 |

A hop's forward barrier is its saddle less its start, and its backward one the saddle less its end. The last column is the furthest that any other atom ends from where it began, which is large when the hop rearranges its surroundings.

| Hop | Length (Å) | Start (eV) | Saddle (eV) | End (eV) | Forward (eV) | Back (eV) | Steps | Others move (Å) |
| --- | --- | --- | --- | --- | --- | --- | --- | --- |
| 1 | 4.38 | 0.000 | 0.497 | 0.000 | 0.496 | 0.497 | 45 | 0.13 |

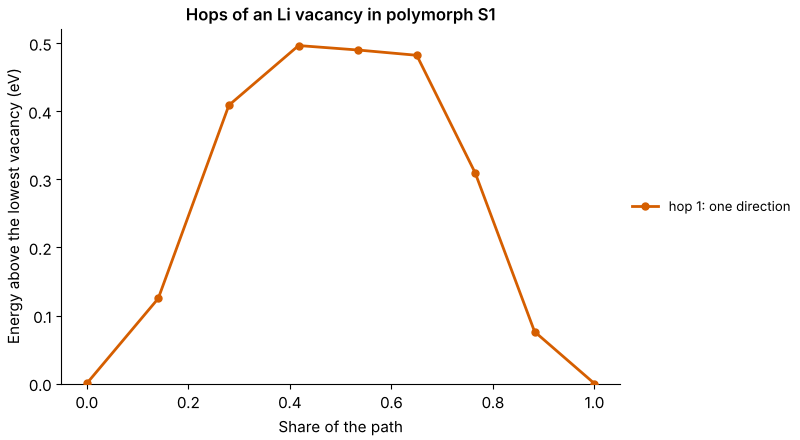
The energy along 1 hop of an Li vacancy in polymorph S1, with a point for each image of the band.

The ends also give a vacancy's energy on each kind of site. Where the lowest and highest differ, the vacancy can relax in more than one way.

| Atoms | Lowest end (eV) | Highest end (eV) |
| --- | --- | --- |
| 1, 2, 3 and 4 | 0.000 | 0.000 |

An easy hop may only rattle a vacancy between two sites. So the hops and their copies under the symmetry were added in order of their saddles, until they joined a site to its own image in another cell. That saddle, measured from the lowest vacancy, is the barrier to crossing the crystal.

| Crosses | Barrier (eV) | Set by hop |
| --- | --- | --- |
| along [0 0 1] | 0.497 | 1 |

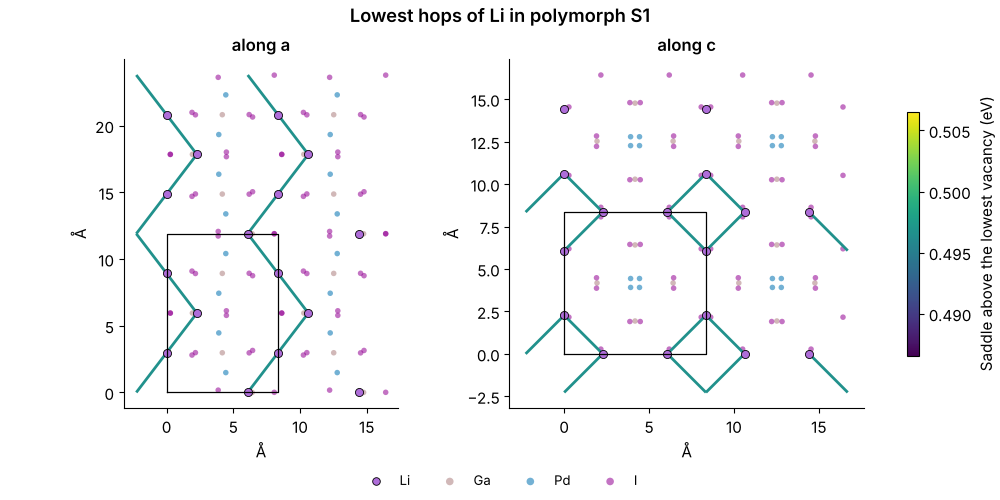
The Li sites of polymorph S1 (outlined) and the hops between them whose saddles lie at most 0.50 eV above the lowest vacancy, drawn as straight lines and coloured by that height. They cross the crystal along [0 0 1]. The black outline is the smallest cell (a, b, c = 8.35, 8.35, 11.89 Å; α, β, γ = 90°, 90°, 90°), whose axes needn't be the conventional cell's. Hops that overlap in projection may lie at different depths.

A vacancy's strain and charge reach its images, so the limiting hop was found again in 2×2×2 cells (224 sites, 16.7 Å wide). The largest of the changes in a hop's forward barrier, its backward barrier and its saddle's height above the band's lowest point is taken as the error, or 0.01 eV if it's less.

| Hop | The band's energies in the larger box (eV) | Forward and back there (eV) | In the first box (eV) |
| --- | --- | --- | --- |
| 1 | 0.000, 0.123, 0.386, 0.469, 0.463, 0.451, 0.287, 0.073, 0.001 | 0.469, 0.469 | 0.496, 0.497 |

An Li vacancy crosses the crystal along [0 0 1] over 0.50 ± 0.03 eV. The error is the change in the limiting hop's own barrier in a larger box,
  though a way in more directions may need an earlier row's hop too, and share its error. It leaves out any change in that hop's height above the lowest vacancy, and the potential's own error. No chain of the hops tried crosses it in another direction.

With no vacancies put in, no diffusion of Li through the framework was resolved in 40 ps at up to 750 K.

### Hops of an I vacancy

Taking out one I ion leaves a cell of charge +1, by the nominal charges, and that was given to the potential. The box was 2×2×1 cells, with 112 sites and a width of 11.9 Å. All energies are differences at one charge. In P4_322 the cell's 16 I sites are of 2 kinds, with 24 distinct hops of up to 6.5 Å. The shortest, and any others needed to join the sites, were calculated, 16 in all. A longer hop, or a way through another element's sites, can be easier, so the barriers below are upper bounds in that respect.

For each hop both ends were relaxed, and a band of seven images between them was relaxed with its highest image climbing to the saddle, until no nudged force was over 0.03 eV/Å. Each band follows, with the moving ion's fractional coordinates. Energies are measured from the lowest point of all the bands, which is the vacancy's lowest form and can lie between two sites. A band can settle on a ridge or fail to converge, so those that failed, and those within 0.25 eV of the highest crossing, were tried twice more from other starts. The lowest is kept.

Hop 1 takes the ion from the site of atom 28 in cell [0 0 0] to that of atom 18. At the highest image its neighbours are Pd at 2.62, Pd at 3.02, Pd at 3.07, I at 3.76, I at 3.77, Ga at 4.15 Å. The tries that converged had saddles at 1.067, 1.066 and 1.065 eV.

| Path (Å) | x | y | z | Energy (eV) |
| --- | --- | --- | --- | --- |
| 0.00 | 0.757 | 0.456 | 0.978 | 0.087 |
| 0.61 | 0.738 | 0.435 | 0.963 | 0.165 |
| 1.23 | 0.712 | 0.404 | 0.942 | 0.451 |
| 1.85 | 0.682 | 0.376 | 0.914 | 0.854 |
| 2.49 | 0.650 | 0.353 | 0.877 | 1.065 |
| 3.11 | 0.628 | 0.323 | 0.840 | 0.900 |
| 3.73 | 0.601 | 0.292 | 0.812 | 0.505 |
| 4.38 | 0.568 | 0.264 | 0.789 | 0.183 |
| 5.02 | 0.545 | 0.243 | 0.771 | 0.089 |

Hop 2 takes the ion from the site of atom 27 in cell [0 −1 0] to that of atom 18. At the highest image its neighbours are Li at 2.57, Ga at 3.39, Ga at 3.44, I at 3.66, I at 3.68, I at 3.89 Å.

| Path (Å) | x | y | z | Energy (eV) |
| --- | --- | --- | --- | --- |
| 0.00 | 0.533 | -0.222 | 0.737 | 0.088 |
| 0.61 | 0.527 | -0.188 | 0.747 | 0.186 |
| 1.22 | 0.525 | -0.131 | 0.756 | 0.650 |
| 1.83 | 0.527 | -0.065 | 0.756 | 1.278 |
| 2.44 | 0.527 | -0.004 | 0.748 | 1.674 |
| 3.06 | 0.527 | 0.061 | 0.741 | 1.264 |
| 3.68 | 0.526 | 0.128 | 0.743 | 0.674 |
| 4.31 | 0.528 | 0.187 | 0.752 | 0.194 |
| 4.93 | 0.533 | 0.223 | 0.763 | 0.088 |

Hop 3 takes the ion from the site of atom 18 in cell [0 0 0] to that of atom 13. At the highest image its neighbours are Ga at 2.55, Li at 3.18, Pd at 3.44, I at 3.67, I at 3.71, I at 3.85 Å. The tries that converged had saddles at 0.347, 0.347 and 0.347 eV.

| Path (Å) | x | y | z | Energy (eV) |
| --- | --- | --- | --- | --- |
| 0.00 | 0.552 | 0.219 | 0.731 | 0.001 |
| 0.60 | 0.574 | 0.206 | 0.703 | 0.032 |
| 1.19 | 0.605 | 0.193 | 0.672 | 0.137 |
| 1.78 | 0.641 | 0.174 | 0.638 | 0.273 |
| 2.36 | 0.675 | 0.142 | 0.608 | 0.347 |
| 2.84 | 0.698 | 0.111 | 0.582 | 0.283 |
| 3.31 | 0.716 | 0.084 | 0.556 | 0.184 |
| 3.78 | 0.730 | 0.062 | 0.532 | 0.110 |
| 4.24 | 0.738 | 0.047 | 0.514 | 0.087 |

Hop 4 takes the ion from the site of atom 28 in cell [−1 0 0] to that of atom 16. At the highest image its neighbours are Li at 2.82, Ga at 3.25, Pd at 3.36, I at 3.60, I at 3.75, I at 3.75 Å. The tries that converged had saddles at 1.532, 1.532 and 1.533 eV.

| Path (Å) | x | y | z | Energy (eV) |
| --- | --- | --- | --- | --- |
| 0.00 | -0.230 | 0.463 | 0.981 | 0.001 |
| 0.79 | -0.219 | 0.460 | 0.961 | 0.123 |
| 1.60 | -0.181 | 0.456 | 0.918 | 0.897 |
| 2.43 | -0.124 | 0.443 | 0.879 | 1.532 |
| 3.14 | -0.076 | 0.413 | 0.844 | 1.175 |
| 3.84 | -0.043 | 0.367 | 0.810 | 0.772 |
| 4.54 | -0.011 | 0.321 | 0.781 | 0.387 |
| 5.24 | 0.017 | 0.282 | 0.758 | 0.136 |
| 5.95 | 0.031 | 0.260 | 0.751 | 0.089 |

Hop 5 takes the ion from the site of atom 21 in cell [0 0 0] to that of atom 14. At the highest image its neighbours are Li at 2.68, Li at 2.69, Ga at 3.24, Ga at 3.26, Pd at 3.69, I at 3.81 Å. The tries that converged had saddles at 0.928, 0.928 and 0.929 eV.

| Path (Å) | x | y | z | Energy (eV) |
| --- | --- | --- | --- | --- |
| 0.00 | 0.048 | 0.759 | 0.768 | 0.001 |
| 0.60 | 0.069 | 0.774 | 0.787 | 0.065 |
| 1.22 | 0.103 | 0.787 | 0.813 | 0.293 |
| 1.81 | 0.142 | 0.802 | 0.843 | 0.645 |
| 2.41 | 0.173 | 0.825 | 0.875 | 0.928 |
| 3.02 | 0.197 | 0.857 | 0.907 | 0.652 |
| 3.64 | 0.211 | 0.897 | 0.938 | 0.291 |
| 4.25 | 0.225 | 0.931 | 0.964 | 0.068 |
| 4.86 | 0.241 | 0.952 | 0.982 | 0.001 |

Hop 6 takes the ion from the site of atom 23 in cell [0 0 0] to that of atom 13. At the highest image its neighbours are Ga at 2.46, I at 3.55, I at 3.55, Li at 3.63, Li at 3.64, I at 3.86 Å. The tries that converged had saddles at 0.352, 0.351 and 0.351 eV.

| Path (Å) | x | y | z | Energy (eV) |
| --- | --- | --- | --- | --- |
| 0.00 | 0.261 | 0.020 | 0.496 | 0.001 |
| 0.63 | 0.303 | 0.012 | 0.501 | 0.042 |
| 1.26 | 0.360 | 0.005 | 0.505 | 0.142 |
| 1.90 | 0.426 | 0.002 | 0.505 | 0.277 |
| 2.54 | 0.498 | 0.000 | 0.500 | 0.351 |
| 3.17 | 0.569 | 0.002 | 0.495 | 0.284 |
| 3.81 | 0.636 | 0.005 | 0.494 | 0.150 |
| 4.44 | 0.695 | 0.011 | 0.497 | 0.046 |
| 5.08 | 0.737 | 0.019 | 0.503 | 0.002 |

Hop 7 takes the ion from the site of atom 17 in cell [0 −1 0] to that of atom 13. At the highest image its neighbours are Li at 2.73, I at 3.53, Pd at 3.55, I at 3.76, I at 3.82, Ga at 3.90 Å. The tries that converged had saddles at 1.487, 1.487 and 1.489 eV.

| Path (Å) | x | y | z | Energy (eV) |
| --- | --- | --- | --- | --- |
| 0.00 | 0.772 | -0.461 | 0.511 | 0.001 |
| 0.70 | 0.760 | -0.408 | 0.501 | 0.126 |
| 1.39 | 0.742 | -0.343 | 0.488 | 0.463 |
| 2.08 | 0.725 | -0.278 | 0.476 | 0.823 |
| 2.76 | 0.709 | -0.208 | 0.470 | 1.120 |
| 3.46 | 0.716 | -0.135 | 0.479 | 1.487 |
| 4.18 | 0.709 | -0.067 | 0.485 | 0.997 |
| 4.91 | 0.720 | -0.004 | 0.493 | 0.264 |
| 5.64 | 0.742 | 0.034 | 0.501 | 0.087 |

Hop 8 takes the ion from the site of atom 17 in cell [0 0 0] to that of atom 13. At the highest image its neighbours are Ga at 2.59, Li at 2.81, Pd at 3.34, I at 3.67, I at 3.72, Pd at 3.77 Å. The tries that converged had saddles at 0.648, 0.649 and 0.649 eV.

| Path (Å) | x | y | z | Energy (eV) |
| --- | --- | --- | --- | --- |
| 0.00 | 0.765 | 0.536 | 0.515 | 0.001 |
| 0.71 | 0.762 | 0.510 | 0.519 | 0.037 |
| 1.42 | 0.750 | 0.453 | 0.522 | 0.179 |
| 2.14 | 0.733 | 0.387 | 0.521 | 0.346 |
| 2.86 | 0.733 | 0.315 | 0.530 | 0.554 |
| 3.59 | 0.740 | 0.232 | 0.535 | 0.648 |
| 4.34 | 0.744 | 0.153 | 0.522 | 0.469 |
| 5.09 | 0.740 | 0.088 | 0.507 | 0.184 |
| 5.82 | 0.738 | 0.048 | 0.501 | 0.089 |

Hop 9 takes the ion from the site of atom 27 in cell [0 0 0] to that of atom 14. At the highest image its neighbours are Ga at 2.55, Li at 2.83, Pd at 3.22, Li at 3.48, I at 3.64, I at 3.73 Å. The tries that converged had saddles at 0.609, 0.609 and 0.609 eV.

| Path (Å) | x | y | z | Energy (eV) |
| --- | --- | --- | --- | --- |
| 0.00 | 0.539 | 0.775 | 0.736 | 0.001 |
| 0.77 | 0.530 | 0.783 | 0.762 | 0.096 |
| 1.54 | 0.512 | 0.790 | 0.801 | 0.267 |
| 2.32 | 0.472 | 0.803 | 0.837 | 0.337 |
| 3.11 | 0.413 | 0.817 | 0.875 | 0.469 |
| 3.91 | 0.361 | 0.853 | 0.914 | 0.609 |
| 5.02 | 0.317 | 0.928 | 0.965 | 0.345 |
| 6.15 | 0.269 | 0.972 | 0.996 | 0.213 |
| 7.30 | 0.266 | 0.963 | 0.992 | 0.087 |

Hop 10 takes the ion from the site of atom 28 in cell [−1 0 0] to that of atom 21. At the highest image its neighbours are Li at 2.64, Pd at 3.11, Ga at 3.33, I at 3.71, I at 3.74, I at 3.82 Å. The tries that converged had saddles at 1.355, 1.354 and 1.354 eV.

| Path (Å) | x | y | z | Energy (eV) |
| --- | --- | --- | --- | --- |
| 0.00 | -0.228 | 0.465 | 0.988 | 0.001 |
| 0.73 | -0.220 | 0.487 | 0.972 | 0.056 |
| 1.47 | -0.202 | 0.529 | 0.931 | 0.492 |
| 2.22 | -0.174 | 0.562 | 0.884 | 1.012 |
| 2.96 | -0.131 | 0.591 | 0.845 | 1.354 |
| 3.72 | -0.076 | 0.620 | 0.815 | 0.898 |
| 4.47 | -0.032 | 0.664 | 0.789 | 0.458 |
| 5.22 | 0.009 | 0.709 | 0.766 | 0.168 |
| 5.99 | 0.034 | 0.740 | 0.751 | 0.088 |

Hop 11 takes the ion from the site of atom 15 in cell [0 −1 0] to that of atom 13. At the highest image its neighbours are Li at 2.59, Li at 2.82, I at 3.66, I at 3.75, I at 3.78, Ga at 4.02 Å. The tries that converged had saddles at 1.455, 1.472 and 1.475 eV.

| Path (Å) | x | y | z | Energy (eV) |
| --- | --- | --- | --- | --- |
| 0.00 | 0.965 | -0.256 | 0.246 | 0.000 |
| 0.76 | 0.951 | -0.237 | 0.268 | 0.083 |
| 1.53 | 0.928 | -0.213 | 0.306 | 0.399 |
| 2.29 | 0.915 | -0.175 | 0.343 | 1.138 |
| 3.05 | 0.916 | -0.127 | 0.375 | 1.455 |
| 3.92 | 0.870 | -0.082 | 0.423 | 1.316 |
| 4.78 | 0.812 | -0.031 | 0.458 | 0.940 |
| 5.63 | 0.758 | 0.017 | 0.481 | 0.198 |
| 6.49 | 0.744 | 0.036 | 0.499 | 0.000 |

Hop 12 takes the ion from the site of atom 24 in cell [−1 0 1] to that of atom 14. At the highest image its neighbours are Li at 2.64, Li at 2.85, Li at 2.94, I at 3.82, I at 3.83, I at 3.85 Å. The tries that converged had saddles at 1.397, 1.397 and 1.398 eV.

| Path (Å) | x | y | z | Energy (eV) |
| --- | --- | --- | --- | --- |
| 0.00 | -0.258 | 0.966 | 1.002 | 0.002 |
| 0.81 | -0.224 | 0.966 | 0.995 | 0.200 |
| 1.63 | -0.156 | 0.991 | 0.993 | 0.950 |
| 2.45 | -0.078 | 1.010 | 0.995 | 1.300 |
| 3.29 | -0.005 | 1.016 | 1.000 | 1.397 |
| 4.12 | 0.068 | 1.012 | 1.004 | 1.300 |
| 4.95 | 0.149 | 0.994 | 1.007 | 0.974 |
| 5.79 | 0.220 | 0.966 | 1.005 | 0.235 |
| 6.62 | 0.258 | 0.966 | 0.999 | 0.001 |

Hop 13 takes the ion from the site of atom 28 in cell [0 0 0] to that of atom 27. At the highest image its neighbours are Pd at 2.54, Ga at 3.01, Li at 3.13, I at 3.40, Pd at 3.53, I at 3.72 Å. The tries that converged had saddles at 0.809, 0.810 and 0.808 eV.

| Path (Å) | x | y | z | Energy (eV) |
| --- | --- | --- | --- | --- |
| 0.00 | 0.778 | 0.466 | 0.983 | 0.087 |
| 0.70 | 0.771 | 0.497 | 0.962 | 0.178 |
| 1.40 | 0.768 | 0.534 | 0.922 | 0.527 |
| 2.09 | 0.756 | 0.572 | 0.876 | 0.748 |
| 2.77 | 0.728 | 0.613 | 0.835 | 0.808 |
| 3.48 | 0.681 | 0.649 | 0.799 | 0.699 |
| 4.21 | 0.627 | 0.694 | 0.771 | 0.418 |
| 4.94 | 0.575 | 0.737 | 0.749 | 0.159 |
| 5.67 | 0.546 | 0.765 | 0.735 | 0.089 |

Hop 14 takes the ion from the site of atom 27 in cell [0 0 0] to that of atom 18. At the highest image its neighbours are Pd at 2.53, Pd at 2.53, Ga at 3.28, I at 3.44, I at 3.45, I at 3.88 Å. The tries that converged had saddles at 0.809, 0.809 and 0.809 eV.

| Path (Å) | x | y | z | Energy (eV) |
| --- | --- | --- | --- | --- |
| 0.00 | 0.545 | 0.767 | 0.732 | 0.087 |
| 0.75 | 0.574 | 0.725 | 0.741 | 0.216 |
| 1.50 | 0.610 | 0.662 | 0.747 | 0.508 |
| 2.26 | 0.634 | 0.586 | 0.749 | 0.725 |
| 3.00 | 0.642 | 0.504 | 0.750 | 0.809 |
| 3.75 | 0.636 | 0.421 | 0.751 | 0.738 |
| 4.51 | 0.613 | 0.344 | 0.753 | 0.531 |
| 5.28 | 0.577 | 0.279 | 0.759 | 0.234 |
| 6.04 | 0.545 | 0.233 | 0.768 | 0.089 |

Hop 15 takes the ion from the site of atom 23 in cell [1 1 0] to that of atom 15. At the highest image its neighbours are Li at 2.80, Li at 2.81, I at 3.62, I at 3.63, I at 3.74, I at 3.75 Å. The tries that converged had saddles at 1.524, 1.524 and 1.524 eV.

| Path (Å) | x | y | z | Energy (eV) |
| --- | --- | --- | --- | --- |
| 0.00 | 1.260 | 1.035 | 0.500 | 0.001 |
| 0.83 | 1.237 | 1.024 | 0.479 | 0.147 |
| 1.67 | 1.182 | 0.987 | 0.448 | 1.100 |
| 2.51 | 1.124 | 0.949 | 0.415 | 1.502 |
| 3.35 | 1.080 | 0.912 | 0.371 | 1.524 |
| 4.15 | 1.047 | 0.869 | 0.330 | 1.481 |
| 4.96 | 1.010 | 0.812 | 0.299 | 1.040 |
| 5.78 | 0.975 | 0.760 | 0.269 | 0.127 |
| 6.59 | 0.965 | 0.740 | 0.249 | 0.001 |

Hop 16 takes the ion from the site of atom 26 in cell [0 0 0] to that of atom 17. At the highest image its neighbours are Pd at 2.48, Ga at 2.59, Ga at 3.17, Li at 3.34, I at 3.37, Li at 3.41 Å. The tries that converged had saddles at 1.198 and 1.199 eV.

| Path (Å) | x | y | z | Energy (eV) |
| --- | --- | --- | --- | --- |
| 0.00 | 0.477 | 0.217 | 0.235 | 0.088 |
| 1.10 | 0.500 | 0.233 | 0.228 | 0.217 |
| 2.21 | 0.551 | 0.275 | 0.243 | 0.317 |
| 3.32 | 0.624 | 0.321 | 0.283 | 0.823 |
| 4.42 | 0.703 | 0.364 | 0.344 | 1.198 |
| 5.45 | 0.751 | 0.435 | 0.397 | 0.885 |
| 6.47 | 0.777 | 0.500 | 0.443 | 0.325 |
| 7.50 | 0.786 | 0.530 | 0.480 | 0.175 |
| 8.52 | 0.782 | 0.523 | 0.514 | 0.089 |

A hop's forward barrier is its saddle less its start, and its backward one the saddle less its end. The last column is the furthest that any other atom ends from where it began, which is large when the hop rearranges its surroundings.

| Hop | Length (Å) | Start (eV) | Saddle (eV) | End (eV) | Forward (eV) | Back (eV) | Steps | Others move (Å) |
| --- | --- | --- | --- | --- | --- | --- | --- | --- |
| 1 | 3.83 | 0.087 | 1.065 | 0.089 | 0.977 | 0.976 | 61 | 0.33 |
| 2 | 3.83 | 0.088 | 1.674 | 0.088 | 1.586 | 1.586 | 68 | 0.42 |
| 3 | 3.94 | 0.001 | 0.347 | 0.087 | 0.346 | 0.260 | 48 | 0.68 |
| 4 | 3.95 | 0.001 | 1.532 | 0.089 | 1.531 | 1.443 | 86 | 0.67 |
| 5 | 3.98 | 0.001 | 0.928 | 0.001 | 0.927 | 0.926 | 49 | 0.72 |
| 6 | 4.03 | 0.001 | 0.351 | 0.002 | 0.350 | 0.348 | 50 | 1.17 |
| 7 | 4.16 | 0.001 | 1.487 | 0.087 | 1.486 | 1.399 | 71 | 0.66 |
| 8 | 4.21 | 0.001 | 0.648 | 0.089 | 0.647 | 0.560 | 57 | 0.57 |
| 9 | 4.23 | 0.001 | 0.609 | 0.087 | 0.608 | 0.521 | 126 | 0.61 |
| 10 | 4.24 | 0.001 | 1.354 | 0.088 | 1.352 | 1.266 | 57 | 0.64 |
| 11 | 4.28 | 0.000 | 1.455 | 0.000 | 1.455 | 1.455 | 84 | 0.66 |
| 12 | 4.32 | 0.002 | 1.397 | 0.001 | 1.395 | 1.396 | 83 | 0.67 |
| 13 | 4.40 | 0.087 | 0.808 | 0.089 | 0.721 | 0.720 | 60 | 0.45 |
| 14 | 4.55 | 0.087 | 0.809 | 0.089 | 0.721 | 0.720 | 45 | 0.45 |
| 15 | 4.57 | 0.001 | 1.524 | 0.001 | 1.523 | 1.523 | 46 | 0.64 |
| 16 | 4.93 | 0.088 | 1.198 | 0.089 | 1.111 | 1.109 | 72 | 0.50 |

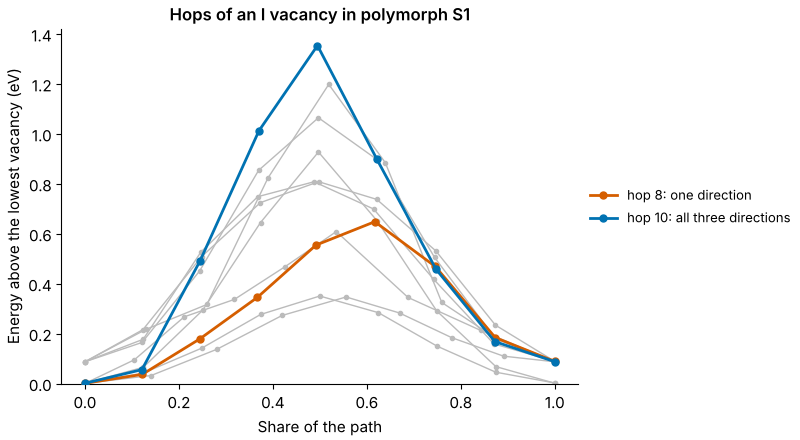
The energy along the ten lowest hops of an I vacancy in polymorph S1, with a point for each image of the band. The coloured ones are those that first open a way across the crystal.

The ends also give a vacancy's energy on each kind of site. Where the lowest and highest differ, the vacancy can relax in more than one way.

| Atoms | Lowest end (eV) | Highest end (eV) |
| --- | --- | --- |
| 13, 14, 15, 16, 21, 22, 23 and 24 | 0.000 | 0.002 |
| 17, 18, 19, 20, 25, 26, 27 and 28 | 0.087 | 0.089 |

An easy hop may only rattle a vacancy between two sites. So the hops and their copies under the symmetry were added in order of their saddles, until they joined a site to its own image in another cell. That saddle, measured from the lowest vacancy, is the barrier to crossing the crystal.

| Crosses | Barrier (eV) | Set by hop |
| --- | --- | --- |
| along [0 0 1] | 0.648 | 8 |
| in all three directions | 1.354 | 10 |

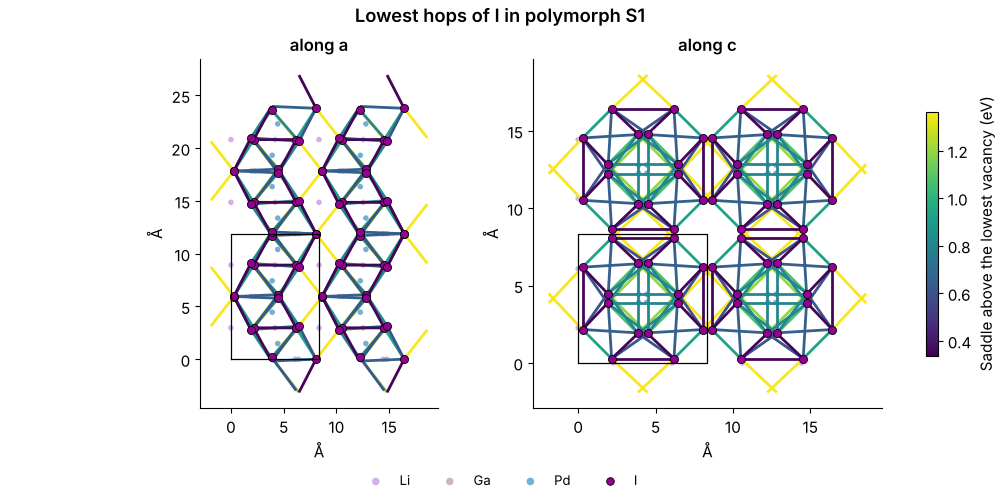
The I sites of polymorph S1 (outlined) and the hops between them whose saddles lie at most 1.35 eV above the lowest vacancy, drawn as straight lines and coloured by that height. They cross the crystal in all three directions. The black outline is the smallest cell (a, b, c = 8.35, 8.35, 11.89 Å; α, β, γ = 90°, 90°, 90°), whose axes needn't be the conventional cell's. Hops that overlap in projection may lie at different depths.

A vacancy's strain and charge reach its images, so the limiting hops were found again in 2×2×2 cells (224 sites, 16.7 Å wide). The largest of the changes in a hop's forward barrier, its backward barrier and its saddle's height above the band's lowest point is taken as the error, or 0.01 eV if it's less.

| Hop | The band's energies in the larger box (eV) | Forward and back there (eV) | In the first box (eV) |
| --- | --- | --- | --- |
| 8 | 0.000, 0.040, 0.178, 0.336, 0.516, 0.611, 0.447, 0.158, 0.047 | 0.611, 0.564 | 0.647, 0.560 |
| 10 | 0.000, 0.064, 0.485, 0.994, 1.321, 0.882, 0.448, 0.147, 0.050 | 1.321, 1.271 | 1.352, 1.266 |

An I vacancy crosses the crystal along [0 0 1] over 0.65 ± 0.04 eV and in all three directions over 1.35 ± 0.03 eV. The error is the change in the limiting hop's own barrier in a larger box,
  though a way in more directions may need an earlier row's hop too, and share its error. It leaves out any change in that hop's height above the lowest vacancy, and the potential's own error.

With no vacancies put in, no diffusion of I through the framework was resolved in 40 ps at up to 750 K.

### Hops of a Ga vacancy

Taking out one Ga ion leaves a cell of charge -1, by the nominal charges, and that was given to the potential. The box was 2×2×1 cells, with 112 sites and a width of 11.9 Å. All energies are differences at one charge. In P4_322 the cell's 4 Ga sites are of 1 kind, with 1 distinct hop of up to 6.5 Å. All were calculated. A longer hop, or a way through another element's sites, can be easier, so the barriers below are upper bounds in that respect.

For each hop both ends were relaxed, and a band of seven images between them was relaxed with its highest image climbing to the saddle, until no nudged force was over 0.03 eV/Å. Each band follows, with the moving ion's fractional coordinates. Energies are measured from the lowest point of all the bands, which is the vacancy's lowest form and can lie between two sites. A band can settle on a ridge or fail to converge, so those that failed, and those within 0.25 eV of the highest crossing, were tried twice more from other starts. The lowest is kept.

Hop 1 takes the ion from the site of atom 7 in cell [0 0 0] to that of atom 5. At the highest image its neighbours are Pd at 2.31, I at 2.50, I at 2.74, I at 2.90, I at 3.22, Li at 3.32 Å. The tries that converged had saddles at 0.991, 0.991 and 0.991 eV.

| Path (Å) | x | y | z | Energy (eV) |
| --- | --- | --- | --- | --- |
| 0.00 | 0.504 | 0.771 | -0.006 | 0.001 |
| 1.01 | 0.542 | 0.770 | 0.031 | 0.285 |
| 2.02 | 0.622 | 0.764 | 0.076 | 0.991 |
| 2.87 | 0.692 | 0.739 | 0.107 | 0.673 |
| 3.72 | 0.729 | 0.710 | 0.133 | 0.621 |
| 4.58 | 0.753 | 0.661 | 0.157 | 0.824 |
| 5.44 | 0.774 | 0.582 | 0.189 | 0.774 |
| 6.29 | 0.770 | 0.528 | 0.229 | 0.155 |
| 7.11 | 0.771 | 0.503 | 0.258 | 0.000 |

A hop's forward barrier is its saddle less its start, and its backward one the saddle less its end. The last column is the furthest that any other atom ends from where it began, which is large when the hop rearranges its surroundings.

| Hop | Length (Å) | Start (eV) | Saddle (eV) | End (eV) | Forward (eV) | Back (eV) | Steps | Others move (Å) |
| --- | --- | --- | --- | --- | --- | --- | --- | --- |
| 1 | 4.35 | 0.001 | 0.991 | 0.000 | 0.990 | 0.991 | 91 | 0.65 |

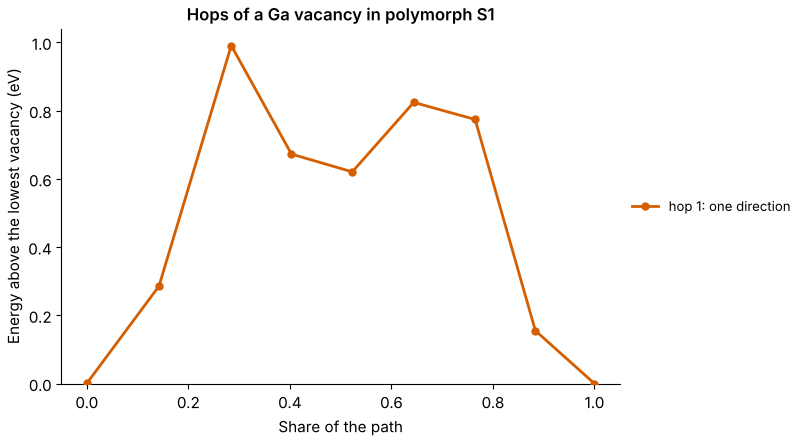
The energy along 1 hop of a Ga vacancy in polymorph S1, with a point for each image of the band.

The ends also give a vacancy's energy on each kind of site. Where the lowest and highest differ, the vacancy can relax in more than one way.

| Atoms | Lowest end (eV) | Highest end (eV) |
| --- | --- | --- |
| 5, 6, 7 and 8 | 0.000 | 0.001 |

An easy hop may only rattle a vacancy between two sites. So the hops and their copies under the symmetry were added in order of their saddles, until they joined a site to its own image in another cell. That saddle, measured from the lowest vacancy, is the barrier to crossing the crystal.

| Crosses | Barrier (eV) | Set by hop |
| --- | --- | --- |
| along [0 0 1] | 0.991 | 1 |

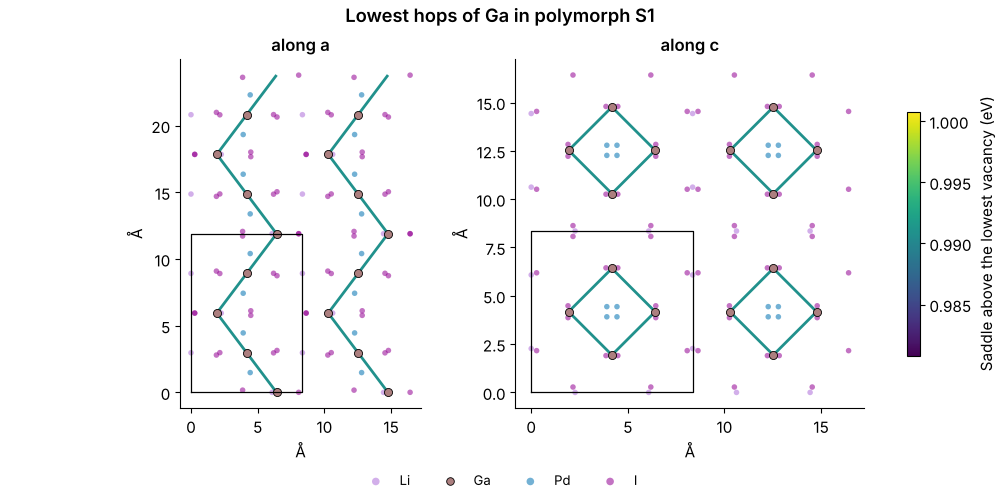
The Ga sites of polymorph S1 (outlined) and the hops between them whose saddles lie at most 0.99 eV above the lowest vacancy, drawn as straight lines and coloured by that height. They cross the crystal along [0 0 1]. The black outline is the smallest cell (a, b, c = 8.35, 8.35, 11.89 Å; α, β, γ = 90°, 90°, 90°), whose axes needn't be the conventional cell's. Hops that overlap in projection may lie at different depths.

A vacancy's strain and charge reach its images, so the limiting hop was found again in 2×2×2 cells (224 sites, 16.7 Å wide). The largest of the changes in a hop's forward barrier, its backward barrier and its saddle's height above the band's lowest point is taken as the error, or 0.01 eV if it's less.

| Hop | The band's energies in the larger box (eV) | Forward and back there (eV) | In the first box (eV) |
| --- | --- | --- | --- |
| 1 | 0.000, 0.140, 0.670, 0.806, 0.586, 0.627, 0.921, 0.259, -0.002 | 0.921, 0.923 | 0.990, 0.991 |

A Ga vacancy crosses the crystal along [0 0 1] over 0.99 ± 0.07 eV. The error is the change in the limiting hop's own barrier in a larger box,
  though a way in more directions may need an earlier row's hop too, and share its error. It leaves out any change in that hop's height above the lowest vacancy, and the potential's own error. No chain of the hops tried crosses it in another direction.

With no vacancies put in, no diffusion of Ga through the framework was resolved in 40 ps at up to 750 K.

### Hops of a Pd vacancy

Taking out one Pd ion leaves a cell of charge -2, by the nominal charges, and that was given to the potential. The box was 2×2×1 cells, with 112 sites and a width of 11.9 Å. All energies are differences at one charge. In P4_322 the cell's 4 Pd sites are of 1 kind, with 2 distinct hops of up to 6.5 Å. All were calculated. A longer hop, or a way through another element's sites, can be easier, so the barriers below are upper bounds in that respect.

For each hop both ends were relaxed, and a band of seven images between them was relaxed with its highest image climbing to the saddle, until no nudged force was over 0.03 eV/Å. Each band follows, with the moving ion's fractional coordinates. Energies are measured from the lowest point of all the bands, which is the vacancy's lowest form and can lie between two sites. A band can settle on a ridge or fail to converge, so those that failed, and those within 0.25 eV of the highest crossing, were tried twice more from other starts. The lowest is kept.

Hop 1 takes the ion from the site of atom 10 in cell [0 0 0] to that of atom 9. At the highest image its neighbours are Ga at 2.37, I at 2.53, I at 2.54, I at 3.48, I at 3.49, I at 3.56 Å. The tries that converged had saddles at 0.642, 0.643 and 0.642 eV.

| Path (Å) | x | y | z | Energy (eV) |
| --- | --- | --- | --- | --- |
| 0.00 | 0.434 | 0.465 | 0.627 | 0.000 |
| 0.60 | 0.444 | 0.488 | 0.647 | 0.040 |
| 1.20 | 0.458 | 0.510 | 0.669 | 0.143 |
| 1.80 | 0.487 | 0.507 | 0.706 | 0.457 |
| 2.38 | 0.500 | 0.500 | 0.750 | 0.642 |
| 2.99 | 0.484 | 0.492 | 0.797 | 0.428 |
| 3.59 | 0.456 | 0.490 | 0.833 | 0.128 |
| 4.18 | 0.443 | 0.513 | 0.854 | 0.035 |
| 4.76 | 0.435 | 0.534 | 0.871 | 0.002 |

A hop's forward barrier is its saddle less its start, and its backward one the saddle less its end. The last column is the furthest that any other atom ends from where it began, which is large when the hop rearranges its surroundings.

| Hop | Length (Å) | Start (eV) | Saddle (eV) | End (eV) | Forward (eV) | Back (eV) | Steps | Others move (Å) |
| --- | --- | --- | --- | --- | --- | --- | --- | --- |
| 1 | 3.02 | 0.000 | 0.642 | 0.002 | 0.642 | 0.641 | 58 | 0.58 |
| 2 | 5.99 | did not converge |  |  |  |  |  |  |

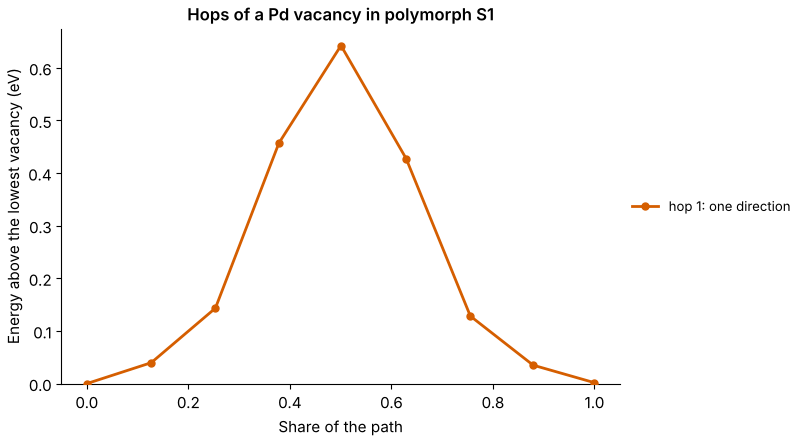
The energy along 1 hop of a Pd vacancy in polymorph S1, with a point for each image of the band.

The ends also give a vacancy's energy on each kind of site. Where the lowest and highest differ, the vacancy can relax in more than one way.

| Atoms | Lowest end (eV) | Highest end (eV) |
| --- | --- | --- |
| 9, 10, 11 and 12 | 0.000 | 0.002 |

An easy hop may only rattle a vacancy between two sites. So the hops and their copies under the symmetry were added in order of their saddles, until they joined a site to its own image in another cell. That saddle, measured from the lowest vacancy, is the barrier to crossing the crystal.

| Crosses | Barrier (eV) | Set by hop |
| --- | --- | --- |
| along [0 0 1] | 0.642 | 1 |

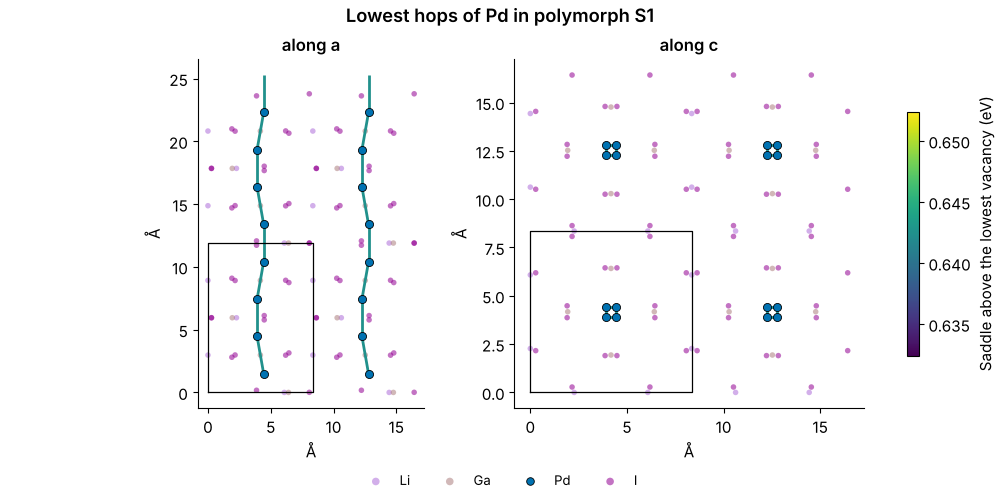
The Pd sites of polymorph S1 (outlined) and the hops between them whose saddles lie at most 0.64 eV above the lowest vacancy, drawn as straight lines and coloured by that height. They cross the crystal along [0 0 1]. The black outline is the smallest cell (a, b, c = 8.35, 8.35, 11.89 Å; α, β, γ = 90°, 90°, 90°), whose axes needn't be the conventional cell's. Hops that overlap in projection may lie at different depths.

A vacancy's strain and charge reach its images, so the limiting hop was found again in 2×2×2 cells (224 sites, 16.7 Å wide). The largest of the changes in a hop's forward barrier, its backward barrier and its saddle's height above the band's lowest point is taken as the error, or 0.01 eV if it's less.

| Hop | The band's energies in the larger box (eV) | Forward and back there (eV) | In the first box (eV) |
| --- | --- | --- | --- |
| 1 | 0.000, 0.061, 0.256, 0.480, 0.635, 0.493, 0.271, 0.068, 0.000 | 0.635, 0.635 | 0.642, 0.641 |

A Pd vacancy crosses the crystal along [0 0 1] over 0.64 ± 0.01 eV. The error is the change in the limiting hop's own barrier in a larger box,
  though a way in more directions may need an earlier row's hop too, and share its error. It leaves out any change in that hop's height above the lowest vacancy, and the potential's own error. No chain of the hops tried crosses it in another direction. Of the 2 bands, 1 did not converge and is left out, so an easier way may exist.

With no vacancies put in, no diffusion of Pd through the framework was resolved in 40 ps at up to 750 K.

### Diffusion of Li with vacancies

A perfect crystal this small has no vacancies, so 1 of its 32 Li ions was taken out, at random, and the cell was given a charge of -1. That stands for a doped sample whose dopants don't trap the vacancies. Each run had the lattice of the perfect crystal at its temperature, settled for 10 ps and was followed for 120 ps. D is a sixth of the slope of the mean squared displacement, between a tenth and four tenths of the run, with an error from resampling the ions. A hop is a move of over 1.8 Å in 2 ps. A run counts if under a tenth of the other atoms ended over 2 Å from where they began, and either D is over three times its error with ten ions beyond 2 Å, or over twice its error with five beyond 6 Å.

| Time (ps) | 540 K (Å²) | 590 K (Å²) | 640 K (Å²) | 700 K (Å²) | 750 K (Å²) |
| --- | --- | --- | --- | --- | --- |
| 0.1 | 0.532 | 0.598 | 0.657 | 0.743 | 0.791 |
| 0.2 | 0.484 | 0.551 | 0.639 | 0.778 | 0.875 |
| 0.3 | 0.582 | 0.659 | 0.756 | 0.926 | 1.056 |
| 0.6 | 0.545 | 0.630 | 0.743 | 0.960 | 1.167 |
| 1.1 | 0.541 | 0.614 | 0.746 | 0.993 | 1.280 |
| 2.0 | 0.536 | 0.594 | 0.748 | 1.032 | 1.408 |
| 3.6 | 0.562 | 0.619 | 0.769 | 1.160 | 1.669 |
| 6.6 | 0.586 | 0.617 | 0.773 | 1.272 | 2.099 |
| 12.0 | 0.647 | 0.606 | 0.755 | 1.320 | 2.772 |
| 18.0 | 0.675 | 0.638 | 0.745 | 1.336 | 3.609 |
| 24.0 | 0.692 | 0.624 | 0.750 | 1.225 | 4.535 |
| 30.0 | 0.627 | 0.594 | 0.783 | 1.305 | 5.466 |
| 36.0 | 0.701 | 0.661 | 0.731 | 1.304 | 6.410 |
| 42.0 | 0.710 | 0.647 | 0.761 | 1.425 | 6.977 |
| 48.0 | 0.756 | 0.621 | 0.785 | 1.349 | 7.882 |

| T (K) | Hops | Ions beyond 2 Å | Beyond 6 Å | Other atoms moved (%) | D (cm²/s) |
| --- | --- | --- | --- | --- | --- |
| 540 | 2 | 0 | 0 | 0 | not resolved |
| 590 | 0 | 0 | 0 | 0 | not resolved |
| 640 | 9 | 0 | 0 | 0 | not resolved |
| 700 | 29 | 1 | 0 | 1 | not resolved |
| 750 | 56 | 9 | 4 | 0 | not resolved |

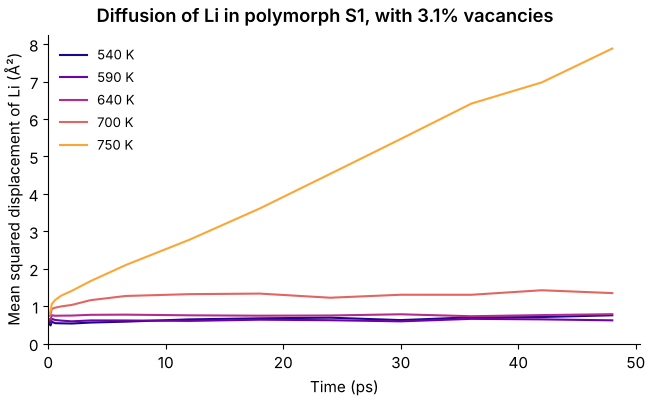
The mean squared displacement of Li in polymorph S1 with 3.1% of its sites empty.

With 1 vacancy on 32 Li sites (3.1%), no run gave a diffusion coefficient. At 540, 590, 640, 700 and 750 K too little motion was seen in 120 ps. The number of vacancies was chosen and not calculated, and an undoped crystal would usually have far fewer and conduct less.

## Field gradients at the nuclei of LiGaPdI4, polymorph S1

A nucleus with a spin above 1/2 isn't spherical, so its energy depends on its direction in the gradient of the electric field at its site. That gradient is a traceless tensor, zero at a cubic site, and comes mostly from the atom's own p and d electrons close to the nucleus. It is therefore a sensitive mark of how a site is bonded. Its principal values are ordered so that |Vxx| ≤ |Vyy| ≤ |Vzz|, and it is described by Vzz and the asymmetry η = |Vxx − Vyy|/|Vzz|. The sign of Vzz means little where η is near 1.

VASP finds the tensor from the all-electron density that the PAW method rebuilds inside each atom. The structures are held as they were relaxed in r²SCAN+rVV10, and the dispersion term, which hardly touches the density, is left out here. Each run is made in r²SCAN and again in LAK, a meta-GGA of another design, and the difference is the error bar. Each functional has its own zero of total energy, so the two energies can't be compared. The bar shows how far a value hangs on the functional, and leaves out the error of the structure, vibrations and spin–orbit coupling. Like atoms' values are averaged. A gradient under 0.005×10²¹ V/m² is within the numerical noise, and gets no η or coupling.

The coupling C_Q = eQVzz/h sets the levels of H = h C_Q [3Iz² − I(I + 1) + η(Ix² − Iy²)]/(4I(2I − 1)), whose transitions in no magnetic field are the lines of quadrupole resonance. Nuclear constants, which are inputs: ⁷Li, spin 3/2, Q = -40 mb; ⁶⁹Ga, spin 3/2, Q = 171 mb; ¹²⁷I, spin 5/2, Q = -688 mb.

Ordering of polymorph S1: S1, P4322, 28 atoms, standing for orderings with 100% of the polymorph's weight at 300 K. Taken as metals: GaPd2.

They made up the lowest mixture of competing phases at 0 K in the learned potential of the structure search. DFT may favour another mixture, so a sample that split could hold other phases, with other spectra.

Values at Pd are in VASP's tables but aren't used, since they hang on shells that this calculation treats poorly.

### LiGaPdI4, polymorph S1

Within 0.02 Å its space group is P4322, and its cell of 28 atoms has these vectors in Å, which fix x, y and z: a₁ = (8.4667, 0.0000, 0.0000); a₂ = (0.0000, 8.4667, 0.0000); a₃ = (0.0000, 0.0000, 12.0167). Each atom's number in VASP's tables for this cell (a supercell has its own), its site and its fractional coordinates are:

```
  1 Li1   0.50000 0.76941 0.50000
  2 Li1   0.76941 0.50000 0.75000
  3 Li1   0.23059 0.50000 0.25000
  4 Li1   0.50000 0.23059 0.00000
  5 Ga1   0.26583 0.00000 0.25000
  6 Ga1   0.73417 0.00000 0.75000
  7 Ga1   0.00000 0.26583 0.00000
  8 Ga1   0.00000 0.73417 0.50000
  9 Pd1   0.96754 0.03246 0.87500
 10 Pd1   0.96754 0.96754 0.62500
 11 Pd1   0.03246 0.03246 0.12500
 12 Pd1   0.03246 0.96754 0.37500
 13 I1    0.23885 0.53520 0.49900
 14 I1    0.76115 0.46480 0.99900
 15 I1    0.46480 0.23885 0.24900
 16 I1    0.53520 0.76115 0.74900
 17 I2    0.27035 0.03610 0.51465
 18 I2    0.03610 0.72965 0.76465
 19 I2    0.72965 0.96390 0.01465
 20 I2    0.96390 0.27035 0.26465
 21 I1    0.53520 0.23885 0.75100
 22 I1    0.46480 0.76115 0.25100
 23 I1    0.76115 0.53520 0.50100
 24 I1    0.23885 0.46480 0.00100
 25 I2    0.72965 0.03610 0.48535
 26 I2    0.96390 0.72965 0.23535
 27 I2    0.03610 0.27035 0.73535
 28 I2    0.27035 0.96390 0.98535
```

| Site | Atoms in the cell | Neighbours (within 1.2 times either atom's nearest, as they are or scaled by covalent radii, with no atom but hydrogen between; a cation among anions lists only those) |
| --- | --- | --- |
| Li1 | 4 | 6 I at 2.97–3.01 Å |
| Ga1 | 4 | 2 I at 2.63 Å; 2 I at 3.20 Å |
| Pd1 | 4 | 4 I at 2.69–2.94 Å |
| I1 | 8 | 1 Ga at 2.63 Å; 2 Li at 2.97–3.01 Å |
| I2 | 8 | 2 Pd at 2.69–2.94 Å; 1 Li at 2.99 Å; 1 Ga at 3.20 Å |

The main run is in r²SCAN, on a 3×3×2 mesh of k-points. Its settings, its last cycles and its gradients are:

```
ENCUT = 600
LASPH = True
EDIFF = 5.6e-06
ISMEAR = 0
SIGMA = 0.03
METAGGA = R2SCAN
LEFG = True

       N       E                     dE             d eps       ncg     rms          rms(c)
DAV:  16    -0.560923500590E+03    0.74712E-05   -0.17802E-06  1344   0.884E-03    0.228E-02
DAV:  17    -0.560923489229E+03    0.11361E-04   -0.13322E-06  1344   0.819E-03    0.113E-02
DAV:  18    -0.560923486865E+03    0.23643E-05   -0.99056E-07  1344   0.652E-03
   1 F= -.56092349E+03 E0= -.56092349E+03  d E =-.302742E-68

Electric field gradients (V/A^2)
---------------------------------------------------------------------
 ion       V_xx      V_yy      V_zz      V_xy      V_xz      V_yz
---------------------------------------------------------------------
   1      -0.153     0.045     0.108     0.000    -0.039     0.000
   2       0.045    -0.153     0.108    -0.000     0.000     0.039
   3       0.045    -0.153     0.108    -0.000    -0.000    -0.039
   4      -0.153     0.045     0.108     0.000     0.039     0.000
   5     -59.259    12.387    46.872     0.000     0.000    21.210
   6     -59.259    12.387    46.872     0.000    -0.000   -21.210
   7      12.387   -59.259    46.872    -0.000   -21.210     0.000
   8      12.387   -59.259    46.872     0.000    21.210    -0.000
   9     -16.640   -16.640    33.281    32.793    65.609    65.609
  10     -16.640   -16.640    33.281   -32.793   -65.609    65.609
  11     -16.640   -16.640    33.281   -32.793    65.609   -65.609
  12     -16.640   -16.640    33.281    32.793   -65.609   -65.609
  13     192.683    58.002  -250.685  -369.827    10.188    28.954
  14     192.683    58.002  -250.685  -369.827   -10.188   -28.954
  15      58.002   192.683  -250.685   369.827   -28.954    10.188
  16      58.002   192.683  -250.685   369.827    28.954   -10.188
  17     285.516  -336.761    51.245   173.087   208.472    74.286
  18    -336.761   285.516    51.245  -173.087    74.286  -208.472
  19     285.516  -336.761    51.245   173.087  -208.472   -74.286
  20    -336.761   285.516    51.245  -173.087   -74.286   208.472
  21      58.002   192.683  -250.685  -369.827   -28.954   -10.188
  22      58.002   192.683  -250.685  -369.827    28.954    10.188
  23     192.683    58.002  -250.685   369.827    10.188   -28.954
  24     192.683    58.002  -250.685   369.827   -10.188    28.954
  25     285.516  -336.761    51.245  -173.087   208.472   -74.286
  26    -336.761   285.516    51.245   173.087    74.286   208.472
  27    -336.761   285.516    51.245   173.087   -74.286  -208.472
  28     285.516  -336.761    51.245  -173.087  -208.472    74.286
```

For an error bar it is repeated in LAK, on a 3×3×2 mesh of k-points. Its settings, its last cycles and its gradients are:

```
ENCUT = 600
LASPH = True
EDIFF = 5.6e-06
ISMEAR = 0
SIGMA = 0.03
METAGGA = LAK
LEFG = True

       N       E                     dE             d eps       ncg     rms          rms(c)
DAV:  11     0.660036447206E+03   -0.37300E-03   -0.20562E-05  1696   0.178E-02    0.122E-02
DAV:  12     0.660036462723E+03    0.15517E-04   -0.34603E-06  1336   0.183E-02    0.659E-03
DAV:  13     0.660036459727E+03   -0.29963E-05   -0.17345E-06  1304   0.115E-02
   1 F= 0.66003646E+03 E0= 0.66003646E+03  d E =-.148486E-70

Electric field gradients (V/A^2)
---------------------------------------------------------------------
 ion       V_xx      V_yy      V_zz      V_xy      V_xz      V_yz
---------------------------------------------------------------------
   1      -0.208    -0.055     0.262     0.000     0.001     0.000
   2      -0.055    -0.208     0.262    -0.000     0.000    -0.001
   3      -0.055    -0.208     0.262    -0.000    -0.000     0.001
   4      -0.208    -0.055     0.262     0.000    -0.001     0.000
   5     -61.793    10.961    50.832     0.000     0.000    22.206
   6     -61.793    10.961    50.832     0.000     0.000   -22.206
   7      10.961   -61.793    50.832    -0.000   -22.206     0.000
   8      10.961   -61.793    50.832     0.000    22.206    -0.000
   9     -15.497   -15.497    30.994    30.299    68.563    68.563
  10     -15.497   -15.497    30.994   -30.299   -68.563    68.563
  11     -15.497   -15.497    30.994   -30.299    68.563   -68.563
  12     -15.497   -15.497    30.994    30.299   -68.563   -68.563
  13     198.188    57.722  -255.910  -375.092    12.181    31.936
  14     198.188    57.722  -255.910  -375.092   -12.181   -31.936
  15      57.722   198.188  -255.910   375.092   -31.936    12.181
  16      57.722   198.188  -255.910   375.092    31.936   -12.181
  17     272.198  -321.150    48.953   170.094   212.642    72.532
  18    -321.150   272.198    48.953  -170.094    72.532  -212.642
  19     272.198  -321.150    48.953   170.094  -212.642   -72.532
  20    -321.150   272.198    48.953  -170.094   -72.532   212.642
  21      57.722   198.188  -255.910  -375.092   -31.936   -12.181
  22      57.722   198.188  -255.910  -375.092    31.936    12.181
  23     198.188    57.722  -255.910   375.092    12.181   -31.936
  24     198.188    57.722  -255.910   375.092   -12.181    31.936
  25     272.198  -321.150    48.953  -170.094   212.642   -72.532
  26    -321.150   272.198    48.953   170.094    72.532   212.642
  27    -321.150   272.198    48.953   170.094   -72.532  -212.642
  28     272.198  -321.150    48.953  -170.094  -212.642    72.532
```

At I1, atom 13 of the table, the tensor's principal values are -221.95, -279.46 and 501.40 V/Å². As 1 V/Å² is 10²⁰ V/m², Vzz = 50.140×10²¹ V/m², and η = |-22.195 − (-27.946)|/50.140 = 0.11. Its coupling is C_Q = eQVzz/h = 0.02418 × (-688) × (50.140) = -834.123 MHz.

| Site | Atoms | Vzz (10²¹ V/m²) | η |
| --- | --- | --- | --- |
| Li1 | 4 | -0.016 ± 0.042 | 0.43 ± 0.15 |
| Ga1 | 4 | -5.926 ± 0.253 | 0.92 ± 0.04 |
| I1 | 8 | +50.140 ± 0.832 | 0.11 ± 0.01 |
| I2 | 8 | +45.186 ± 0.728 | 0.69 ± 0.04 |

| Site | Nucleus | C_Q (MHz) | Lines with no applied or hyperfine field (MHz) |
| --- | --- | --- | --- |
| Li1 | ⁷Li | +0.015 ± 0.041 | 0.008 |
| Ga1 | ⁶⁹Ga | -24.50 ± 1.05 | 13.88 |
| I1 | ¹²⁷I | -834.1 ± 13.8 | 126.9, 249.6 |
| I2 | ¹²⁷I | -751.7 ± 12.1 | 160.9, 209.2 |

### LiGaI4, a competing phase

Within 0.02 Å its space group is P21/c, and its cell of 24 atoms has these vectors in Å, which fix x, y and z: a₁ = (0.0000, -7.3668, 0.0000); a₂ = (-8.0563, 0.0000, 0.0058); a₃ = (0.6869, 0.0000, -14.6823). Each atom's number in VASP's tables for this cell (a supercell has its own), its site and its fractional coordinates are:

```
  1 Li1   0.00647 0.64733 0.37770
  2 Li1   0.50647 0.35267 0.12230
  3 Li1   0.49353 0.64733 0.87770
  4 Li1   0.99353 0.35267 0.62230
  5 Ga1   0.17512 0.79705 0.59872
  6 Ga1   0.67512 0.20295 0.90128
  7 Ga1   0.32488 0.79705 0.09872
  8 Ga1   0.82488 0.20295 0.40128
  9 I1    0.67123 0.43703 0.31361
 10 I2    0.82937 0.18723 0.05596
 11 I3    0.84865 0.68869 0.56778
 12 I2    0.67063 0.18723 0.55596
 13 I2    0.32937 0.81277 0.44404
 14 I4    0.68430 0.93219 0.80524
 15 I4    0.18430 0.06781 0.69476
 16 I4    0.31570 0.06781 0.19476
 17 I3    0.15135 0.31131 0.43222
 18 I3    0.65135 0.68869 0.06778
 19 I4    0.81570 0.93219 0.30524
 20 I1    0.82877 0.43703 0.81361
 21 I1    0.32877 0.56297 0.68639
 22 I3    0.34865 0.31131 0.93222
 23 I2    0.17063 0.81277 0.94404
 24 I1    0.17123 0.56297 0.18639
```

| Site | Atoms in the cell | Neighbours (within 1.2 times either atom's nearest, as they are or scaled by covalent radii, with no atom but hydrogen between; a cation among anions lists only those) |
| --- | --- | --- |
| Li1 | 4 | 6 I at 2.87–3.12 Å |
| Ga1 | 4 | 4 I at 2.54–2.59 Å |
| I1 | 4 | 1 Ga at 2.59 Å; 2 Li at 3.11–3.12 Å |
| I2 | 4 | 1 Ga at 2.55 Å; 1 Li at 2.87 Å |
| I3 | 4 | 1 Ga at 2.59 Å; 2 Li at 3.03–3.05 Å |
| I4 | 4 | 1 Ga at 2.54 Å; 1 Li at 2.93 Å |

The main run is in r²SCAN, on a 3×3×2 mesh of k-points. Its settings, its last cycles and its gradients are:

```
ENCUT = 600
LASPH = True
EDIFF = 4.8e-06
ISMEAR = 0
SIGMA = 0.03
METAGGA = R2SCAN
LEFG = True

       N       E                     dE             d eps       ncg     rms          rms(c)
DAV:  15    -0.476014031716E+03   -0.13281E-04   -0.86314E-07  1280   0.420E-03    0.509E-03
DAV:  16    -0.476014045685E+03   -0.13969E-04   -0.47773E-07  1280   0.517E-03    0.179E-02
DAV:  17    -0.476014047502E+03   -0.18170E-05   -0.35095E-07  1280   0.323E-03
   1 F= -.47601405E+03 E0= -.47601405E+03  d E =-.906119E-27

Electric field gradients (V/A^2)
---------------------------------------------------------------------
 ion       V_xx      V_yy      V_zz      V_xy      V_xz      V_yz
---------------------------------------------------------------------
   1      -0.078    -0.196     0.274    -0.032     0.066    -0.144
   2      -0.078    -0.196     0.274     0.032     0.066     0.144
   3      -0.078    -0.196     0.274     0.032     0.066     0.144
   4      -0.078    -0.196     0.274    -0.032     0.066    -0.144
   5      -2.597    13.271   -10.675    -4.125   -11.618     9.611
   6      -2.597    13.271   -10.675     4.125   -11.618    -9.611
   7      -2.597    13.271   -10.675     4.125   -11.618    -9.611
   8      -2.597    13.271   -10.675    -4.125   -11.618     9.611
   9     213.565  -128.962   -84.603  -205.460  -272.906   223.542
  10    -336.509   -99.191   435.700   -73.836   -31.859   310.858
  11    -158.233   363.138  -204.905   260.383    44.734   132.604
  12    -336.509   -99.191   435.700    73.836   -31.859  -310.858
  13    -336.509   -99.191   435.700    73.836   -31.859  -310.858
  14     359.611  -331.990   -27.622    11.363   405.882   -53.344
  15     359.611  -331.990   -27.622   -11.363   405.882    53.344
  16     359.611  -331.990   -27.622    11.363   405.882   -53.344
  17    -158.233   363.138  -204.905   260.383    44.734   132.604
  18    -158.233   363.138  -204.905  -260.383    44.734  -132.604
  19     359.611  -331.990   -27.622   -11.363   405.882    53.344
  20     213.565  -128.962   -84.603   205.460  -272.906  -223.542
  21     213.565  -128.962   -84.603  -205.460  -272.906   223.542
  22    -158.233   363.138  -204.905  -260.383    44.734  -132.604
  23    -336.509   -99.191   435.700   -73.836   -31.859   310.858
  24     213.565  -128.962   -84.603   205.460  -272.906  -223.542
```

For an error bar it is repeated in LAK, on a 3×3×2 mesh of k-points. Its settings, its last cycles and its gradients are:

```
ENCUT = 600
LASPH = True
EDIFF = 4.8e-06
ISMEAR = 0
SIGMA = 0.03
METAGGA = LAK
LEFG = True

       N       E                     dE             d eps       ncg     rms          rms(c)
DAV:  16     0.555080704652E+03   -0.58119E-05   -0.31266E-07  1088   0.311E-03    0.358E-03
DAV:  17     0.555080744707E+03    0.40056E-04   -0.44553E-07  1088   0.315E-03    0.153E-03
DAV:  18     0.555080748842E+03    0.41343E-05   -0.33160E-07  1088   0.346E-03
   1 F= 0.55508075E+03 E0= 0.55508075E+03  d E =-.160422E-15

Electric field gradients (V/A^2)
---------------------------------------------------------------------
 ion       V_xx      V_yy      V_zz      V_xy      V_xz      V_yz
---------------------------------------------------------------------
   1      -0.067    -0.246     0.314    -0.041     0.067    -0.145
   2      -0.067    -0.246     0.314     0.041     0.067     0.145
   3      -0.067    -0.246     0.314     0.041     0.067     0.145
   4      -0.067    -0.246     0.314    -0.041     0.067    -0.145
   5      -2.842    14.011   -11.169    -4.200   -12.184     9.927
   6      -2.842    14.011   -11.169     4.200   -12.184    -9.927
   7      -2.842    14.011   -11.169     4.200   -12.184    -9.927
   8      -2.842    14.011   -11.169    -4.200   -12.184     9.927
   9     212.442  -127.433   -85.010  -206.725  -271.888   213.739
  10    -332.188   -99.651   431.839   -67.955   -30.840   306.277
  11    -157.813   361.068  -203.255   262.676    43.678   134.225
  12    -332.188   -99.651   431.839    67.955   -30.840  -306.277
  13    -332.188   -99.651   431.839    67.955   -30.840  -306.277
  14     352.953  -326.243   -26.710     9.425   400.636   -50.047
  15     352.953  -326.243   -26.710    -9.425   400.636    50.047
  16     352.953  -326.243   -26.710     9.425   400.636   -50.047
  17    -157.813   361.068  -203.255   262.676    43.678   134.225
  18    -157.813   361.068  -203.255  -262.676    43.678  -134.225
  19     352.953  -326.243   -26.710    -9.425   400.636    50.047
  20     212.442  -127.433   -85.010   206.725  -271.888  -213.739
  21     212.442  -127.433   -85.010  -206.725  -271.888   213.739
  22    -157.813   361.068  -203.255  -262.676    43.678  -134.225
  23    -332.188   -99.651   431.839   -67.955   -30.840   306.277
  24     212.442  -127.433   -85.010   206.725  -271.888  -213.739
```

At I4, atom 14 of the table, the tensor's principal values are -251.38, -364.69 and 616.07 V/Å². As 1 V/Å² is 10²⁰ V/m², Vzz = 61.607×10²¹ V/m², and η = |-25.138 − (-36.469)|/61.607 = 0.18. Its coupling is C_Q = eQVzz/h = 0.02418 × (-688) × (61.607) = -1024.876 MHz.

| Site | Atoms | Vzz (10²¹ V/m²) | η |
| --- | --- | --- | --- |
| Li1 | 4 | +0.033 ± 0.003 | 0.45 ± 0.12 |
| Ga1 | 4 | -1.992 ± 0.096 | 0.98 ± 0.01 |
| I1 | 4 | +50.991 ± 0.457 | 0.31 ± 0.03 |
| I2 | 4 | +58.223 ± 0.714 | 0.25 ± 0.01 |
| I3 | 4 | +49.862 ± 0.040 | 0.08 ± 0.01 |
| I4 | 4 | +61.607 ± 0.923 | 0.18 ± 0.01 |

| Site | Nucleus | C_Q (MHz) | Lines with no applied or hyperfine field (MHz) |
| --- | --- | --- | --- |
| Li1 | ⁷Li | -0.032 ± 0.003 | 0.016 |
| Ga1 | ⁶⁹Ga | -8.24 ± 0.40 | 4.73 |
| I1 | ¹²⁷I | -848.3 ± 7.6 | 140.1, 249.8 |
| I2 | ¹²⁷I | -968.6 ± 11.9 | 154.9, 287.0 |
| I3 | ¹²⁷I | -829.5 ± 0.7 | 125.2, 248.6 |
| I4 | ¹²⁷I | -1024.9 ± 15.4 | 159.3, 305.4 |

### GaPd2, a competing phase

Within 0.02 Å its space group is Pnma, and its cell of 12 atoms has these vectors in Å, which fix x, y and z: a₁ = (0.0000, -4.0284, 0.0000); a₂ = (-5.5307, 0.0000, 0.0000); a₃ = (0.0000, 0.0000, -7.7928). Each atom's number in VASP's tables for this cell (a supercell has its own), its site and its fractional coordinates are:

```
  1 Ga1   0.75000 0.79376 0.10934
  2 Ga1   0.25000 0.20623 0.89066
  3 Ga1   0.75000 0.29376 0.39066
  4 Ga1   0.25000 0.70624 0.60934
  5 Pd1   0.75000 0.83675 0.43405
  6 Pd1   0.25000 0.16325 0.56595
  7 Pd1   0.75000 0.33675 0.06595
  8 Pd1   0.25000 0.66325 0.93405
  9 Pd2   0.75000 0.95752 0.79314
 10 Pd2   0.25000 0.04248 0.20686
 11 Pd2   0.75000 0.45752 0.70686
 12 Pd2   0.25000 0.54248 0.29314
```

| Site | Atoms in the cell | Neighbours (within 1.2 times either atom's nearest, as they are or scaled by covalent radii, with no atom but hydrogen between; a cation among anions lists only those) |
| --- | --- | --- |
| Ga1 | 4 | 10 Pd at 2.54–3.02 Å |
| Pd1 | 4 | 4 Ga at 2.54–2.55 Å; 8 Pd at 2.81–2.99 Å; 1 Ga at 3.02 Å |
| Pd2 | 4 | 5 Ga at 2.55–2.84 Å; 8 Pd at 2.81–2.99 Å |

The main run is in r²SCAN, on a 10×8×6 mesh of k-points. Its settings, its last cycles and its gradients are:

```
ENCUT = 600
LASPH = True
EDIFF = 2.4e-06
ISMEAR = 0
SIGMA = 0.1
METAGGA = R2SCAN
LEFG = True

       N       E                     dE             d eps       ncg     rms          rms(c)
DAV:  19    -0.225413999965E+03    0.15111E-04   -0.15250E-06 16110   0.146E-02    0.200E-02
DAV:  20    -0.225413992870E+03    0.70951E-05   -0.15998E-06 15864   0.779E-03    0.359E-03
DAV:  21    -0.225413991972E+03    0.89807E-06   -0.79414E-07 15201   0.862E-03
   1 F= -.22541399E+03 E0= -.22540071E+03  d E =-.265622E-01

Electric field gradients (V/A^2)
---------------------------------------------------------------------
 ion       V_xx      V_yy      V_zz      V_xy      V_xz      V_yz
---------------------------------------------------------------------
   1      36.637   -23.200   -13.436     0.000   -29.040     0.000
   2      36.637   -23.200   -13.436    -0.000   -29.040     0.000
   3      36.637   -23.200   -13.436     0.000    29.040    -0.000
   4      36.637   -23.200   -13.436    -0.000    29.040    -0.000
   5      24.968   -16.157    -8.811     0.000   -10.273     0.000
   6      24.968   -16.157    -8.811    -0.000   -10.273    -0.000
   7      24.968   -16.157    -8.811     0.000    10.273     0.000
   8      24.968   -16.157    -8.811    -0.000    10.273     0.000
   9     -40.345    35.943     4.402    -0.000    16.120     0.000
  10     -40.345    35.943     4.402     0.000    16.120     0.000
  11     -40.345    35.943     4.402    -0.000   -16.120    -0.000
  12     -40.345    35.943     4.402     0.000   -16.120     0.000
```

For an error bar it is repeated in LAK, on a 10×8×6 mesh of k-points. Its settings, its last cycles and its gradients are:

```
ENCUT = 600
LASPH = True
EDIFF = 2.4e-06
ISMEAR = 0
SIGMA = 0.1
METAGGA = LAK
LEFG = True

       N       E                     dE             d eps       ncg     rms          rms(c)
DAV:  22     0.254524851837E+03   -0.16532E-04   -0.67440E-08 14913   0.207E-03    0.933E-04
DAV:  23     0.254524859638E+03    0.78017E-05   -0.61515E-08 14865   0.217E-03    0.344E-04
DAV:  24     0.254524861681E+03    0.20423E-05   -0.53235E-08 14889   0.175E-03
   1 F= 0.25452486E+03 E0= 0.25453743E+03  d E =-.251447E-01

Electric field gradients (V/A^2)
---------------------------------------------------------------------
 ion       V_xx      V_yy      V_zz      V_xy      V_xz      V_yz
---------------------------------------------------------------------
   1      38.178   -24.812   -13.366     0.000   -30.054     0.000
   2      38.178   -24.812   -13.366    -0.000   -30.054     0.000
   3      38.178   -24.812   -13.366     0.000    30.054    -0.000
   4      38.178   -24.812   -13.366    -0.000    30.054     0.000
   5      24.952   -15.917    -9.035     0.000    -8.468     0.000
   6      24.952   -15.917    -9.035    -0.000    -8.468     0.000
   7      24.952   -15.917    -9.035     0.000     8.468    -0.000
   8      24.952   -15.917    -9.035    -0.000     8.468     0.000
   9     -41.647    35.320     6.327    -0.000    13.719     0.000
  10     -41.647    35.320     6.327     0.000    13.719     0.000
  11     -41.647    35.320     6.327    -0.000   -13.719    -0.000
  12     -41.647    35.320     6.327     0.000   -13.719     0.000
```

At Ga1, atom 1 of the table, the tensor's principal values are -23.20, -26.74 and 49.94 V/Å². As 1 V/Å² is 10²⁰ V/m², Vzz = 4.994×10²¹ V/m², and η = |-2.320 − (-2.674)|/4.994 = 0.07. Its coupling is C_Q = eQVzz/h = 0.02418 × (171) × (4.994) = 20.650 MHz.

| Site | Atoms | Vzz (10²¹ V/m²) | η |
| --- | --- | --- | --- |
| Ga1 | 4 | +4.994 ± 0.205 | 0.07 ± 0.03 |

| Site | Nucleus | C_Q (MHz) | Lines with no applied or hyperfine field (MHz) |
| --- | --- | --- | --- |
| Ga1 | ⁶⁹Ga | +20.65 ± 0.85 | 10.33 |

### LiI, a competing phase

Within 0.02 Å its space group is P63mc, and its cell of 4 atoms has these vectors in Å, which fix x, y and z: a₁ = (4.5155, 0.0000, 0.0000); a₂ = (-2.2578, 3.9105, 0.0000); a₃ = (0.0000, 0.0000, 7.3085). Each atom's number in VASP's tables for this cell (a supercell has its own), its site and its fractional coordinates are:

```
  1 Li1   0.33333 0.66667 0.49861
  2 Li1   0.66667 0.33333 0.99861
  3 I1    0.33333 0.66667 0.87639
  4 I1    0.66667 0.33333 0.37639
```

| Site | Atoms in the cell | Neighbours (within 1.2 times either atom's nearest, as they are or scaled by covalent radii, with no atom but hydrogen between; a cation among anions lists only those) |
| --- | --- | --- |
| Li1 | 2 | 4 I at 2.76–2.76 Å |
| I1 | 2 | 4 Li at 2.76–2.76 Å |

The main run is in r²SCAN, on a 6×6×3 mesh of k-points. Its settings, its last cycles and its gradients are:

```
ENCUT = 600
LASPH = True
EDIFF = 8e-07
ISMEAR = 0
SIGMA = 0.03
METAGGA = R2SCAN
LEFG = True

       N       E                     dE             d eps       ncg     rms          rms(c)
DAV:   8    -0.629719832516E+02   -0.60742E-05   -0.23812E-07   376   0.550E-03    0.214E-03
DAV:   9    -0.629719824016E+02    0.84995E-06   -0.26375E-08   304   0.130E-03    0.163E-03
DAV:  10    -0.629719826160E+02   -0.21438E-06   -0.65455E-09   292   0.872E-04
   1 F= -.62971983E+02 E0= -.62971983E+02  d E =-.573248E-38

Electric field gradients (V/A^2)
---------------------------------------------------------------------
 ion       V_xx      V_yy      V_zz      V_xy      V_xz      V_yz
---------------------------------------------------------------------
   1      -0.021    -0.019     0.040     0.002     0.001     0.001
   2      -0.021    -0.018     0.039     0.002     0.001     0.001
   3       0.398     0.399    -0.797    -0.000    -0.000    -0.000
   4       0.398     0.399    -0.797    -0.000     0.000     0.000
```

For an error bar it is repeated in LAK, on a 6×6×3 mesh of k-points. Its settings, its last cycles and its gradients are:

```
ENCUT = 600
LASPH = True
EDIFF = 8e-07
ISMEAR = 0
SIGMA = 0.03
METAGGA = LAK
LEFG = True

       N       E                     dE             d eps       ncg     rms          rms(c)
DAV:   9     0.535620255295E+02    0.33467E-05   -0.11035E-07   484   0.357E-03    0.374E-03
DAV:  10     0.535620324675E+02    0.69381E-05   -0.11143E-07   308   0.355E-03    0.619E-04
DAV:  11     0.535620317487E+02   -0.71881E-06   -0.81761E-09   288   0.839E-04
   1 F= 0.53562032E+02 E0= 0.53562032E+02  d E =-.707695E-37

Electric field gradients (V/A^2)
---------------------------------------------------------------------
 ion       V_xx      V_yy      V_zz      V_xy      V_xz      V_yz
---------------------------------------------------------------------
   1      -0.019    -0.017     0.036     0.002     0.001     0.001
   2      -0.019    -0.017     0.036     0.002     0.001     0.001
   3       0.957     0.957    -1.915    -0.000    -0.000    -0.000
   4       0.957     0.958    -1.915    -0.000     0.000     0.000
```

At I1, atom 3 of the table, the tensor's principal values are 0.40, 0.40 and -0.80 V/Å². As 1 V/Å² is 10²⁰ V/m², Vzz = -0.080×10²¹ V/m², and η = |0.040 − (0.040)|/0.080 = 0.00. Its coupling is C_Q = eQVzz/h = 0.02418 × (-688) × (-0.080) = 1.326 MHz.

| Site | Atoms | Vzz (10²¹ V/m²) | η |
| --- | --- | --- | --- |
| Li1 | 2 | +0.004 ± <0.001 | none |
| I1 | 2 | -0.080 ± 0.112 | 0.00 ± <0.01 |

| Site | Nucleus | C_Q (MHz) | Lines with no applied or hyperfine field (MHz) |
| --- | --- | --- | --- |
| I1 | ¹²⁷I | +1.33 ± 1.86 | 0.20, 0.40 |

### Mössbauer parameters from our DFT code

A Mössbauer spectrum senses three things at a nucleus. The electrons' density there moves the centre of the lines, which is the isomer shift. An electric field gradient splits them through the nucleus's quadrupole moment, and a magnetic field splits them through its magnetic moment.

It was set to use r²SCAN and HSE06, a cutoff of 500 eV, Gaussian smearing and no spin–orbit coupling, with the atoms held still. Its PAW datasets are its own defaults, not VASP's. It was given no Hubbard U.

Our DFT code returns values at every nucleus. Those at I, which this study treats as a Mössbauer element, are listed below, rounded and with the atoms numbered as in VASP's tables. The column 'density' is the electrons' density at the nucleus in e/Å³. The last six columns are the Cartesian components of the electric field gradient in 10²¹ V/m².

```
S1, r²SCAN, 2×2×2 k-points, smearing of 0.03 eV
warnings on these values: gradients_without_spin_orbit
atom site       density       xx       yy       zz       xy       xz       yz
  13 I1     1602957.150   19.405    6.074  -25.479  -38.025    1.043    2.937
  14 I1     1602957.150   19.405    6.074  -25.479  -38.025   -1.043   -2.937
  15 I1     1602957.150    6.074   19.405  -25.479   38.025   -2.937    1.043
  16 I1     1602957.150    6.074   19.405  -25.479   38.025    2.937   -1.043
  17 I2     1602962.848   29.007  -34.467    5.460   17.803   21.990    7.787
  18 I2     1602962.848  -34.467   29.007    5.460  -17.803    7.787  -21.990
  19 I2     1602962.848   29.007  -34.467    5.460   17.803  -21.990   -7.787
  20 I2     1602962.848  -34.467   29.007    5.460  -17.803   -7.787   21.990
  21 I1     1602957.150    6.074   19.405  -25.479  -38.025   -2.937   -1.043
  22 I1     1602957.150    6.074   19.405  -25.479  -38.025    2.937    1.043
  23 I1     1602957.150   19.405    6.074  -25.479   38.025    1.043   -2.937
  24 I1     1602957.150   19.405    6.074  -25.479   38.025   -1.043    2.937
  25 I2     1602962.848   29.007  -34.467    5.460  -17.803   21.990   -7.787
  26 I2     1602962.848  -34.467   29.007    5.460   17.803    7.787   21.990
  27 I2     1602962.848  -34.467   29.007    5.460   17.803   -7.787  -21.990
  28 I2     1602962.848   29.007  -34.467    5.460  -17.803  -21.990    7.787

S1, HSE06, 2×2×2 k-points, smearing of 0.03 eV
warnings on these values: gradients_without_spin_orbit
atom site       density       xx       yy       zz       xy       xz       yz
  13 I1     1601365.449   20.103    6.171  -26.274  -39.190    0.803    3.065
  14 I1     1601365.449   20.103    6.171  -26.274  -39.190   -0.803   -3.065
  15 I1     1601365.449    6.171   20.103  -26.274   39.190   -3.065    0.803
  16 I1     1601365.449    6.171   20.103  -26.274   39.190    3.065   -0.803
  17 I2     1601371.005   30.035  -35.281    5.246   18.888   22.118    8.426
  18 I2     1601371.005  -35.281   30.035    5.246  -18.888    8.426  -22.118
  19 I2     1601371.005   30.035  -35.281    5.246   18.888  -22.118   -8.426
  20 I2     1601371.005  -35.281   30.035    5.246  -18.888   -8.426   22.118
  21 I1     1601365.449    6.171   20.103  -26.274  -39.190   -3.065   -0.803
  22 I1     1601365.449    6.171   20.103  -26.274  -39.190    3.065    0.803
  23 I1     1601365.449   20.103    6.171  -26.274   39.190    0.803   -3.065
  24 I1     1601365.449   20.103    6.171  -26.274   39.190   -0.803    3.065
  25 I2     1601371.005   30.035  -35.281    5.246  -18.888   22.118   -8.426
  26 I2     1601371.005  -35.281   30.035    5.246   18.888    8.426   22.118
  27 I2     1601371.005  -35.281   30.035    5.246   18.888   -8.426  -22.118
  28 I2     1601371.005   30.035  -35.281    5.246  -18.888  -22.118    8.426
```

```
LiGaI4, r²SCAN, 3×2×2 k-points, smearing of 0.03 eV
warnings on these values: gradients_without_spin_orbit
atom site       density       xx       yy       zz       xy       xz       yz
   9 I1     1602956.323   21.525  -12.948   -8.577  -21.231  -28.166   23.209
  10 I2     1602959.773  -34.807  -10.104   44.911   -7.764   -3.238   32.008
  11 I3     1602959.315  -16.285   37.392  -21.107   26.831    4.606   13.575
  12 I2     1602959.773  -34.807  -10.104   44.911    7.764   -3.238  -32.008
  13 I2     1602959.773  -34.807  -10.104   44.911    7.764   -3.238  -32.008
  14 I4     1602957.597   36.950  -34.150   -2.799    1.368   41.894   -5.438
  15 I4     1602957.597   36.950  -34.150   -2.799   -1.368   41.894    5.438
  16 I4     1602957.597   36.950  -34.150   -2.799    1.368   41.894   -5.438
  17 I3     1602959.315  -16.285   37.392  -21.107   26.831    4.606   13.575
  18 I3     1602959.315  -16.285   37.392  -21.107  -26.831    4.606  -13.575
  19 I4     1602957.597   36.950  -34.150   -2.799   -1.368   41.894    5.438
  20 I1     1602956.323   21.525  -12.948   -8.577   21.231  -28.166  -23.209
  21 I1     1602956.323   21.525  -12.948   -8.577  -21.231  -28.166   23.209
  22 I3     1602959.315  -16.285   37.392  -21.107  -26.831    4.606  -13.575
  23 I2     1602959.773  -34.807  -10.104   44.911   -7.764   -3.238   32.008
  24 I1     1602956.323   21.525  -12.948   -8.577   21.231  -28.166  -23.209

LiGaI4, HSE06, 3×2×2 k-points, smearing of 0.03 eV
warnings on these values: gradients_without_spin_orbit
atom site       density       xx       yy       zz       xy       xz       yz
   9 I1     1601364.058   21.917  -13.222   -8.694  -21.413  -28.759   24.193
  10 I2     1601367.568  -35.697  -10.138   45.836   -8.553   -3.208   32.527
  11 I3     1601367.324  -16.494   38.029  -21.535   27.075    4.674   13.703
  12 I2     1601367.568  -35.697  -10.138   45.836    8.553   -3.208  -32.527
  13 I2     1601367.568  -35.697  -10.138   45.836    8.553   -3.208  -32.527
  14 I4     1601365.176   38.140  -35.107   -3.032    1.707   42.769   -5.763
  15 I4     1601365.176   38.140  -35.107   -3.032   -1.707   42.769    5.763
  16 I4     1601365.176   38.140  -35.107   -3.032    1.707   42.769   -5.763
  17 I3     1601367.324  -16.494   38.029  -21.535   27.075    4.674   13.703
  18 I3     1601367.324  -16.494   38.029  -21.535  -27.075    4.674  -13.703
  19 I4     1601365.176   38.140  -35.107   -3.032   -1.707   42.769    5.763
  20 I1     1601364.058   21.917  -13.222   -8.694   21.413  -28.759  -24.193
  21 I1     1601364.058   21.917  -13.222   -8.694  -21.413  -28.759   24.193
  22 I3     1601367.324  -16.494   38.029  -21.535  -27.075    4.674  -13.703
  23 I2     1601367.568  -35.697  -10.138   45.836   -8.553   -3.208   32.527
  24 I1     1601364.058   21.917  -13.222   -8.694   21.413  -28.759  -24.193
```

```
LiI, r²SCAN, 5×5×3 k-points, smearing of 0.03 eV
warnings on these values: gradients_without_spin_orbit
atom site       density       xx       yy       zz       xy       xz       yz
   3 I1     1602937.137    0.044    0.044   -0.088    0.000    0.000    0.000
   4 I1     1602937.137    0.044    0.044   -0.088    0.000    0.000    0.000

LiI, HSE06, 5×5×3 k-points, smearing of 0.03 eV
warnings on these values: gradients_without_spin_orbit
atom site       density       xx       yy       zz       xy       xz       yz
   3 I1     1601344.728    0.032    0.032   -0.064    0.000    0.000    0.000
   4 I1     1601344.728    0.032    0.032   -0.064    0.000    0.000    0.000
```

The warning gradients_without_spin_orbit means that spin–orbit coupling, which was left out, can change the field gradients at and near heavy atoms.

Where a site has several atoms, its value is their mean. Where r²SCAN gives a and HSE06 gives b, the result is (a + b)/2 ± |a − b|/2. That ± shows how much the choice of functional matters. It leaves out any error that both runs share, such as from the structure or from the atoms' vibrations.

The isomer shift between two sites of one isotope is δ = α Δρ, where Δρ is the difference between the electrons' densities at their nuclei. The factor α depends on how the nucleus's size changes when it is excited, and can have either sign. These runs don't give α, so no shift is stated in mm/s, and whether a spectrometer would resolve two sites is left open. The ratios between one element's differences in density are still those between its differences in isomer shift. A measured line also moves with the atoms' vibrations (the second-order Doppler shift), which isn't included.

Nearly all of the density at a nucleus comes from the innermost shells, which bonding hardly changes, and its total depends on the functional. So a difference is only taken within one functional, from a calculated site that serves as the element's zero. The zero for I is I1 of LiGaI4. There r²SCAN's total minus HSE06's is 1602956.323 − 1601364.058 = +1592.265 e/Å³.

| Phase | Site | Atoms | r²SCAN | HSE06 | Density difference Δρ (e/Å³) |
| --- | --- | --- | --- | --- | --- |
| S1 | I1 | 8 | 1602957.150 − 1602956.323 = +0.827 | 1601365.449 − 1601364.058 = +1.391 | +1.11 ± 0.28 |
| S1 | I2 | 8 | 1602962.848 − 1602956.323 = +6.525 | 1601371.005 − 1601364.058 = +6.947 | +6.74 ± 0.21 |
| LiGaI4 | I1 | 4 | 1602956.323 − 1602956.323 = +0.000 | 1601364.058 − 1601364.058 = +0.000 | 0 (by definition) |
| LiGaI4 | I2 | 4 | 1602959.773 − 1602956.323 = +3.450 | 1601367.568 − 1601364.058 = +3.510 | +3.48 ± 0.03 |
| LiGaI4 | I3 | 4 | 1602959.315 − 1602956.323 = +2.992 | 1601367.324 − 1601364.058 = +3.266 | +3.13 ± 0.14 |
| LiGaI4 | I4 | 4 | 1602957.597 − 1602956.323 = +1.274 | 1601365.176 − 1601364.058 = +1.118 | +1.20 ± 0.08 |
| LiI | I1 | 2 | 1602937.137 − 1602956.323 = -19.186 | 1601344.728 − 1601364.058 = -19.330 | -19.26 ± 0.07 |

Between S1 and a competing phase, the two sites of I in the table that an isomer shift would separate least are I1 of S1 and I4 of LiGaI4. Their difference is 1602957.150 − 1602957.597 = -0.447 e/Å³ in r²SCAN and 1601365.449 − 1601365.176 = +0.273 e/Å³ in HSE06, or -0.09 ± 0.36 e/Å³, so the runs disagree about which is the higher.

The field gradient sets the quadrupole splitting, and our DFT code's is a second program's value to set beside VASP's. Each atom's tensor above is diagonalised by itself, and the site's eigenvalues are named so that |Vzz| ≥ |Vyy| ≥ |Vxx|. The asymmetry is η = (Vxx − Vyy)/Vzz. The eigenvalues are in 10²¹ V/m².

| Phase | Site | Functional | Vxx | Vyy | Vzz | η |
| --- | --- | --- | --- | --- | --- | --- |
| S1 | I1 | r²SCAN | -22.755 | -28.605 | +51.360 | (-22.755 − (-28.605))/51.360 = 0.114 |
| S1 | I1 | HSE06 | -23.612 | -29.353 | +52.964 | (-23.612 − (-29.353))/52.964 = 0.108 |
| S1 | I2 | r²SCAN | -7.533 | -39.224 | +46.757 | (-7.533 − (-39.224))/46.757 = 0.678 |
| S1 | I2 | HSE06 | -7.570 | -40.500 | +48.070 | (-7.570 − (-40.500))/48.070 = 0.685 |
| LiGaI4 | I1 | r²SCAN | -18.081 | -34.432 | +52.512 | (-18.081 − (-34.432))/52.512 = 0.311 |
| LiGaI4 | I1 | HSE06 | -17.992 | -35.652 | +53.645 | (-17.992 − (-35.652))/53.645 = 0.329 |
| LiGaI4 | I2 | r²SCAN | -22.293 | -37.719 | +60.012 | (-22.293 − (-37.719))/60.012 = 0.257 |
| LiGaI4 | I2 | HSE06 | -22.120 | -39.074 | +61.195 | (-22.120 − (-39.074))/61.195 = 0.277 |
| LiGaI4 | I3 | r²SCAN | -23.702 | -27.626 | +51.329 | (-23.702 − (-27.626))/51.329 = 0.076 |
| LiGaI4 | I3 | HSE06 | -24.150 | -27.878 | +52.028 | (-24.150 − (-27.878))/52.028 = 0.072 |
| LiGaI4 | I4 | r²SCAN | -25.877 | -37.598 | +63.476 | (-25.877 − (-37.598))/63.476 = 0.185 |
| LiGaI4 | I4 | HSE06 | -26.174 | -38.871 | +65.046 | (-26.174 − (-38.871))/65.046 = 0.195 |
| LiI | I1 | r²SCAN | +0.044 | +0.044 | -0.088 | (0.044 − 0.044)/(-0.088) = 0.000 |
| LiI | I1 | HSE06 | +0.032 | +0.032 | -0.064 | (0.032 − 0.032)/(-0.064) = 0.000 |

Taken together, the runs give these gradients.

| Phase | Site | Atoms | Vzz (10²¹ V/m²) | η |
| --- | --- | --- | --- | --- |
| S1 | I1 | 8 | +52.16 ± 0.80 | 0.11 ± <0.01 |
| S1 | I2 | 8 | +47.41 ± 0.66 | 0.68 ± <0.01 |
| LiGaI4 | I1 | 4 | +53.08 ± 0.57 | 0.32 ± 0.01 |
| LiGaI4 | I2 | 4 | +60.60 ± 0.59 | 0.27 ± 0.01 |
| LiGaI4 | I3 | 4 | +51.68 ± 0.35 | 0.07 ± <0.01 |
| LiGaI4 | I4 | 4 | +64.26 ± 0.79 | 0.19 ± 0.01 |
| LiI | I1 | 2 | -0.08 ± 0.01 | 0.00 ± <0.01 |

The DFT code runs printed above had no spin, so they give no magnetic field at a nucleus.

### Pictures

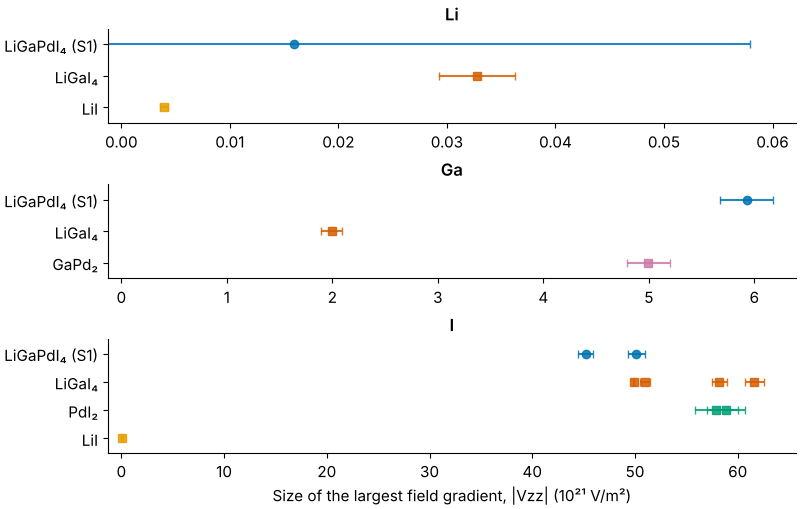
The size of the largest principal field gradient, |Vzz|, at each site of LiGaPdI4 (S1), as circles, and of its competing phases, as squares, in VASP's r²SCAN. A bar is the change to LAK. Each element has its own scale.

Each is the whole time from the start to the converged result. Like runs can differ several times over from one machine to another.

```
Our DFT code, r²SCAN, densities at the nuclei, LiGaPdI4 (S1), 28 atoms, 500 eV, 2×2×2 k-points: 0.18 min on 16 virtual CPU cores (Intel(R) Xeon(R) Processor)
Our DFT code, HSE06, densities at the nuclei, LiGaPdI4 (S1), 28 atoms, 500 eV, 2×2×2 k-points: 8.6 min on 16 virtual CPU cores (Intel(R) Xeon(R) Processor @ 2.50GHz)
Our DFT code, r²SCAN, densities at the nuclei, LiGaI4, 24 atoms, 500 eV, 3×2×2 k-points: 0.17 min on 16 virtual CPU cores (Intel(R) Xeon(R) Processor)
Our DFT code, HSE06, densities at the nuclei, LiGaI4, 24 atoms, 500 eV, 3×2×2 k-points: 3.1 min on 16 virtual CPU cores (Intel(R) Xeon(R) Processor)
Our DFT code, r²SCAN, densities at the nuclei, LiI, 4 atoms, 500 eV, 5×5×3 k-points: 0.03 min on 16 virtual CPU cores (Intel(R) Xeon(R) Processor)
Our DFT code, HSE06, densities at the nuclei, LiI, 4 atoms, 500 eV, 5×5×3 k-points: 0.32 min on 16 virtual CPU cores (Intel(R) Xeon(R) Processor @ 2.50GHz)
```

Further known sources of error: the PAW files or their frozen cores.

## Core-level photoemission of LiGaPdI4, polymorph S1

A core electron's binding energy is the cost of taking it out, and has two parts. The first is the depth of its level in the ground state, which follows the electrostatic potential at the atom. The second is the energy that the other electrons gain as they screen the hole. The second's change between crystals can outweigh the first's, so both are calculated. What the hole adds to the depth is E(hole) − E(ground) + the level in that supercell + the images' correction, or in a metal less the Fermi level in place of that correction. Softer PAW files move the zero of all levels, so a supercell's level differs from that in the crystal's own cell.

The depths come from the crystal's own cell, in r²SCAN at a cutoff of 500 eV, on the structure that r²SCAN+rVV10 relaxed. They are repeated in LAK, a meta-GGA of another design, for an error bar. A level includes exchange and correlation, and feels the potential over its own shell, so its shifts differ from shell to shell, and from those of the electrostatic potential at the core. The holes are made one at a time in supercells, in the same functional at 450 eV with the atoms held, and with softer PAW files for the atoms that only screen. They are made on sites that are picked to differ in depth and in neighbours, and each other site takes the screening of the one that is most like it in both.

Every energy with a hole holds a constant of that atom's PAW file, so the sums below aren't binding energies, and only their differences between crystals or sites have meaning. Each crystal's energies are counted from its own valence top, or from its Fermi level if it has no gap. A spectrometer counts from the Fermi level, whose place in a gap depends on the sample, so a measurement would shift all of one insulator's lines together, and their spacings are the safer test. Spin–orbit partners, multiplets and satellites aren't calculated.

Ordering of polymorph S1: S1, P4322, 28 atoms, standing for orderings with 100% of the polymorph's weight at 300 K. Taken as metals: GaPd2.

They made up the lowest mixture of competing phases at 0 K in the learned potential of the structure search. DFT may favour another mixture, so a sample that split could hold other phases, with other spectra.

### LiGaPdI4, polymorph S1

Within 0.02 Å its space group is P4322, and its cell of 28 atoms has these vectors in Å, which fix x, y and z: a₁ = (8.4667, 0.0000, 0.0000); a₂ = (0.0000, 8.4667, 0.0000); a₃ = (0.0000, 0.0000, 12.0167). Each atom's number in VASP's tables for this cell (a supercell has its own), its site and its fractional coordinates are:

(This output is printed above, under “Field gradients at the nuclei of LiGaPdI4, polymorph S1”.)

(This table is printed above, under “Field gradients at the nuclei of LiGaPdI4, polymorph S1”.)

The ground state in r²SCAN, on a 3×3×2 mesh, where the highest filled level is at 3.0293 and the lowest empty one at 3.8388 eV. Its core levels, by atom, are:

```
       N       E                     dE             d eps       ncg     rms          rms(c)
DAV:   9    -0.553783744196E+03    0.57519E-06   -0.28024E-05  1952   0.410E-02
   1 F= -.55378374E+03 E0= -.55378374E+03  d E =-.987066E-14

the core state eigenenergies are
   1-  1s    -46.8832
   2-  1s    -46.8833
   3-  1s    -46.8833
   4-  1s    -46.8832
   5-  1s -10288.2634  2s  -1276.7316  2p  -1114.5333  3s   -149.8765  3p    -99.8222
   6-  1s -10288.2634  2s  -1276.7316  2p  -1114.5333  3s   -149.8765  3p    -99.8222
   7-  1s -10288.2634  2s  -1276.7316  2p  -1114.5333  3s   -149.8765  3p    -99.8222
   8-  1s -10288.2634  2s  -1276.7316  2p  -1114.5333  3s   -149.8765  3p    -99.8222
   9-  1s -24264.6458  2s  -3562.3598  2p  -3199.2645  3s   -649.2331  3p   -528.6216
       3d   -336.9680
  10-  1s -24264.6458  2s  -3562.3598  2p  -3199.2645  3s   -649.2331  3p   -528.6216
       3d   -336.9680
  11-  1s -24264.6458  2s  -3562.3598  2p  -3199.2645  3s   -649.2331  3p   -528.6216
       3d   -336.9680
  12-  1s -24264.6458  2s  -3562.3598  2p  -3199.2645  3s   -649.2331  3p   -528.6216
       3d   -336.9680
  13-  1s -33095.1559  2s  -5133.4776  2p  -4613.1285  3s  -1040.9955  3p   -871.1874
       3d   -617.1044  4s   -180.8964  4p   -127.1189  4d    -48.0611
  14-  1s -33095.1559  2s  -5133.4776  2p  -4613.1285  3s  -1040.9955  3p   -871.1874
       3d   -617.1044  4s   -180.8964  4p   -127.1189  4d    -48.0611
  15-  1s -33095.1559  2s  -5133.4776  2p  -4613.1285  3s  -1040.9955  3p   -871.1874
       3d   -617.1044  4s   -180.8964  4p   -127.1189  4d    -48.0611
  16-  1s -33095.1559  2s  -5133.4776  2p  -4613.1285  3s  -1040.9955  3p   -871.1874
       3d   -617.1044  4s   -180.8964  4p   -127.1189  4d    -48.0611
  17-  1s -33095.3180  2s  -5133.6261  2p  -4613.2784  3s  -1041.1321  3p   -871.3241
       3d   -617.2419  4s   -181.0143  4p   -127.2346  4d    -48.1679
  18-  1s -33095.3180  2s  -5133.6261  2p  -4613.2784  3s  -1041.1321  3p   -871.3241
       3d   -617.2419  4s   -181.0143  4p   -127.2346  4d    -48.1679
  19-  1s -33095.3180  2s  -5133.6261  2p  -4613.2784  3s  -1041.1321  3p   -871.3241
       3d   -617.2419  4s   -181.0143  4p   -127.2346  4d    -48.1679
  20-  1s -33095.3180  2s  -5133.6261  2p  -4613.2784  3s  -1041.1321  3p   -871.3241
       3d   -617.2419  4s   -181.0143  4p   -127.2346  4d    -48.1679
  21-  1s -33095.1559  2s  -5133.4776  2p  -4613.1285  3s  -1040.9955  3p   -871.1874
       3d   -617.1044  4s   -180.8964  4p   -127.1189  4d    -48.0611
  22-  1s -33095.1559  2s  -5133.4776  2p  -4613.1285  3s  -1040.9955  3p   -871.1874
       3d   -617.1044  4s   -180.8964  4p   -127.1189  4d    -48.0611
  23-  1s -33095.1559  2s  -5133.4776  2p  -4613.1285  3s  -1040.9955  3p   -871.1874
       3d   -617.1044  4s   -180.8964  4p   -127.1189  4d    -48.0611
  24-  1s -33095.1559  2s  -5133.4776  2p  -4613.1285  3s  -1040.9955  3p   -871.1874
       3d   -617.1044  4s   -180.8964  4p   -127.1189  4d    -48.0611
  25-  1s -33095.3180  2s  -5133.6261  2p  -4613.2784  3s  -1041.1321  3p   -871.3241
       3d   -617.2419  4s   -181.0143  4p   -127.2346  4d    -48.1679
  26-  1s -33095.3180  2s  -5133.6261  2p  -4613.2784  3s  -1041.1321  3p   -871.3241
       3d   -617.2419  4s   -181.0143  4p   -127.2346  4d    -48.1679
  27-  1s -33095.3180  2s  -5133.6261  2p  -4613.2784  3s  -1041.1321  3p   -871.3241
       3d   -617.2419  4s   -181.0143  4p   -127.2346  4d    -48.1679
  28-  1s -33095.3180  2s  -5133.6261  2p  -4613.2784  3s  -1041.1321  3p   -871.3241
       3d   -617.2419  4s   -181.0143  4p   -127.2346  4d    -48.1679
```

The ground state in LAK, on a 3×3×2 mesh, where the highest filled level is at 3.2524 and the lowest empty one at 4.1819 eV. Its core levels, by atom, are:

```
       N       E                     dE             d eps       ncg     rms          rms(c)
DAV:  10     0.666452174121E+03    0.40493E-06   -0.44659E-06  1248   0.147E-02
   1 F= 0.66645217E+03 E0= 0.66645217E+03  d E =-.144102E-16

the core state eigenenergies are
   1-  1s    -46.6471
   2-  1s    -46.6472
   3-  1s    -46.6472
   4-  1s    -46.6471
   5-  1s -10300.3014  2s  -1282.4368  2p  -1120.9738  3s   -152.5383  3p   -102.1339
   6-  1s -10300.3014  2s  -1282.4368  2p  -1120.9738  3s   -152.5383  3p   -102.1339
   7-  1s -10300.3018  2s  -1282.4373  2p  -1120.9742  3s   -152.5387  3p   -102.1344
   8-  1s -10300.3018  2s  -1282.4373  2p  -1120.9742  3s   -152.5387  3p   -102.1344
   9-  1s -24285.1084  2s  -3573.5009  2p  -3211.4164  3s   -653.6207  3p   -532.9868
       3d   -341.5015
  10-  1s -24285.1084  2s  -3573.5009  2p  -3211.4164  3s   -653.6207  3p   -532.9868
       3d   -341.5015
  11-  1s -24285.1084  2s  -3573.5009  2p  -3211.4164  3s   -653.6207  3p   -532.9868
       3d   -341.5015
  12-  1s -24285.1084  2s  -3573.5009  2p  -3211.4164  3s   -653.6207  3p   -532.9868
       3d   -341.5015
  13-  1s -33119.3732  2s  -5147.0602  2p  -4627.8913  3s  -1046.3285  3p   -876.6919
       3d   -623.3017  4s   -183.4930  4p   -129.6160  4d    -50.0678
  14-  1s -33119.3732  2s  -5147.0602  2p  -4627.8913  3s  -1046.3285  3p   -876.6919
       3d   -623.3017  4s   -183.4930  4p   -129.6160  4d    -50.0678
  15-  1s -33119.3732  2s  -5147.0602  2p  -4627.8913  3s  -1046.3285  3p   -876.6919
       3d   -623.3017  4s   -183.4930  4p   -129.6160  4d    -50.0678
  16-  1s -33119.3732  2s  -5147.0602  2p  -4627.8913  3s  -1046.3285  3p   -876.6919
       3d   -623.3017  4s   -183.4930  4p   -129.6160  4d    -50.0678
  17-  1s -33119.4442  2s  -5147.1241  2p  -4627.9557  3s  -1046.3890  3p   -876.7525
       3d   -623.3622  4s   -183.5488  4p   -129.6714  4d    -50.1177
  18-  1s -33119.4442  2s  -5147.1241  2p  -4627.9557  3s  -1046.3890  3p   -876.7525
       3d   -623.3622  4s   -183.5488  4p   -129.6714  4d    -50.1177
  19-  1s -33119.4442  2s  -5147.1241  2p  -4627.9557  3s  -1046.3890  3p   -876.7525
       3d   -623.3622  4s   -183.5488  4p   -129.6714  4d    -50.1177
  20-  1s -33119.4442  2s  -5147.1241  2p  -4627.9557  3s  -1046.3890  3p   -876.7525
       3d   -623.3622  4s   -183.5488  4p   -129.6714  4d    -50.1177
  21-  1s -33119.3732  2s  -5147.0602  2p  -4627.8913  3s  -1046.3285  3p   -876.6919
       3d   -623.3017  4s   -183.4930  4p   -129.6160  4d    -50.0678
  22-  1s -33119.3732  2s  -5147.0602  2p  -4627.8913  3s  -1046.3285  3p   -876.6919
       3d   -623.3017  4s   -183.4930  4p   -129.6160  4d    -50.0678
  23-  1s -33119.3732  2s  -5147.0602  2p  -4627.8913  3s  -1046.3285  3p   -876.6919
       3d   -623.3017  4s   -183.4930  4p   -129.6160  4d    -50.0678
  24-  1s -33119.3732  2s  -5147.0602  2p  -4627.8913  3s  -1046.3285  3p   -876.6919
       3d   -623.3017  4s   -183.4930  4p   -129.6160  4d    -50.0678
  25-  1s -33119.4442  2s  -5147.1241  2p  -4627.9557  3s  -1046.3890  3p   -876.7525
       3d   -623.3622  4s   -183.5488  4p   -129.6714  4d    -50.1177
  26-  1s -33119.4442  2s  -5147.1241  2p  -4627.9557  3s  -1046.3890  3p   -876.7525
       3d   -623.3622  4s   -183.5488  4p   -129.6714  4d    -50.1177
  27-  1s -33119.4442  2s  -5147.1241  2p  -4627.9557  3s  -1046.3890  3p   -876.7525
       3d   -623.3622  4s   -183.5488  4p   -129.6714  4d    -50.1177
  28-  1s -33119.4442  2s  -5147.1241  2p  -4627.9557  3s  -1046.3890  3p   -876.7525
       3d   -623.3622  4s   -183.5488  4p   -129.6714  4d    -50.1177
```

A level's depth is the highest filled level less its own energy:

| Site | Shell | Depth in r²SCAN (eV) | Depth in LAK (eV) |
| --- | --- | --- | --- |
| Li1 | 1s | 49.913 | 49.900 |
| Ga1 | 2p | 1117.563 | 1124.226 |
| Pd1 | 3d | 339.997 | 344.754 |
| I1 | 3d | 620.134 | 626.554 |
| I2 | 3d | 620.271 | 626.615 |

Its holes are made in a supercell of 56 atoms, in which a hole's images lie at least 12.0 Å away. The electron leaves the cell, whose charge a uniform background cancels.

The charge's images are screened by the electrons' permittivity, which r²SCAN gives, for independent particles and at zero frequency, as:

```
  frequency dependent      REAL DIELECTRIC FUNCTION (independent particle, no local field effects) density-density
     E(ev)        X           Y           Z
  ------------------------------------------------
    0.000000    6.622212    6.622212    7.462014
```

Only the diagonal is shown and used.

With it, Ewald's sum for a point charge in this supercell gives 0.251 eV, which the images have taken off the hole's energy and is added back.

A hole in Li1's 1s shell, on a 2×2×2 mesh. The settings with the hole are below, and then the last cycles without it and with it.

```
ENCUT = 450
LREAL = Auto
NBANDS = 177
ISMEAR = 0
SIGMA = 0.03
METAGGA = R2SCAN
ICORELEVEL = 2
CLNT = 1
CLN = 1
CLL = 0
CLZ = 1
NELECT = 336.0

       N       E                     dE             d eps       ncg     rms          rms(c)
DAV:   8    -0.111959324710E+04    0.42386E-04   -0.56935E-04  2415   0.109E-01    0.106E-01
DAV:   9    -0.111959323271E+04    0.14383E-04   -0.17588E-04  1755   0.524E-02
   1 F= -.11195932E+04 E0= -.11195932E+04  d E =-.364537E-16
the core state eigenenergies are
   1-  1s    -46.8592

       N       E                     dE             d eps       ncg     rms          rms(c)
DAV:  35    -0.111355948079E+04    0.17268E-03   -0.41655E-04  2340   0.406E-02    0.223E-01
DAV:  36    -0.111355944476E+04    0.36027E-04   -0.15309E-04  1725   0.240E-02
   1 F= -.11135594E+04 E0= -.11135594E+04  d E =-.107563E-13
```

VASP's list of core levels for the supercell without the hole has it at -46.8592 eV. So the hole adds (-1113.559) − (-1119.593) + (-46.859) + 0.251 = -40.575 eV to the level's depth.

A hole in Ga1's 2p shell, on a 2×2×2 mesh. The settings with the hole are below, and then the last cycles without it and with it.

```
ENCUT = 450
LREAL = Auto
NBANDS = 182
ISMEAR = 0
SIGMA = 0.03
NELECT = 346.0
METAGGA = R2SCAN
ICORELEVEL = 2
CLNT = 2
CLN = 2
CLL = 1
CLZ = 1

       N       E                     dE             d eps       ncg     rms          rms(c)
DAV:   8    -0.111956288014E+04   -0.29073E-04   -0.80757E-04  2400   0.930E-02    0.105E-01
DAV:   9    -0.111956286279E+04    0.17342E-04   -0.10717E-04  1232   0.485E-02
   1 F= -.11195629E+04 E0= -.11195629E+04  d E =-.646599E-17
the core state eigenenergies are
   9-  1s -10288.1854  2s  -1276.6543  2p  -1114.4560  3s   -149.7960  3p    -99.7417

       N       E                     dE             d eps       ncg     rms          rms(c)
DAV:  12    -0.147814352152E+04   -0.28527E-04   -0.88210E-04  2338   0.749E-02    0.185E-01
DAV:  13    -0.147814352416E+04   -0.26445E-05   -0.27343E-05  1200   0.158E-02
   1 F= -.14781435E+04 E0= -.14781435E+04  d E =-.908584E-13
```

VASP's list of core levels for the supercell without the hole has it at -1114.4560 eV. So the hole adds (-1478.144) − (-1119.563) + (-1114.456) + 0.251 = -1472.786 eV to the level's depth.

A hole in Pd1's 3d shell, on a 2×2×2 mesh. The settings with the hole are below, and then the last cycles without it and with it.

```
ENCUT = 450
LREAL = Auto
NBANDS = 181
ISMEAR = 0
SIGMA = 0.03
NELECT = 344.0
METAGGA = R2SCAN
ICORELEVEL = 2
CLNT = 3
CLN = 3
CLL = 2
CLZ = 1

       N       E                     dE             d eps       ncg     rms          rms(c)
DAV:  10    -0.111811379564E+04    0.60973E-05   -0.10825E-03  3344   0.130E-01    0.610E-02
DAV:  11    -0.111811379324E+04    0.24013E-05   -0.66924E-05  1200   0.437E-02
   1 F= -.11181138E+04 E0= -.11181138E+04  d E =-.165577E-76
the core state eigenenergies are
  17-  1s -24264.5165  2s  -3562.2450  2p  -3199.1472  3s   -649.1498  3p   -528.5384
       3d   -336.8824

       N       E                     dE             d eps       ncg     rms          rms(c)
DAV:  19    -0.150476790572E+04    0.19320E-03   -0.56587E-04  2312   0.167E-01    0.185E-01
DAV:  20    -0.150476788259E+04    0.23128E-04   -0.45777E-04  2648   0.722E-02
   1 F= -.15047679E+04 E0= -.15047679E+04  d E =-.314923E-17
```

VASP's list of core levels for the supercell without the hole has it at -336.8824 eV. So the hole adds (-1504.768) − (-1118.114) + (-336.882) + 0.251 = -723.286 eV to the level's depth.

A hole in I1's 3d shell, on a 2×2×2 mesh. The settings with the hole are below, and then the last cycles without it and with it.

```
ENCUT = 450
LREAL = Auto
NBANDS = 177
ISMEAR = 0
SIGMA = 0.03
METAGGA = R2SCAN
ICORELEVEL = 2
CLNT = 4
CLN = 3
CLL = 2
CLZ = 1
NELECT = 336.0

       N       E                     dE             d eps       ncg     rms          rms(c)
DAV:   8    -0.111960162316E+04    0.44685E-05   -0.57469E-04  3016   0.937E-02    0.972E-02
DAV:   9    -0.111960160620E+04    0.16965E-04   -0.14600E-04  1992   0.576E-02
   1 F= -.11196016E+04 E0= -.11196016E+04  d E =-.700856E-18
the core state eigenenergies are
  25-  1s -33095.1054  2s  -5133.4275  2p  -4613.0784  3s  -1040.9456  3p   -871.1375
       3d   -617.0545  4s   -180.8470  4p   -127.0695  4d    -48.0119

       N       E                     dE             d eps       ncg     rms          rms(c)
DAV:  13    -0.110379519227E+04   -0.22945E-04   -0.59117E-04  2992   0.559E-02    0.676E-02
DAV:  14    -0.110379519364E+04   -0.13699E-05   -0.26816E-05  1536   0.138E-02
   1 F= -.11037952E+04 E0= -.11037952E+04  d E =-.335208E-14
```

VASP's list of core levels for the supercell without the hole has it at -617.0545 eV. So the hole adds (-1103.795) − (-1119.602) + (-617.054) + 0.251 = -600.997 eV to the level's depth.

A hole in I2's 3d shell, on a 2×2×2 mesh. The settings with the hole are below, and then the last cycles without it and with it.

```
ENCUT = 450
LREAL = Auto
NBANDS = 177
ISMEAR = 0
SIGMA = 0.03
METAGGA = R2SCAN
ICORELEVEL = 2
CLNT = 4
CLN = 3
CLL = 2
CLZ = 1
NELECT = 336.0

       N       E                     dE             d eps       ncg     rms          rms(c)
DAV:   8    -0.111960315119E+04    0.70400E-05   -0.57301E-04  3008   0.945E-02    0.995E-02
DAV:   9    -0.111960313337E+04    0.17819E-04   -0.15244E-04  2048   0.581E-02
   1 F= -.11196031E+04 E0= -.11196031E+04  d E =-.816178E-18
the core state eigenenergies are
  25-  1s -33095.2697  2s  -5133.5782  2p  -4613.2304  3s  -1041.0847  3p   -871.2767
       3d   -617.1944  4s   -180.9679  4p   -127.1883  4d    -48.1218

       N       E                     dE             d eps       ncg     rms          rms(c)
DAV:  13    -0.110400815993E+04   -0.74940E-04   -0.68483E-04  3072   0.561E-02    0.893E-02
DAV:  14    -0.110400817307E+04   -0.13135E-04   -0.59312E-05  1664   0.167E-02
   1 F= -.11040082E+04 E0= -.11040082E+04  d E =-.645893E-17
```

VASP's list of core levels for the supercell without the hole has it at -617.1944 eV. So the hole adds (-1104.008) − (-1119.603) + (-617.194) + 0.251 = -601.349 eV to the level's depth.

| Site | Depth (eV) | Hole taken from | What it adds (eV) | Sum (eV) |
| --- | --- | --- | --- | --- |
| Li1 | 49.913 | Li1 | -40.575 | 9.338 |
| Ga1 | 1117.563 | Ga1 | -1472.786 | -355.223 |
| Pd1 | 339.997 | Pd1 | -723.286 | -383.289 |
| I1 | 620.134 | I1 | -600.997 | 19.136 |
| I2 | 620.271 | I2 | -601.349 | 18.922 |

### LiGaI4, a competing phase

Within 0.02 Å its space group is P21/c, and its cell of 24 atoms has these vectors in Å, which fix x, y and z: a₁ = (0.0000, -7.3668, 0.0000); a₂ = (-8.0563, 0.0000, 0.0058); a₃ = (0.6869, 0.0000, -14.6823). Each atom's number in VASP's tables for this cell (a supercell has its own), its site and its fractional coordinates are:

(This output is printed above, under “Field gradients at the nuclei of LiGaPdI4, polymorph S1”.)

(This table is printed above, under “Field gradients at the nuclei of LiGaPdI4, polymorph S1”.)

The ground state in r²SCAN, on a 3×3×2 mesh, where the highest filled level is at 1.1470 and the lowest empty one at 3.9552 eV. Its core levels, by atom, are:

```
       N       E                     dE             d eps       ncg     rms          rms(c)
DAV:   9    -0.468901463598E+03    0.16066E-06   -0.18343E-06  1112   0.980E-03
   1 F= -.46890146E+03 E0= -.46890146E+03  d E =-.266122E-21

the core state eigenenergies are
   1-  1s    -48.1678
   2-  1s    -48.1678
   3-  1s    -48.1678
   4-  1s    -48.1678
   5-  1s -10289.5105  2s  -1277.9854  2p  -1115.7856  3s   -151.1553  3p   -101.1009
   6-  1s -10289.5105  2s  -1277.9854  2p  -1115.7856  3s   -151.1553  3p   -101.1009
   7-  1s -10289.5105  2s  -1277.9854  2p  -1115.7856  3s   -151.1553  3p   -101.1009
   8-  1s -10289.5105  2s  -1277.9854  2p  -1115.7856  3s   -151.1553  3p   -101.1009
   9-  1s -33096.2468  2s  -5134.5683  2p  -4614.2193  3s  -1042.0855  3p   -872.2774
       3d   -618.1945  4s   -181.9850  4p   -128.2073  4d    -49.1492
  10-  1s -33096.0819  2s  -5134.4035  2p  -4614.0544  3s  -1041.9217  3p   -872.1136
       3d   -618.0305  4s   -181.8237  4p   -128.0464  4d    -48.9889
  11-  1s -33096.2667  2s  -5134.5883  2p  -4614.2392  3s  -1042.1065  3p   -872.2984
       3d   -618.2154  4s   -182.0085  4p   -128.2311  4d    -49.1737
  12-  1s -33096.0819  2s  -5134.4035  2p  -4614.0544  3s  -1041.9217  3p   -872.1136
       3d   -618.0305  4s   -181.8237  4p   -128.0464  4d    -48.9889
  13-  1s -33096.0819  2s  -5134.4035  2p  -4614.0544  3s  -1041.9217  3p   -872.1136
       3d   -618.0305  4s   -181.8237  4p   -128.0464  4d    -48.9889
  14-  1s -33096.1250  2s  -5134.4465  2p  -4614.0974  3s  -1041.9643  3p   -872.1562
       3d   -618.0732  4s   -181.8652  4p   -128.0877  4d    -49.0297
  15-  1s -33096.1250  2s  -5134.4465  2p  -4614.0974  3s  -1041.9643  3p   -872.1562
       3d   -618.0732  4s   -181.8652  4p   -128.0877  4d    -49.0297
  16-  1s -33096.1250  2s  -5134.4465  2p  -4614.0974  3s  -1041.9643  3p   -872.1562
       3d   -618.0732  4s   -181.8652  4p   -128.0877  4d    -49.0297
  17-  1s -33096.2667  2s  -5134.5883  2p  -4614.2392  3s  -1042.1065  3p   -872.2984
       3d   -618.2154  4s   -182.0085  4p   -128.2311  4d    -49.1737
  18-  1s -33096.2667  2s  -5134.5883  2p  -4614.2392  3s  -1042.1065  3p   -872.2984
       3d   -618.2154  4s   -182.0085  4p   -128.2311  4d    -49.1737
  19-  1s -33096.1250  2s  -5134.4465  2p  -4614.0974  3s  -1041.9643  3p   -872.1562
       3d   -618.0732  4s   -181.8652  4p   -128.0877  4d    -49.0297
  20-  1s -33096.2468  2s  -5134.5683  2p  -4614.2193  3s  -1042.0855  3p   -872.2774
       3d   -618.1945  4s   -181.9850  4p   -128.2073  4d    -49.1492
  21-  1s -33096.2468  2s  -5134.5683  2p  -4614.2193  3s  -1042.0855  3p   -872.2774
       3d   -618.1945  4s   -181.9850  4p   -128.2073  4d    -49.1492
  22-  1s -33096.2667  2s  -5134.5883  2p  -4614.2392  3s  -1042.1065  3p   -872.2984
       3d   -618.2154  4s   -182.0085  4p   -128.2311  4d    -49.1737
  23-  1s -33096.0819  2s  -5134.4035  2p  -4614.0544  3s  -1041.9217  3p   -872.1136
       3d   -618.0305  4s   -181.8237  4p   -128.0464  4d    -48.9889
  24-  1s -33096.2468  2s  -5134.5683  2p  -4614.2193  3s  -1042.0855  3p   -872.2774
       3d   -618.1945  4s   -181.9850  4p   -128.2073  4d    -49.1492
```

The ground state in LAK, on a 3×3×2 mesh, where the highest filled level is at 1.3268 and the lowest empty one at 4.3150 eV. Its core levels, by atom, are:

```
       N       E                     dE             d eps       ncg     rms          rms(c)
DAV:   9     0.561456999015E+03    0.23893E-05   -0.34250E-06  1152   0.116E-02
   1 F= 0.56145700E+03 E0= 0.56145700E+03  d E =-.310859E-21

the core state eigenenergies are
   1-  1s    -47.9532
   2-  1s    -47.9532
   3-  1s    -47.9532
   4-  1s    -47.9532
   5-  1s -10301.5153  2s  -1283.6584  2p  -1122.1936  3s   -153.7915  3p   -103.3865
   6-  1s -10301.5153  2s  -1283.6584  2p  -1122.1936  3s   -153.7915  3p   -103.3865
   7-  1s -10301.5153  2s  -1283.6584  2p  -1122.1936  3s   -153.7915  3p   -103.3865
   8-  1s -10301.5153  2s  -1283.6584  2p  -1122.1936  3s   -153.7915  3p   -103.3865
   9-  1s -33120.4956  2s  -5148.1817  2p  -4629.0130  3s  -1047.4481  3p   -877.8116
       3d   -624.4215  4s   -184.6093  4p   -130.7320  4d    -51.1828
  10-  1s -33120.3402  2s  -5148.0257  2p  -4628.8570  3s  -1047.2923  3p   -877.6557
       3d   -624.2656  4s   -184.4541  4p   -130.5769  4d    -51.0275
  11-  1s -33120.5156  2s  -5148.2019  2p  -4629.0331  3s  -1047.4695  3p   -877.8329
       3d   -624.4427  4s   -184.6329  4p   -130.7559  4d    -51.2074
  12-  1s -33120.3402  2s  -5148.0257  2p  -4628.8570  3s  -1047.2923  3p   -877.6557
       3d   -624.2656  4s   -184.4541  4p   -130.5769  4d    -51.0275
  13-  1s -33120.3402  2s  -5148.0257  2p  -4628.8570  3s  -1047.2923  3p   -877.6557
       3d   -624.2656  4s   -184.4541  4p   -130.5769  4d    -51.0275
  14-  1s -33120.3756  2s  -5148.0615  2p  -4628.8927  3s  -1047.3285  3p   -877.6919
       3d   -624.3018  4s   -184.4907  4p   -130.6134  4d    -51.0639
  15-  1s -33120.3756  2s  -5148.0615  2p  -4628.8927  3s  -1047.3285  3p   -877.6919
       3d   -624.3018  4s   -184.4907  4p   -130.6134  4d    -51.0639
  16-  1s -33120.3756  2s  -5148.0615  2p  -4628.8927  3s  -1047.3285  3p   -877.6919
       3d   -624.3018  4s   -184.4907  4p   -130.6134  4d    -51.0639
  17-  1s -33120.5156  2s  -5148.2019  2p  -4629.0331  3s  -1047.4695  3p   -877.8329
       3d   -624.4427  4s   -184.6329  4p   -130.7559  4d    -51.2074
  18-  1s -33120.5156  2s  -5148.2019  2p  -4629.0331  3s  -1047.4695  3p   -877.8329
       3d   -624.4427  4s   -184.6329  4p   -130.7559  4d    -51.2074
  19-  1s -33120.3756  2s  -5148.0615  2p  -4628.8927  3s  -1047.3285  3p   -877.6919
       3d   -624.3018  4s   -184.4907  4p   -130.6134  4d    -51.0639
  20-  1s -33120.4956  2s  -5148.1817  2p  -4629.0130  3s  -1047.4481  3p   -877.8116
       3d   -624.4215  4s   -184.6093  4p   -130.7320  4d    -51.1828
  21-  1s -33120.4956  2s  -5148.1817  2p  -4629.0130  3s  -1047.4481  3p   -877.8116
       3d   -624.4215  4s   -184.6093  4p   -130.7320  4d    -51.1828
  22-  1s -33120.5156  2s  -5148.2019  2p  -4629.0331  3s  -1047.4695  3p   -877.8329
       3d   -624.4427  4s   -184.6329  4p   -130.7559  4d    -51.2074
  23-  1s -33120.3402  2s  -5148.0257  2p  -4628.8570  3s  -1047.2923  3p   -877.6557
       3d   -624.2656  4s   -184.4541  4p   -130.5769  4d    -51.0275
  24-  1s -33120.4956  2s  -5148.1817  2p  -4629.0130  3s  -1047.4481  3p   -877.8116
       3d   -624.4215  4s   -184.6093  4p   -130.7320  4d    -51.1828
```

A level's depth is the highest filled level less its own energy:

| Site | Shell | Depth in r²SCAN (eV) | Depth in LAK (eV) |
| --- | --- | --- | --- |
| Li1 | 1s | 49.315 | 49.280 |
| Ga1 | 2p | 1116.933 | 1123.520 |
| I1 | 3d | 619.341 | 625.748 |
| I2 | 3d | 619.178 | 625.592 |
| I3 | 3d | 619.362 | 625.769 |
| I4 | 3d | 619.220 | 625.629 |

Its holes are made in a supercell of 48 atoms, in which a hole's images lie at least 10.9 Å away. The electron leaves the cell, whose charge a uniform background cancels.

The charge's images are screened by the electrons' permittivity, which r²SCAN gives, for independent particles and at zero frequency, as:

```
  frequency dependent      REAL DIELECTRIC FUNCTION (independent particle, no local field effects) density-density
     E(ev)        X           Y           Z          XY          YZ          ZX
  --------------------------------------------------------------------------------------------------------------
    0.000000    4.492907    4.299417    4.476335    0.000000    0.000000    0.067020
```

With it, Ewald's sum for a point charge in this supercell gives 0.373 eV, which the images have taken off the hole's energy and is added back.

A hole in Li1's 1s shell, on a 2×2×1 mesh. The settings with the hole are below, and then the last cycles without it and with it.

```
ENCUT = 450
LREAL = Auto
NBANDS = 136
ISMEAR = 0
SIGMA = 0.03
METAGGA = R2SCAN
ICORELEVEL = 2
CLNT = 1
CLN = 1
CLL = 0
CLZ = 1
NELECT = 256.0

       N       E                     dE             d eps       ncg     rms          rms(c)
DAV:   5    -0.937754420129E+03    0.47817E-04   -0.61115E-04  1440   0.538E-02    0.496E-01
DAV:   6    -0.937754393431E+03    0.26698E-04   -0.76472E-05   825   0.251E-02
   1 F= -.93775439E+03 E0= -.93775439E+03  d E =-.609742E-19
the core state eigenenergies are
   1-  1s    -48.2235

       N       E                     dE             d eps       ncg     rms          rms(c)
DAV:  14    -0.930205140264E+03    0.55417E-04   -0.43509E-04  1320   0.514E-02    0.298E-01
DAV:  15    -0.930205145939E+03   -0.56747E-05   -0.49815E-05   780   0.154E-02
   1 F= -.93020515E+03 E0= -.93020515E+03  d E =-.285299E-13
```

VASP's list of core levels for the supercell without the hole has it at -48.2235 eV. So the hole adds (-930.205) − (-937.754) + (-48.224) + 0.373 = -40.301 eV to the level's depth.

A hole in Ga1's 2p shell, on a 2×2×1 mesh. The settings with the hole are below, and then the last cycles without it and with it.

```
ENCUT = 450
LREAL = Auto
NBANDS = 141
ISMEAR = 0
SIGMA = 0.03
NELECT = 266.0
METAGGA = R2SCAN
ICORELEVEL = 2
CLNT = 2
CLN = 2
CLL = 1
CLZ = 1

       N       E                     dE             d eps       ncg     rms          rms(c)
DAV:   5    -0.937754116591E+03   -0.28035E-05   -0.12944E-03  1528   0.103E-01    0.606E-01
DAV:   6    -0.937754147315E+03   -0.30725E-04   -0.88146E-05   720   0.283E-02
   1 F= -.93775415E+03 E0= -.93775415E+03  d E =-.622844E-14
the core state eigenenergies are
   9-  1s -10289.5254  2s  -1277.9997  2p  -1115.7998  3s   -151.1724  3p   -101.1182

       N       E                     dE             d eps       ncg     rms          rms(c)
DAV:  11    -0.129468006451E+04   -0.10056E-02   -0.10678E-02  1298   0.222E-01    0.531E-01
DAV:  12    -0.129468006975E+04   -0.52350E-05   -0.35157E-04  1240   0.519E-02
   1 F= -.12946801E+04 E0= -.12946801E+04  d E =-.128750E-19
```

VASP's list of core levels for the supercell without the hole has it at -1115.7998 eV. So the hole adds (-1294.680) − (-937.754) + (-1115.800) + 0.373 = -1472.353 eV to the level's depth.

A hole in I2's 3d shell, on a 2×2×1 mesh. The settings with the hole are below, and then the last cycles without it and with it.

```
ENCUT = 450
LREAL = Auto
NBANDS = 136
ISMEAR = 0
SIGMA = 0.03
METAGGA = R2SCAN
ICORELEVEL = 2
CLNT = 3
CLN = 3
CLL = 2
CLZ = 1
NELECT = 256.0

       N       E                     dE             d eps       ncg     rms          rms(c)
DAV:   7    -0.937762828299E+03    0.83324E-04   -0.10830E-03  1064   0.704E-02    0.155E-01
DAV:   8    -0.937762835875E+03   -0.75759E-05   -0.20163E-04   808   0.316E-02
   1 F= -.93776284E+03 E0= -.93776284E+03  d E =-.941352E-13
the core state eigenenergies are
  17-  1s -33096.1261  2s  -5134.4476  2p  -4614.0986  3s  -1041.9653  3p   -872.1572
       3d   -618.0742  4s   -181.8664  4p   -128.0890  4d    -49.0314

       N       E                     dE             d eps       ncg     rms          rms(c)
DAV:  17    -0.920750778264E+03   -0.62039E-04   -0.94482E-04  1120   0.642E-02    0.191E-01
DAV:  18    -0.920750735149E+03    0.43115E-04   -0.37433E-05   608   0.189E-02
   1 F= -.92075074E+03 E0= -.92075074E+03  d E =-.141298E-21
```

VASP's list of core levels for the supercell without the hole has it at -618.0742 eV. So the hole adds (-920.751) − (-937.763) + (-618.074) + 0.373 = -600.689 eV to the level's depth.

A hole in I3's 3d shell, on a 2×2×1 mesh. The settings with the hole are below, and then the last cycles without it and with it.

```
ENCUT = 450
LREAL = Auto
NBANDS = 136
ISMEAR = 0
SIGMA = 0.03
METAGGA = R2SCAN
ICORELEVEL = 2
CLNT = 3
CLN = 3
CLL = 2
CLZ = 1
NELECT = 256.0

       N       E                     dE             d eps       ncg     rms          rms(c)
DAV:   7    -0.937762782339E+03    0.75745E-04   -0.10930E-03  1096   0.710E-02    0.147E-01
DAV:   8    -0.937762790729E+03   -0.83901E-05   -0.21241E-04   816   0.323E-02
   1 F= -.93776279E+03 E0= -.93776279E+03  d E =-.959986E-13
the core state eigenenergies are
  17-  1s -33096.2825  2s  -5134.6063  2p  -4614.2569  3s  -1042.1272  3p   -872.3190
       3d   -618.2358  4s   -182.0338  4p   -128.2569  4d    -49.2010

       N       E                     dE             d eps       ncg     rms          rms(c)
DAV:  17    -0.920605596911E+03   -0.23094E-04   -0.86439E-04  1104   0.674E-02    0.209E-01
DAV:  18    -0.920605604730E+03   -0.78198E-05   -0.26616E-05   568   0.181E-02
   1 F= -.92060560E+03 E0= -.92060560E+03  d E =-.431681E-11
```

VASP's list of core levels for the supercell without the hole has it at -618.2358 eV. So the hole adds (-920.606) − (-937.763) + (-618.236) + 0.373 = -600.705 eV to the level's depth.

| Site | Depth (eV) | Hole taken from | What it adds (eV) | Sum (eV) |
| --- | --- | --- | --- | --- |
| Li1 | 49.315 | Li1 | -40.301 | 9.014 |
| Ga1 | 1116.933 | Ga1 | -1472.353 | -355.420 |
| I1 | 619.341 | I3 | -600.705 | 18.636 |
| I2 | 619.178 | I2 | -600.689 | 18.489 |
| I3 | 619.362 | I3 | -600.705 | 18.657 |
| I4 | 619.220 | I2 | -600.689 | 18.531 |

### GaPd2, a competing phase

Within 0.02 Å its space group is Pnma, and its cell of 12 atoms has these vectors in Å, which fix x, y and z: a₁ = (0.0000, -4.0284, 0.0000); a₂ = (-5.5307, 0.0000, 0.0000); a₃ = (0.0000, 0.0000, -7.7928). Each atom's number in VASP's tables for this cell (a supercell has its own), its site and its fractional coordinates are:

(This output is printed above, under “Field gradients at the nuclei of LiGaPdI4, polymorph S1”.)

(This table is printed above, under “Field gradients at the nuclei of LiGaPdI4, polymorph S1”.)

The ground state in r²SCAN, on a 8×6×5 mesh, where the Fermi level is at 8.4802 eV. Its core levels, by atom, are:

```
       N       E                     dE             d eps       ncg     rms          rms(c)
DAV:  10    -0.225420232370E+03   -0.16289E-05   -0.13362E-06  7720   0.130E-02
   1 F= -.22542023E+03 E0= -.22540712E+03  d E =-.262292E-01

the core state eigenenergies are
   1-  1s -10282.5875  2s  -1271.1082  2p  -1108.9060  3s   -144.2199  3p    -94.1642
   2-  1s -10282.5875  2s  -1271.1082  2p  -1108.9060  3s   -144.2199  3p    -94.1642
   3-  1s -10282.5875  2s  -1271.1082  2p  -1108.9060  3s   -144.2199  3p    -94.1642
   4-  1s -10282.5875  2s  -1271.1082  2p  -1108.9060  3s   -144.2199  3p    -94.1642
   5-  1s -24259.8360  2s  -3557.5885  2p  -3194.4917  3s   -644.4529  3p   -523.8418
       3d   -332.1910
   6-  1s -24259.8360  2s  -3557.5885  2p  -3194.4917  3s   -644.4529  3p   -523.8418
       3d   -332.1910
   7-  1s -24259.8360  2s  -3557.5885  2p  -3194.4917  3s   -644.4529  3p   -523.8418
       3d   -332.1910
   8-  1s -24259.8360  2s  -3557.5885  2p  -3194.4917  3s   -644.4529  3p   -523.8418
       3d   -332.1910
   9-  1s -24259.7431  2s  -3557.4833  2p  -3194.3874  3s   -644.3441  3p   -523.7329
       3d   -332.0819
  10-  1s -24259.7431  2s  -3557.4833  2p  -3194.3874  3s   -644.3441  3p   -523.7329
       3d   -332.0819
  11-  1s -24259.7431  2s  -3557.4833  2p  -3194.3874  3s   -644.3441  3p   -523.7329
       3d   -332.0819
  12-  1s -24259.7431  2s  -3557.4833  2p  -3194.3874  3s   -644.3441  3p   -523.7329
       3d   -332.0819
```

The ground state in LAK, on a 8×6×5 mesh, where the Fermi level is at 8.8623 eV. Its core levels, by atom, are:

```
       N       E                     dE             d eps       ncg     rms          rms(c)
DAV:  12     0.254199575408E+03   -0.14997E-05   -0.78272E-07  7552   0.906E-03
   1 F= 0.25419958E+03 E0= 0.25421242E+03  d E =-.256799E-01

the core state eigenenergies are
   1-  1s -10294.4456  2s  -1276.6452  2p  -1115.1760  3s   -146.7944  3p    -96.3919
   2-  1s -10294.4456  2s  -1276.6452  2p  -1115.1760  3s   -146.7944  3p    -96.3919
   3-  1s -10294.4456  2s  -1276.6452  2p  -1115.1760  3s   -146.7944  3p    -96.3919
   4-  1s -10294.4456  2s  -1276.6452  2p  -1115.1760  3s   -146.7944  3p    -96.3919
   5-  1s -24280.1579  2s  -3568.5823  2p  -3206.4967  3s   -648.7024  3p   -528.0689
       3d   -336.5847
   6-  1s -24280.1579  2s  -3568.5823  2p  -3206.4967  3s   -648.7024  3p   -528.0689
       3d   -336.5847
   7-  1s -24280.1579  2s  -3568.5823  2p  -3206.4967  3s   -648.7024  3p   -528.0689
       3d   -336.5847
   8-  1s -24280.1579  2s  -3568.5823  2p  -3206.4967  3s   -648.7024  3p   -528.0689
       3d   -336.5847
   9-  1s -24280.0479  2s  -3568.4586  2p  -3206.3737  3s   -648.5745  3p   -527.9409
       3d   -336.4567
  10-  1s -24280.0479  2s  -3568.4586  2p  -3206.3737  3s   -648.5745  3p   -527.9409
       3d   -336.4567
  11-  1s -24280.0479  2s  -3568.4586  2p  -3206.3737  3s   -648.5745  3p   -527.9409
       3d   -336.4567
  12-  1s -24280.0479  2s  -3568.4586  2p  -3206.3737  3s   -648.5745  3p   -527.9409
       3d   -336.4567
```

A level's depth is the Fermi level less its own energy:

| Site | Shell | Depth in r²SCAN (eV) | Depth in LAK (eV) |
| --- | --- | --- | --- |
| Ga1 | 2p | 1117.386 | 1124.038 |
| Pd1 | 3d | 340.671 | 345.447 |
| Pd2 | 3d | 340.562 | 345.319 |

Its holes are made in a supercell of 48 atoms, in which a hole's images lie at least 9.6 Å away. It has no gap, so the electron stays in the cell, at the Fermi level.

A hole in Ga1's 2p shell, on a 4×4×4 mesh. The settings with the hole are below, and then the last cycles without it and with it.

```
ENCUT = 450
LREAL = Auto
NBANDS = 211
ISMEAR = 0
SIGMA = 0.1
NELECT = 379.0
METAGGA = R2SCAN
ICORELEVEL = 2
CLNT = 1
CLN = 2
CLL = 1
CLZ = 1

       N       E                     dE             d eps       ncg     rms          rms(c)
DAV:   6    -0.950344816417E+03    0.68821E-04   -0.10804E-03 13204   0.106E-01    0.404E-02
DAV:   7    -0.950344813653E+03    0.27636E-05   -0.85796E-05  5951   0.451E-02
   1 F= -.95034481E+03 E0= -.95029535E+03  d E =-.989191E-01
the core state eigenenergies are
   1-  1s -10282.7383  2s  -1271.2594  2p  -1109.0572  3s   -144.3696  3p    -94.3139

       N       E                     dE             d eps       ncg     rms          rms(c)
DAV:  10    -0.130633306917E+04   -0.99138E-04   -0.29612E-04  8813   0.438E-02    0.265E-02
DAV:  11    -0.130633310383E+04   -0.34665E-04   -0.88946E-05  6461   0.297E-02
   1 F= -.13063331E+04 E0= -.13062843E+04  d E =-.976344E-01
```

VASP's list of core levels for the supercell without the hole has it at -1109.0572 eV, and that run has its Fermi level at 8.3260 eV. So the hole adds (-1306.284) − (-950.295) + (-1109.057) − (8.326) = -1473.372 eV to the level's depth.

A hole in Pd2's 3d shell, on a 4×4×4 mesh. The settings with the hole are below, and then the last cycles without it and with it.

```
ENCUT = 450
LREAL = Auto
NBANDS = 210
ISMEAR = 0
SIGMA = 0.1
NELECT = 377.0
METAGGA = R2SCAN
ICORELEVEL = 2
CLNT = 2
CLN = 3
CLL = 2
CLZ = 1

       N       E                     dE             d eps       ncg     rms          rms(c)
DAV:  20    -0.948941101576E+03   -0.78657E-04   -0.71046E-04 15152   0.719E-02    0.745E-02
DAV:  21    -0.948941079923E+03    0.21652E-04   -0.13224E-05  5510   0.489E-02
   1 F= -.94894108E+03 E0= -.94889165E+03  d E =-.988691E-01
the core state eigenenergies are
  17-  1s -24259.8973  2s  -3557.6527  2p  -3194.5542  3s   -644.5461  3p   -523.9349
       3d   -332.2814

       N       E                     dE             d eps       ncg     rms          rms(c)
DAV:  22    -0.133223125466E+04    0.68905E-04   -0.30391E-04  9596   0.853E-02    0.899E-02
DAV:  23    -0.133223123438E+04    0.20280E-04   -0.24658E-04  9076   0.807E-02
   1 F= -.13322312E+04 E0= -.13321825E+04  d E =-.975025E-01
```

VASP's list of core levels for the supercell without the hole has it at -332.2814 eV, and that run has its Fermi level at 8.2271 eV. So the hole adds (-1332.182) − (-948.892) + (-332.281) − (8.227) = -723.799 eV to the level's depth.

| Site | Depth (eV) | Hole taken from | What it adds (eV) | Sum (eV) |
| --- | --- | --- | --- | --- |
| Ga1 | 1117.386 | Ga1 | -1473.372 | -355.986 |
| Pd1 | 340.671 | Pd2 | -723.799 | -383.128 |
| Pd2 | 340.562 | Pd2 | -723.799 | -383.237 |

### LiI, a competing phase

Within 0.02 Å its space group is P63mc, and its cell of 4 atoms has these vectors in Å, which fix x, y and z: a₁ = (4.5155, 0.0000, 0.0000); a₂ = (-2.2578, 3.9105, 0.0000); a₃ = (0.0000, 0.0000, 7.3085). Each atom's number in VASP's tables for this cell (a supercell has its own), its site and its fractional coordinates are:

```
  1 Li1   0.33333 0.66667 0.49861
  2 Li1   0.66667 0.33333 0.99861
  3 I1    0.33333 0.66667 0.87639
  4 I1    0.66667 0.33333 0.37639
```

| Site | Atoms in the cell | Neighbours (within 1.2 times either atom's nearest, as they are or scaled by covalent radii, with no atom but hydrogen between; a cation among anions lists only those) |
| --- | --- | --- |
| Li1 | 2 | 4 I at 2.76–2.76 Å |
| I1 | 2 | 4 Li at 2.76–2.76 Å |

The ground state in r²SCAN, on a 6×6×3 mesh, where the highest filled level is at -0.5678 and the lowest empty one at 4.5299 eV. Its core levels, by atom, are:

```
       N       E                     dE             d eps       ncg     rms          rms(c)
DAV:   7    -0.593496998525E+02    0.92193E-07   -0.30413E-07   408   0.434E-03
   1 F= -.59349700E+02 E0= -.59349700E+02  d E =-.587794E-18

the core state eigenenergies are
   1-  1s    -48.9553
   2-  1s    -48.9552
   3-  1s -33097.1386  2s  -5135.4705  2p  -4615.1202  3s  -1042.9980  3p   -873.1899
       3d   -619.1064  4s   -182.9120  4p   -129.1355  4d    -50.0832
   4-  1s -33097.1386  2s  -5135.4705  2p  -4615.1202  3s  -1042.9980  3p   -873.1898
       3d   -619.1064  4s   -182.9120  4p   -129.1355  4d    -50.0831
```

The ground state in LAK, on a 6×6×3 mesh, where the highest filled level is at -0.4581 and the lowest empty one at 4.6782 eV. Its core levels, by atom, are:

```
       N       E                     dE             d eps       ncg     rms          rms(c)
DAV:   8     0.571365203300E+02   -0.48222E-07   -0.31639E-07   352   0.359E-03
   1 F= 0.57136520E+02 E0= 0.57136520E+02  d E =-.893828E-15

the core state eigenenergies are
   1-  1s    -48.6980
   2-  1s    -48.6979
   3-  1s -33121.4899  2s  -5149.1808  2p  -4630.0116  3s  -1048.4498  3p   -878.8133
       3d   -625.4234  4s   -185.6127  4p   -131.7345  4d    -52.1864
   4-  1s -33121.4899  2s  -5149.1808  2p  -4630.0116  3s  -1048.4497  3p   -878.8133
       3d   -625.4233  4s   -185.6127  4p   -131.7344  4d    -52.1864
```

A level's depth is the highest filled level less its own energy:

| Site | Shell | Depth in r²SCAN (eV) | Depth in LAK (eV) |
| --- | --- | --- | --- |
| Li1 | 1s | 48.387 | 48.240 |
| I1 | 3d | 618.539 | 624.965 |

Its holes are made in a supercell of 32 atoms, in which a hole's images lie at least 10.7 Å away. The electron leaves the cell, whose charge a uniform background cancels.

The charge's images are screened by the electrons' permittivity, which r²SCAN gives, for independent particles and at zero frequency, as:

```
  frequency dependent      REAL DIELECTRIC FUNCTION (independent particle, no local field effects) density-density
     E(ev)        X           Y           Z
  ------------------------------------------------
    0.000000    3.279926    3.279926    3.303138
```

Only the diagonal is shown and used.

With it, Ewald's sum for a point charge in this supercell gives 0.625 eV, which the images have taken off the hole's energy and is added back.

A hole in Li1's 1s shell, on a 2×2×2 mesh. The settings with the hole are below, and then the last cycles without it and with it.

```
ENCUT = 450
LREAL = Auto
NBANDS = 72
ISMEAR = 0
SIGMA = 0.03
METAGGA = R2SCAN
ICORELEVEL = 2
CLNT = 1
CLN = 1
CLL = 0
CLZ = 1
NELECT = 128.0

       N       E                     dE             d eps       ncg     rms          rms(c)
DAV:   4    -0.474818523161E+03   -0.29341E-05   -0.43371E-04   984   0.672E-02    0.168E-01
DAV:   5    -0.474818543398E+03   -0.20236E-04   -0.37722E-05   576   0.244E-02
   1 F= -.47481854E+03 E0= -.47481854E+03  d E =-.876178E-17
the core state eigenenergies are
   1-  1s    -48.3750

       N       E                     dE             d eps       ncg     rms          rms(c)
DAV:  13    -0.467347190656E+03    0.94519E-04   -0.22382E-04   880   0.589E-02    0.225E-01
DAV:  14    -0.467347164367E+03    0.26289E-04   -0.19398E-04   904   0.406E-02
   1 F= -.46734716E+03 E0= -.46734716E+03  d E =-.111032E-18
```

VASP's list of core levels for the supercell without the hole has it at -48.3750 eV. So the hole adds (-467.347) − (-474.819) + (-48.375) + 0.625 = -40.278 eV to the level's depth.

A hole in I1's 3d shell, on a 2×2×2 mesh. The settings with the hole are below, and then the last cycles without it and with it.

```
ENCUT = 450
LREAL = Auto
NBANDS = 72
ISMEAR = 0
SIGMA = 0.03
METAGGA = R2SCAN
ICORELEVEL = 2
CLNT = 2
CLN = 3
CLL = 2
CLZ = 1
NELECT = 128.0

       N       E                     dE             d eps       ncg     rms          rms(c)
DAV:   4    -0.474823911063E+03   -0.88071E-05   -0.53974E-04   976   0.757E-02    0.166E-01
DAV:   5    -0.474823923049E+03   -0.11986E-04   -0.44667E-05   568   0.268E-02
   1 F= -.47482392E+03 E0= -.47482392E+03  d E =-.648330E-17
the core state eigenenergies are
  17-  1s -33096.5151  2s  -5134.8476  2p  -4614.4972  3s  -1042.3760  3p   -872.5678
       3d   -618.4843  4s   -182.2915  4p   -128.5151  4d    -49.4632

       N       E                     dE             d eps       ncg     rms          rms(c)
DAV:  12    -0.457172364110E+03   -0.36575E-03   -0.11924E-03   960   0.108E-01    0.196E-01
DAV:  13    -0.457172339174E+03    0.24935E-04   -0.17079E-04   912   0.325E-02
   1 F= -.45717234E+03 E0= -.45717234E+03  d E =-.403047E-11
```

VASP's list of core levels for the supercell without the hole has it at -618.4843 eV. So the hole adds (-457.172) − (-474.824) + (-618.484) + 0.625 = -600.208 eV to the level's depth.

| Site | Depth (eV) | Hole taken from | What it adds (eV) | Sum (eV) |
| --- | --- | --- | --- | --- |
| Li1 | 48.387 | Li1 | -40.278 | 8.109 |
| I1 | 618.539 | I1 | -600.208 | 18.331 |

### Shifts

The mean of I's sums in LiGaI4, weighted by atoms, is 18.578 eV. So I1's line lies at 19.136 − (18.578) = +0.56 eV from it. The column without the hole is the same difference of the depths alone, and the error bar is how much that changes in LAK.

| Element | Reference | Mean of its sums (eV) |
| --- | --- | --- |
| Li | LiGaI4 | 9.014 |
| Ga | LiGaI4 | -355.420 |
| I | LiGaI4 | 18.578 |

| Line | Phase | Site | Atoms | Reference | Shift (eV) | That shell's level, without the hole (eV) | Own hole |
| --- | --- | --- | --- | --- | --- | --- | --- |
| Li 1s | S1 | Li1 | 4 | LiGaI4 | +0.32 ± 0.02 | +0.60 | yes |
| Li 1s | LiI | Li1 | 2 | LiGaI4 | -0.90 ± 0.11 | -0.93 | yes |
| Ga 2p | S1 | Ga1 | 4 | LiGaI4 | +0.20 ± 0.08 | +0.63 | yes |
| Ga 2p | GaPd2 | Ga1 | 4 | LiGaI4 | -0.57 ± 0.06 | +0.45 | yes |
| I 3d | S1 | I1 | 8 | LiGaI4 | +0.56 ± 0.01 | +0.86 | yes |
| I 3d | S1 | I2 | 8 | LiGaI4 | +0.34 ± 0.07 | +1.00 | yes |
| I 3d | LiGaI4 | I1 | 4 | LiGaI4 | +0.06 ± <0.01 | +0.07 | no |
| I 3d | LiGaI4 | I2 | 4 | LiGaI4 | -0.09 ± 0.01 | -0.10 | yes |
| I 3d | LiGaI4 | I3 | 4 | LiGaI4 | +0.08 ± <0.01 | +0.09 | yes |
| I 3d | LiGaI4 | I4 | 4 | LiGaI4 | -0.05 ± <0.01 | -0.06 | no |
| I 3d | LiI | I1 | 2 | LiGaI4 | -0.25 ± 0.02 | -0.74 | yes |

The spacing of two elements' lines needs no valence top, and no correction for images while both holes stay compact, so its change from a competing phase is the surer mark. Its error bar is how much the same change, taken from the depths alone, differs in LAK.

| Lines | Phase | Competing phase | Difference of the mean sums (eV) | The same in the competing phase (eV) | Change (eV) |
| --- | --- | --- | --- | --- | --- |
| Ga 2p − Li 1s | S1 | LiGaI4 | -364.561 | -364.434 | -0.13 ± 0.05 |
| I 3d − Li 1s | S1 | LiGaI4 | 9.692 | 9.564 | +0.13 ± 0.05 |
| I 3d − Li 1s | S1 | LiI | 9.692 | 10.222 | -0.53 ± 0.18 |
| Pd 3d − Ga 2p | S1 | GaPd2 | -28.065 | -27.197 | -0.87 ± 0.02 |
| I 3d − Ga 2p | S1 | LiGaI4 | 374.253 | 373.998 | +0.25 ± 0.10 |

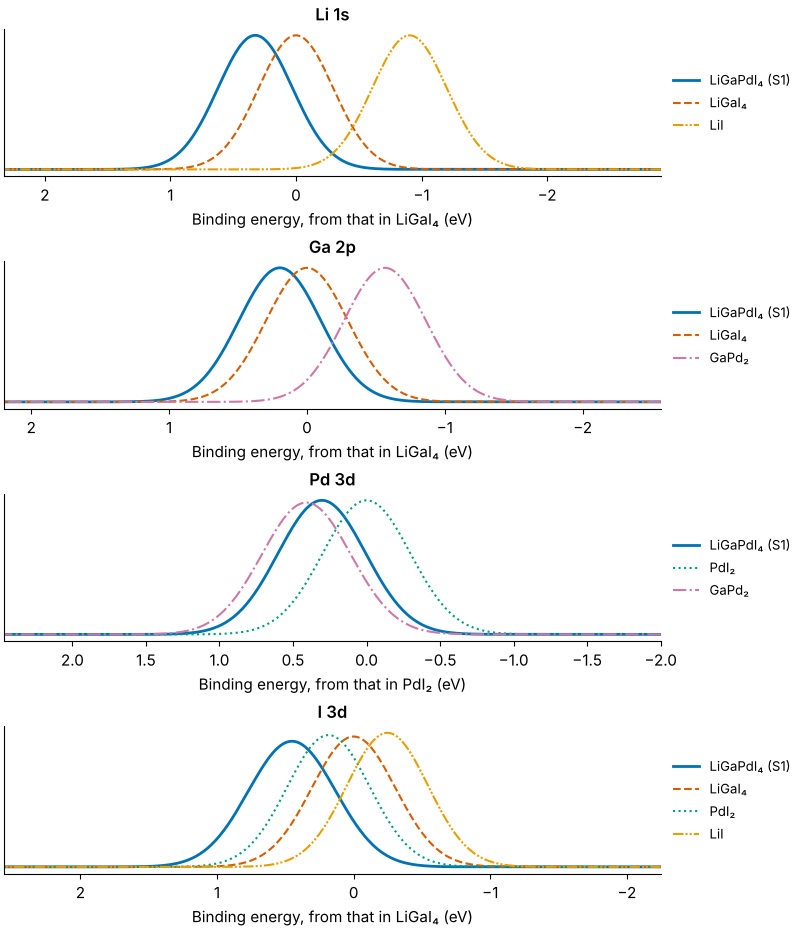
The core-level photoemission lines of LiGaPdI4 (S1) and of its competing phases, with a core hole, in r²SCAN. Each crystal's energies are counted from its own valence top, or Fermi level if it has no gap, so unless both are metals, an offset between two crystals' lines includes the difference between those zeros. Each panel's zero is the mean line of the phase that its axis names. Lines are drawn 0.7 eV wide, without spin–orbit partners or satellites.

Each is the whole time from the start to the converged result. Like runs can differ several times over from one machine to another.

```
```

## Valence photoemission of LiGaPdI4, polymorph S1

An X-ray ejects a valence electron from close to a nucleus, where its orbital is much as in the free atom. So the spectrum is the density of filled states, with each element's s, p, d and f parts weighted by that atomic shell's cross-section: I(E) = Σ (σ/s) × D(E), with s the share that is explained below. The weights fall at different rates as the photons harden, so two photon energies tell the orbitals apart.

The states are from r²SCAN, at a cutoff of 500 eV, on the structure that r²SCAN+rVV10 relaxed, and are repeated in LAK, a meta-GGA of another design, for an error bar. Their energies are Kohn–Sham levels, which put localised bands at too small a binding energy. Spin–orbit splitting, satellites, lifetimes and the angle of emission are left out. Spectra are broadened to 0.6 eV at half height.

A cross-section is for a whole electron, while D(E) counts only the part of each state that lies inside the atoms' spheres. So each cross-section is divided by the share of the free atom's orbital that lies inside the same sphere. That is rough where the share is small, as for a cation's empty outer shells.

Nothing bound by more than 34 eV is shown.

Ordering of polymorph S1: S1, P4322, 28 atoms, standing for orderings with 100% of the polymorph's weight at 300 K. Taken as metals: GaPd2.

They made up the lowest mixture of competing phases at 0 K in the learned potential of the structure search. DFT may favour another mixture, so a sample that split could hold other phases, with other spectra.

The cross-sections are calculated for free atoms in their ground configurations, in the Hartree–Fock–Slater model, without relativity. For each electron of a shell l they are σ = (4π²αω/3)[l R(l − 1)² + (l + 1) R(l + 1)²]/(2l + 1), with R the radial dipole integral to the continuum. Each orbital is given the cross-section of the element's outermost shell of that kind. Where the filled s or p shell beneath is in the valence too, states within 6 eV of that deep band's peak are given the deep shell's cross-section instead. A d or f part with no such shell in the valence is mostly the neighbours' tails, and gets no weight.

| Shell | Level in the free atom (eV) | Barns per electron at 1.5 keV | Barns per electron at 6 keV | Radius set for the sphere (Å) | Share inside it |
| --- | --- | --- | --- | --- | --- |
| Li 2s | -5.5 | 10.7 | 0.123 | 1.28 | 0.203 |
| Li 2p | -3.5 | 0.0302 | 0.0000921 | 1.28 | 0.132 |
| Ga 4s | -11.4 | 585 | 32.7 | 1.22 | 0.576 |
| Ga 4p | -4.9 | 236 | 5.33 | 1.22 | 0.267 |
| Ga 3d | -27.8 | 1440 | 7.24 | 1.22 | 0.994 |
| Pd 5s | -5.5 | 189 | 12.7 | 1.39 | 0.24 |
| Pd 5p | -3.1 | 56.7 | 2.26 | 1.39 | 0.0542 |
| Pd 4d | -8.0 | 1670 | 18.5 | 1.39 | 0.926 |
| I 5s | -19.5 | 979 | 67.7 | 1.39 | 0.841 |
| I 5p | -10.0 | 768 | 36.1 | 1.39 | 0.669 |

### LiGaPdI4, polymorph S1

In r²SCAN, on a 3×3×3 mesh, the highest filled level is at 3.3447 eV. The settings and the last cycles are below, and then, as a sample of VASP's projections, those of the highest filled band at the first k-point. The atoms are 4 Li, 4 Ga, 4 Pd, 16 I, in that order.

```
ENCUT = 500
ISMEAR = 0
SIGMA = 0.03
METAGGA = R2SCAN
LORBIT = 1
RWIGS = 1.28 1.22 1.39 1.39

       N       E                     dE             d eps       ncg     rms          rms(c)
DAV:  11    -0.560844318086E+03    0.43726E-03   -0.12699E-04  2176   0.384E-02    0.544E-01
DAV:  12    -0.560844294550E+03    0.23536E-04   -0.17333E-05  1488   0.262E-02
   1 F= -.56084429E+03 E0= -.56084429E+03  d E =-.211364E-69

band   124 # energy    3.34471314 # occ.  2.00000000
ion      s     py     pz     px    dxy    dyz    dz2    dxz  x2-y2  fy3x2   fxyz   fyz2    fz3   fxz2   fzx2    fx3    tot
    1  0.000  0.000  0.000  0.000  0.000  0.000  0.000  0.000  0.000  0.000  0.000  0.000  0.000  0.000  0.000  0.000  0.001
    2  0.000  0.000  0.000  0.000  0.000  0.000  0.000  0.000  0.000  0.000  0.000  0.000  0.000  0.000  0.000  0.000  0.001
    3  0.000  0.000  0.000  0.000  0.000  0.000  0.000  0.000  0.000  0.000  0.000  0.000  0.000  0.000  0.000  0.000  0.001
    4  0.000  0.000  0.000  0.000  0.000  0.000  0.000  0.000  0.000  0.000  0.000  0.000  0.000  0.000  0.000  0.000  0.001
    5  0.000  0.000  0.000  0.000  0.000  0.000  0.000  0.000  0.000  0.000  0.000  0.000  0.000  0.000  0.000  0.000  0.001
    6  0.000  0.000  0.000  0.000  0.000  0.000  0.000  0.000  0.000  0.000  0.000  0.000  0.000  0.000  0.000  0.000  0.001
    7  0.000  0.000  0.000  0.000  0.000  0.000  0.000  0.000  0.000  0.000  0.000  0.000  0.000  0.000  0.000  0.000  0.001
    8  0.000  0.000  0.000  0.000  0.000  0.000  0.000  0.000  0.000  0.000  0.000  0.000  0.000  0.000  0.000  0.000  0.001
    9  0.000  0.000  0.000  0.000  0.000  0.001  0.000  0.001  0.060  0.000  0.000  0.000  0.000  0.000  0.000  0.000  0.062
   10  0.000  0.000  0.000  0.000  0.000  0.001  0.000  0.001  0.060  0.000  0.000  0.000  0.000  0.000  0.000  0.000  0.062
   11  0.000  0.000  0.000  0.000  0.000  0.001  0.000  0.001  0.060  0.000  0.000  0.000  0.000  0.000  0.000  0.000  0.062
   12  0.000  0.000  0.000  0.000  0.000  0.001  0.000  0.001  0.060  0.000  0.000  0.000  0.000  0.000  0.000  0.000  0.062
   13  0.000  0.000  0.016  0.001  0.000  0.000  0.000  0.000  0.000  0.000  0.000  0.000  0.000  0.000  0.000  0.000  0.017
   14  0.000  0.000  0.016  0.001  0.000  0.000  0.000  0.000  0.000  0.000  0.000  0.000  0.000  0.000  0.000  0.000  0.017
   15  0.000  0.001  0.016  0.000  0.000  0.000  0.000  0.000  0.000  0.000  0.000  0.000  0.000  0.000  0.000  0.000  0.017
   16  0.000  0.001  0.016  0.000  0.000  0.000  0.000  0.000  0.000  0.000  0.000  0.000  0.000  0.000  0.000  0.000  0.017
   17  0.000  0.000  0.037  0.009  0.000  0.000  0.000  0.000  0.000  0.000  0.000  0.000  0.000  0.000  0.000  0.000  0.046
   18  0.000  0.009  0.037  0.000  0.000  0.000  0.000  0.000  0.000  0.000  0.000  0.000  0.000  0.000  0.000  0.000  0.046
   19  0.000  0.000  0.037  0.009  0.000  0.000  0.000  0.000  0.000  0.000  0.000  0.000  0.000  0.000  0.000  0.000  0.046
   20  0.000  0.009  0.037  0.000  0.000  0.000  0.000  0.000  0.000  0.000  0.000  0.000  0.000  0.000  0.000  0.000  0.046
   21  0.000  0.001  0.016  0.000  0.000  0.000  0.000  0.000  0.000  0.000  0.000  0.000  0.000  0.000  0.000  0.000  0.017
   22  0.000  0.001  0.016  0.000  0.000  0.000  0.000  0.000  0.000  0.000  0.000  0.000  0.000  0.000  0.000  0.000  0.017
   23  0.000  0.000  0.016  0.001  0.000  0.000  0.000  0.000  0.000  0.000  0.000  0.000  0.000  0.000  0.000  0.000  0.017
   24  0.000  0.000  0.016  0.001  0.000  0.000  0.000  0.000  0.000  0.000  0.000  0.000  0.000  0.000  0.000  0.000  0.017
   25  0.000  0.000  0.037  0.009  0.000  0.000  0.000  0.000  0.000  0.000  0.000  0.000  0.000  0.000  0.000  0.000  0.046
   26  0.000  0.009  0.037  0.000  0.000  0.000  0.000  0.000  0.000  0.000  0.000  0.000  0.000  0.000  0.000  0.000  0.046
   27  0.000  0.009  0.037  0.000  0.000  0.000  0.000  0.000  0.000  0.000  0.000  0.000  0.000  0.000  0.000  0.000  0.046
   28  0.000  0.000  0.037  0.009  0.000  0.000  0.000  0.000  0.000  0.000  0.000  0.000  0.000  0.000  0.000  0.000  0.046
tot    0.001  0.039  0.425  0.039  0.001  0.005  0.000  0.005  0.238  0.000  0.000  0.000  0.002  0.000  0.000  0.000  0.755
```

In LAK, on a 3×3×3 mesh, the highest filled level is at 3.5704 eV. The settings and the last cycles are below, and then, as a sample of VASP's projections, those of the highest filled band at the first k-point. The atoms are 4 Li, 4 Ga, 4 Pd, 16 I, in that order.

```
ENCUT = 500
ISMEAR = 0
SIGMA = 0.03
METAGGA = LAK
LORBIT = 1
RWIGS = 1.28 1.22 1.39 1.39

       N       E                     dE             d eps       ncg     rms          rms(c)
DAV:  11     0.660174223990E+03    0.79521E-04   -0.27662E-05  1240   0.272E-02    0.103E-02
DAV:  12     0.660174197769E+03   -0.26221E-04   -0.14543E-05  1200   0.357E-02
   1 F= 0.66017420E+03 E0= 0.66017420E+03  d E =-.184596E-71

band   124 # energy    3.57041559 # occ.  2.00000000
ion      s     py     pz     px    dxy    dyz    dz2    dxz  x2-y2  fy3x2   fxyz   fyz2    fz3   fxz2   fzx2    fx3    tot
    1  0.000  0.000  0.000  0.000  0.000  0.000  0.000  0.000  0.000  0.000  0.000  0.000  0.000  0.000  0.000  0.000  0.001
    2  0.000  0.000  0.000  0.000  0.000  0.000  0.000  0.000  0.000  0.000  0.000  0.000  0.000  0.000  0.000  0.000  0.001
    3  0.000  0.000  0.000  0.000  0.000  0.000  0.000  0.000  0.000  0.000  0.000  0.000  0.000  0.000  0.000  0.000  0.001
    4  0.000  0.000  0.000  0.000  0.000  0.000  0.000  0.000  0.000  0.000  0.000  0.000  0.000  0.000  0.000  0.000  0.001
    5  0.000  0.000  0.000  0.000  0.000  0.000  0.000  0.000  0.000  0.000  0.000  0.000  0.000  0.000  0.000  0.000  0.001
    6  0.000  0.000  0.000  0.000  0.000  0.000  0.000  0.000  0.000  0.000  0.000  0.000  0.000  0.000  0.000  0.000  0.001
    7  0.000  0.000  0.000  0.000  0.000  0.000  0.000  0.000  0.000  0.000  0.000  0.000  0.000  0.000  0.000  0.000  0.001
    8  0.000  0.000  0.000  0.000  0.000  0.000  0.000  0.000  0.000  0.000  0.000  0.000  0.000  0.000  0.000  0.000  0.001
    9  0.000  0.000  0.000  0.000  0.000  0.001  0.000  0.001  0.061  0.000  0.000  0.000  0.000  0.000  0.000  0.000  0.063
   10  0.000  0.000  0.000  0.000  0.000  0.001  0.000  0.001  0.061  0.000  0.000  0.000  0.000  0.000  0.000  0.000  0.063
   11  0.000  0.000  0.000  0.000  0.000  0.001  0.000  0.001  0.061  0.000  0.000  0.000  0.000  0.000  0.000  0.000  0.063
   12  0.000  0.000  0.000  0.000  0.000  0.001  0.000  0.001  0.061  0.000  0.000  0.000  0.000  0.000  0.000  0.000  0.063
   13  0.000  0.000  0.015  0.001  0.000  0.000  0.000  0.000  0.000  0.000  0.000  0.000  0.000  0.000  0.000  0.000  0.016
   14  0.000  0.000  0.015  0.001  0.000  0.000  0.000  0.000  0.000  0.000  0.000  0.000  0.000  0.000  0.000  0.000  0.016
   15  0.000  0.001  0.015  0.000  0.000  0.000  0.000  0.000  0.000  0.000  0.000  0.000  0.000  0.000  0.000  0.000  0.016
   16  0.000  0.001  0.015  0.000  0.000  0.000  0.000  0.000  0.000  0.000  0.000  0.000  0.000  0.000  0.000  0.000  0.016
   17  0.000  0.000  0.037  0.009  0.000  0.000  0.000  0.000  0.000  0.000  0.000  0.000  0.000  0.000  0.000  0.000  0.046
   18  0.000  0.009  0.037  0.000  0.000  0.000  0.000  0.000  0.000  0.000  0.000  0.000  0.000  0.000  0.000  0.000  0.046
   19  0.000  0.000  0.037  0.009  0.000  0.000  0.000  0.000  0.000  0.000  0.000  0.000  0.000  0.000  0.000  0.000  0.046
   20  0.000  0.009  0.037  0.000  0.000  0.000  0.000  0.000  0.000  0.000  0.000  0.000  0.000  0.000  0.000  0.000  0.046
   21  0.000  0.001  0.015  0.000  0.000  0.000  0.000  0.000  0.000  0.000  0.000  0.000  0.000  0.000  0.000  0.000  0.016
   22  0.000  0.001  0.015  0.000  0.000  0.000  0.000  0.000  0.000  0.000  0.000  0.000  0.000  0.000  0.000  0.000  0.016
   23  0.000  0.000  0.015  0.001  0.000  0.000  0.000  0.000  0.000  0.000  0.000  0.000  0.000  0.000  0.000  0.000  0.016
   24  0.000  0.000  0.015  0.001  0.000  0.000  0.000  0.000  0.000  0.000  0.000  0.000  0.000  0.000  0.000  0.000  0.016
   25  0.000  0.000  0.037  0.009  0.000  0.000  0.000  0.000  0.000  0.000  0.000  0.000  0.000  0.000  0.000  0.000  0.046
   26  0.000  0.009  0.037  0.000  0.000  0.000  0.000  0.000  0.000  0.000  0.000  0.000  0.000  0.000  0.000  0.000  0.046
   27  0.000  0.009  0.037  0.000  0.000  0.000  0.000  0.000  0.000  0.000  0.000  0.000  0.000  0.000  0.000  0.000  0.046
   28  0.000  0.000  0.037  0.009  0.000  0.000  0.000  0.000  0.000  0.000  0.000  0.000  0.000  0.000  0.000  0.000  0.046
tot    0.001  0.038  0.418  0.038  0.001  0.005  0.000  0.005  0.242  0.000  0.000  0.000  0.002  0.000  0.000  0.000  0.752
```

The filled states of r²SCAN, per eV and atom, summed from VASP's projections with a Gaussian of standard deviation 0.15 eV, and the two spectra in barns per eV and atom, are below. Rows with next to no filled states are left out.

| Binding energy (eV) | Li s | Li p | Ga s | Ga p | Ga d | Pd s | Pd p | Pd d | I s | I p | At 1.5 keV | At 6 keV |
| --- | --- | --- | --- | --- | --- | --- | --- | --- | --- | --- | --- | --- |
| -0.2 | 0.000 | 0.000 | 0.000 | 0.000 | 0.000 | 0.000 | 0.000 | 0.003 | 0.000 | 0.005 | 74.9 | 2.06 |
| 0.0 | 0.000 | 0.000 | 0.000 | 0.000 | 0.000 | 0.000 | 0.001 | 0.041 | 0.000 | 0.057 | 237 | 6.38 |
| 0.2 | 0.000 | 0.001 | 0.002 | 0.002 | 0.001 | 0.001 | 0.005 | 0.160 | 0.001 | 0.192 | 494 | 13 |
| 0.4 | 0.000 | 0.002 | 0.004 | 0.004 | 0.001 | 0.001 | 0.008 | 0.263 | 0.001 | 0.271 | 741 | 19.3 |
| 0.6 | 0.001 | 0.003 | 0.006 | 0.005 | 0.001 | 0.002 | 0.009 | 0.316 | 0.001 | 0.318 | 893 | 23.7 |
| 0.8 | 0.001 | 0.004 | 0.006 | 0.006 | 0.001 | 0.002 | 0.008 | 0.285 | 0.002 | 0.381 | 933 | 26.1 |
| 1.0 | 0.001 | 0.004 | 0.003 | 0.006 | 0.002 | 0.002 | 0.006 | 0.242 | 0.002 | 0.423 | 874 | 26.3 |
| 1.2 | 0.000 | 0.003 | 0.001 | 0.004 | 0.002 | 0.002 | 0.004 | 0.142 | 0.002 | 0.348 | 793 | 25.9 |
| 1.4 | 0.001 | 0.004 | 0.001 | 0.005 | 0.002 | 0.002 | 0.005 | 0.127 | 0.002 | 0.442 | 802 | 28 |
| 1.6 | 0.001 | 0.007 | 0.001 | 0.007 | 0.003 | 0.002 | 0.007 | 0.145 | 0.003 | 0.546 | 893 | 31.5 |
| 1.8 | 0.001 | 0.010 | 0.001 | 0.009 | 0.003 | 0.003 | 0.007 | 0.183 | 0.003 | 0.576 | 984 | 33.2 |
| 2.0 | 0.002 | 0.010 | 0.001 | 0.009 | 0.004 | 0.002 | 0.005 | 0.232 | 0.003 | 0.481 | 1080 | 32.7 |
| 2.2 | 0.003 | 0.007 | 0.001 | 0.013 | 0.005 | 0.002 | 0.006 | 0.395 | 0.004 | 0.414 | 1200 | 32.4 |
| 2.4 | 0.004 | 0.007 | 0.002 | 0.019 | 0.006 | 0.003 | 0.008 | 0.481 | 0.005 | 0.441 | 1270 | 32.6 |
| 2.6 | 0.005 | 0.006 | 0.003 | 0.019 | 0.006 | 0.004 | 0.008 | 0.374 | 0.006 | 0.422 | 1210 | 31.3 |
| 2.8 | 0.004 | 0.005 | 0.004 | 0.018 | 0.006 | 0.003 | 0.008 | 0.323 | 0.006 | 0.387 | 1070 | 28.5 |
| 3.0 | 0.004 | 0.003 | 0.003 | 0.018 | 0.004 | 0.003 | 0.008 | 0.269 | 0.005 | 0.330 | 925 | 25.4 |
| 3.2 | 0.005 | 0.003 | 0.002 | 0.018 | 0.003 | 0.004 | 0.008 | 0.206 | 0.006 | 0.299 | 837 | 23.5 |
| 3.4 | 0.005 | 0.003 | 0.002 | 0.021 | 0.003 | 0.006 | 0.009 | 0.216 | 0.008 | 0.307 | 846 | 23.7 |
| 3.6 | 0.004 | 0.002 | 0.002 | 0.028 | 0.002 | 0.008 | 0.011 | 0.292 | 0.009 | 0.346 | 902 | 24.8 |
| 3.8 | 0.004 | 0.002 | 0.002 | 0.027 | 0.002 | 0.006 | 0.010 | 0.289 | 0.008 | 0.315 | 908 | 24.6 |
| 4.0 | 0.003 | 0.002 | 0.001 | 0.027 | 0.001 | 0.008 | 0.009 | 0.254 | 0.007 | 0.312 | 843 | 23.1 |
| 4.2 | 0.002 | 0.002 | 0.001 | 0.023 | 0.001 | 0.014 | 0.007 | 0.220 | 0.006 | 0.282 | 716 | 20.2 |
| 4.4 | 0.001 | 0.001 | 0.001 | 0.015 | 0.001 | 0.019 | 0.004 | 0.144 | 0.004 | 0.199 | 536 | 15.7 |
| 4.6 | 0.001 | 0.001 | 0.002 | 0.011 | 0.000 | 0.021 | 0.002 | 0.078 | 0.004 | 0.132 | 349 | 10.7 |
| 4.8 | 0.000 | 0.001 | 0.002 | 0.007 | 0.000 | 0.014 | 0.001 | 0.037 | 0.003 | 0.071 | 194 | 6.27 |
| 5.0 | 0.000 | 0.000 | 0.001 | 0.002 | 0.000 | 0.005 | 0.000 | 0.010 | 0.001 | 0.022 | 85.2 | 2.87 |
| 5.2 | 0.000 | 0.000 | 0.000 | 0.000 | 0.000 | 0.001 | 0.000 | 0.001 | 0.000 | 0.003 | 27.1 | 0.939 |
| 6.0 | 0.000 | 0.000 | 0.002 | 0.000 | 0.000 | 0.000 | 0.000 | 0.000 | 0.000 | 0.001 | 31.6 | 1.48 |
| 6.2 | 0.000 | 0.000 | 0.027 | 0.000 | 0.000 | 0.001 | 0.002 | 0.005 | 0.004 | 0.013 | 104 | 4.85 |
| 6.4 | 0.000 | 0.000 | 0.101 | 0.000 | 0.000 | 0.006 | 0.007 | 0.023 | 0.017 | 0.048 | 212 | 9.89 |
| 6.6 | 0.000 | 0.000 | 0.161 | 0.001 | 0.000 | 0.020 | 0.009 | 0.041 | 0.031 | 0.074 | 270 | 12.6 |
| 6.8 | 0.000 | 0.000 | 0.100 | 0.001 | 0.000 | 0.016 | 0.004 | 0.026 | 0.020 | 0.046 | 212 | 9.9 |
| 7.0 | 0.000 | 0.000 | 0.018 | 0.000 | 0.000 | 0.003 | 0.001 | 0.004 | 0.004 | 0.008 | 99.9 | 4.68 |
| 7.2 | 0.000 | 0.000 | 0.001 | 0.000 | 0.000 | 0.000 | 0.000 | 0.000 | 0.000 | 0.000 | 27.7 | 1.3 |
| 12.0 | 0.000 | 0.000 | 0.000 | 0.000 | 0.001 | 0.000 | 0.000 | 0.000 | 0.021 | 0.000 | 166 | 11.1 |
| 12.2 | 0.000 | 0.000 | 0.000 | 0.001 | 0.008 | 0.000 | 0.001 | 0.001 | 0.272 | 0.000 | 502 | 33.5 |
| 12.4 | 0.000 | 0.001 | 0.002 | 0.004 | 0.022 | 0.002 | 0.003 | 0.005 | 0.947 | 0.002 | 928 | 62 |
| 12.6 | 0.001 | 0.001 | 0.004 | 0.004 | 0.019 | 0.004 | 0.005 | 0.008 | 1.159 | 0.003 | 1110 | 74.4 |
| 12.8 | 0.000 | 0.001 | 0.007 | 0.003 | 0.007 | 0.004 | 0.004 | 0.005 | 0.778 | 0.003 | 941 | 63.4 |
| 13.0 | 0.001 | 0.001 | 0.010 | 0.002 | 0.003 | 0.003 | 0.002 | 0.002 | 0.490 | 0.002 | 642 | 43.4 |
| 13.2 | 0.001 | 0.000 | 0.008 | 0.001 | 0.001 | 0.004 | 0.001 | 0.001 | 0.289 | 0.002 | 380 | 25.8 |
| 13.4 | 0.000 | 0.000 | 0.003 | 0.000 | 0.000 | 0.002 | 0.000 | 0.000 | 0.114 | 0.001 | 186 | 12.6 |
| 13.6 | 0.000 | 0.000 | 0.001 | 0.000 | 0.000 | 0.000 | 0.000 | 0.000 | 0.018 | 0.000 | 66.8 | 4.55 |
| 13.8 | 0.000 | 0.000 | 0.000 | 0.000 | 0.000 | 0.000 | 0.000 | 0.000 | 0.001 | 0.000 | 15.9 | 1.09 |
| 14.8 | 0.000 | 0.000 | 0.000 | 0.000 | 0.016 | 0.000 | 0.000 | 0.000 | 0.000 | 0.000 | 444 | 2.34 |
| 15.0 | 0.000 | 0.000 | 0.000 | 0.000 | 0.491 | 0.000 | 0.000 | 0.000 | 0.001 | 0.000 | 1520 | 8.05 |
| 15.2 | 0.000 | 0.000 | 0.000 | 0.000 | 2.783 | 0.001 | 0.001 | 0.002 | 0.012 | 0.002 | 2850 | 15.2 |
| 15.4 | 0.000 | 0.000 | 0.000 | 0.000 | 2.995 | 0.001 | 0.001 | 0.002 | 0.019 | 0.002 | 2930 | 15.8 |
| 15.6 | 0.000 | 0.000 | 0.000 | 0.000 | 0.614 | 0.000 | 0.000 | 0.000 | 0.005 | 0.001 | 1650 | 8.95 |
| 15.8 | 0.000 | 0.000 | 0.000 | 0.000 | 0.024 | 0.000 | 0.000 | 0.000 | 0.000 | 0.000 | 509 | 2.79 |

The peaks at 1.5 keV are below. A peak's place in LAK is the energy that has the same share of the electrons above it.

| Phase | Binding energy (eV) | In LAK (eV) | Height (b/eV per atom) | Made of |
| --- | --- | --- | --- | --- |
| S1 | 0.8 ± <0.1 | 0.8 | 933 | Pd d 52%, I p 45% |
| S1 | 2.4 ± <0.1 | 2.4 | 1270 | Pd d 58%, I p 39% |
| S1 | 3.7 ± <0.1 | 3.7 | 915 | Pd d 54%, I p 40% |
| S1 | 6.6 ± 0.1 | 6.5 | 270 | Ga s 43%, I p 22%, Pd d 19% |
| S1 | 12.6 ± <0.1 | 12.6 | 1110 | I s 96% |
| S1 | 15.3 ± 0.1 | 15.4 | 3110 | Ga d 99% |

### LiGaI4, a competing phase

In r²SCAN, on a 4×4×2 mesh, the highest filled level is at 1.4604 eV. The settings and the last cycles are below, and then, as a sample of VASP's projections, those of the highest filled band at the first k-point. The atoms are 4 Li, 4 Ga, 16 I, in that order.

```
ENCUT = 500
ISMEAR = 0
SIGMA = 0.03
METAGGA = R2SCAN
LORBIT = 1
RWIGS = 1.28 1.22 1.39

       N       E                     dE             d eps       ncg     rms          rms(c)
DAV:  14    -0.475972493074E+03   -0.27720E-04   -0.40941E-06  2736   0.105E-02    0.101E-02
DAV:  15    -0.475972498556E+03   -0.54821E-05   -0.27678E-06  2704   0.836E-03
   1 F= -.47597250E+03 E0= -.47597250E+03  d E =-.165230E-14

band    88 # energy    1.46044484 # occ.  2.00000000
ion      s     py     pz     px    dxy    dyz    dz2    dxz  x2-y2    tot
    1  0.000  0.001  0.000  0.000  0.000  0.000  0.000  0.000  0.000  0.001
    2  0.000  0.001  0.000  0.000  0.000  0.000  0.000  0.000  0.000  0.001
    3  0.000  0.001  0.000  0.000  0.000  0.000  0.000  0.000  0.000  0.001
    4  0.000  0.001  0.000  0.000  0.000  0.000  0.000  0.000  0.000  0.001
    5  0.000  0.000  0.000  0.000  0.001  0.000  0.001  0.000  0.000  0.002
    6  0.000  0.000  0.000  0.000  0.001  0.000  0.001  0.000  0.000  0.002
    7  0.000  0.000  0.000  0.000  0.001  0.000  0.001  0.000  0.000  0.002
    8  0.000  0.000  0.000  0.000  0.001  0.000  0.001  0.000  0.000  0.002
    9  0.000  0.018  0.000  0.001  0.000  0.000  0.000  0.000  0.000  0.019
   10  0.000  0.033  0.000  0.000  0.000  0.000  0.000  0.000  0.000  0.033
   11  0.000  0.021  0.000  0.000  0.000  0.000  0.000  0.000  0.000  0.022
   12  0.000  0.033  0.000  0.000  0.000  0.000  0.000  0.000  0.000  0.033
   13  0.000  0.033  0.000  0.000  0.000  0.000  0.000  0.000  0.000  0.033
   14  0.000  0.082  0.002  0.001  0.000  0.000  0.000  0.000  0.000  0.085
   15  0.000  0.082  0.002  0.001  0.000  0.000  0.000  0.000  0.000  0.085
   16  0.000  0.082  0.002  0.001  0.000  0.000  0.000  0.000  0.000  0.085
   17  0.000  0.021  0.000  0.000  0.000  0.000  0.000  0.000  0.000  0.022
   18  0.000  0.021  0.000  0.000  0.000  0.000  0.000  0.000  0.000  0.022
   19  0.000  0.082  0.002  0.001  0.000  0.000  0.000  0.000  0.000  0.085
   20  0.000  0.018  0.000  0.001  0.000  0.000  0.000  0.000  0.000  0.019
   21  0.000  0.018  0.000  0.001  0.000  0.000  0.000  0.000  0.000  0.019
   22  0.000  0.021  0.000  0.000  0.000  0.000  0.000  0.000  0.000  0.022
   23  0.000  0.033  0.000  0.000  0.000  0.000  0.000  0.000  0.000  0.033
   24  0.000  0.018  0.000  0.001  0.000  0.000  0.000  0.000  0.000  0.019
tot    0.001  0.620  0.010  0.010  0.003  0.002  0.002  0.000  0.002  0.649
```

In LAK, on a 4×4×2 mesh, the highest filled level is at 1.6406 eV. The settings and the last cycles are below, and then, as a sample of VASP's projections, those of the highest filled band at the first k-point. The atoms are 4 Li, 4 Ga, 16 I, in that order.

```
ENCUT = 500
ISMEAR = 0
SIGMA = 0.03
METAGGA = LAK
LORBIT = 1
RWIGS = 1.28 1.22 1.39

       N       E                     dE             d eps       ncg     rms          rms(c)
DAV:  14     0.555136599511E+03    0.41919E-04   -0.14580E-06  2448   0.587E-03    0.516E-03
DAV:  15     0.555136618133E+03    0.18622E-04   -0.10693E-06  2440   0.544E-03
   1 F= 0.55513662E+03 E0= 0.55513662E+03  d E =-.422049E-16

band    88 # energy    1.64064423 # occ.  2.00000000
ion      s     py     pz     px    dxy    dyz    dz2    dxz  x2-y2    tot
    1  0.000  0.001  0.000  0.000  0.000  0.000  0.000  0.000  0.000  0.001
    2  0.000  0.001  0.000  0.000  0.000  0.000  0.000  0.000  0.000  0.001
    3  0.000  0.001  0.000  0.000  0.000  0.000  0.000  0.000  0.000  0.001
    4  0.000  0.001  0.000  0.000  0.000  0.000  0.000  0.000  0.000  0.001
    5  0.000  0.000  0.000  0.000  0.001  0.000  0.001  0.000  0.000  0.002
    6  0.000  0.000  0.000  0.000  0.001  0.000  0.001  0.000  0.000  0.002
    7  0.000  0.000  0.000  0.000  0.001  0.000  0.001  0.000  0.000  0.002
    8  0.000  0.000  0.000  0.000  0.001  0.000  0.001  0.000  0.000  0.002
    9  0.000  0.019  0.000  0.001  0.000  0.000  0.000  0.000  0.000  0.020
   10  0.000  0.032  0.000  0.000  0.000  0.000  0.000  0.000  0.000  0.033
   11  0.000  0.021  0.000  0.000  0.000  0.000  0.000  0.000  0.000  0.022
   12  0.000  0.032  0.000  0.000  0.000  0.000  0.000  0.000  0.000  0.033
   13  0.000  0.032  0.000  0.000  0.000  0.000  0.000  0.000  0.000  0.033
   14  0.000  0.081  0.002  0.001  0.000  0.000  0.000  0.000  0.000  0.084
   15  0.000  0.081  0.002  0.001  0.000  0.000  0.000  0.000  0.000  0.084
   16  0.000  0.081  0.002  0.001  0.000  0.000  0.000  0.000  0.000  0.084
   17  0.000  0.021  0.000  0.000  0.000  0.000  0.000  0.000  0.000  0.022
   18  0.000  0.021  0.000  0.000  0.000  0.000  0.000  0.000  0.000  0.022
   19  0.000  0.081  0.002  0.001  0.000  0.000  0.000  0.000  0.000  0.084
   20  0.000  0.019  0.000  0.001  0.000  0.000  0.000  0.000  0.000  0.020
   21  0.000  0.019  0.000  0.001  0.000  0.000  0.000  0.000  0.000  0.020
   22  0.000  0.021  0.000  0.000  0.000  0.000  0.000  0.000  0.000  0.022
   23  0.000  0.032  0.000  0.000  0.000  0.000  0.000  0.000  0.000  0.033
   24  0.000  0.019  0.000  0.001  0.000  0.000  0.000  0.000  0.000  0.020
tot    0.001  0.616  0.009  0.011  0.003  0.002  0.003  0.000  0.002  0.645
```

The filled states of r²SCAN, per eV and atom, summed from VASP's projections with a Gaussian of standard deviation 0.15 eV, and the two spectra in barns per eV and atom, are below. Rows with next to no filled states are left out.

| Binding energy (eV) | Li s | Li p | Ga s | Ga p | Ga d | I s | I p | I d | At 1.5 keV | At 6 keV |
| --- | --- | --- | --- | --- | --- | --- | --- | --- | --- | --- |
| -0.4 | 0.000 | 0.000 | 0.000 | 0.000 | 0.000 | 0.000 | 0.001 | 0.000 | 37.4 | 1.74 |
| -0.2 | 0.000 | 0.000 | 0.000 | 0.000 | 0.000 | 0.000 | 0.040 | 0.000 | 162 | 7.53 |
| 0.0 | 0.000 | 0.001 | 0.000 | 0.001 | 0.002 | 0.000 | 0.299 | 0.000 | 437 | 20.4 |
| 0.2 | 0.000 | 0.003 | 0.000 | 0.002 | 0.005 | 0.001 | 0.772 | 0.000 | 786 | 36.7 |
| 0.4 | 0.001 | 0.005 | 0.001 | 0.004 | 0.006 | 0.002 | 0.999 | 0.001 | 1020 | 47.6 |
| 0.6 | 0.001 | 0.007 | 0.001 | 0.005 | 0.006 | 0.003 | 0.961 | 0.001 | 1060 | 49.5 |
| 0.8 | 0.001 | 0.009 | 0.001 | 0.008 | 0.006 | 0.003 | 0.838 | 0.001 | 989 | 46 |
| 1.0 | 0.002 | 0.011 | 0.002 | 0.011 | 0.006 | 0.004 | 0.741 | 0.002 | 892 | 41.4 |
| 1.2 | 0.002 | 0.011 | 0.002 | 0.014 | 0.007 | 0.005 | 0.682 | 0.002 | 805 | 37.3 |
| 1.4 | 0.003 | 0.010 | 0.002 | 0.014 | 0.007 | 0.005 | 0.603 | 0.002 | 719 | 33.2 |
| 1.6 | 0.004 | 0.009 | 0.001 | 0.014 | 0.006 | 0.005 | 0.527 | 0.001 | 624 | 28.8 |
| 1.8 | 0.005 | 0.006 | 0.001 | 0.012 | 0.005 | 0.005 | 0.425 | 0.001 | 530 | 24.4 |
| 2.0 | 0.007 | 0.003 | 0.001 | 0.017 | 0.004 | 0.005 | 0.332 | 0.001 | 484 | 22.1 |
| 2.2 | 0.007 | 0.003 | 0.001 | 0.040 | 0.004 | 0.007 | 0.396 | 0.003 | 512 | 23.1 |
| 2.4 | 0.005 | 0.003 | 0.001 | 0.061 | 0.004 | 0.008 | 0.461 | 0.004 | 568 | 25.5 |
| 2.6 | 0.005 | 0.004 | 0.001 | 0.062 | 0.003 | 0.009 | 0.475 | 0.004 | 590 | 26.5 |
| 2.8 | 0.005 | 0.005 | 0.001 | 0.060 | 0.002 | 0.008 | 0.461 | 0.003 | 550 | 24.7 |
| 3.0 | 0.005 | 0.005 | 0.001 | 0.049 | 0.002 | 0.006 | 0.379 | 0.002 | 430 | 19.3 |
| 3.2 | 0.003 | 0.002 | 0.000 | 0.023 | 0.001 | 0.003 | 0.176 | 0.001 | 255 | 11.5 |
| 3.4 | 0.001 | 0.000 | 0.000 | 0.004 | 0.000 | 0.001 | 0.034 | 0.000 | 104 | 4.7 |
| 3.6 | 0.000 | 0.000 | 0.000 | 0.000 | 0.000 | 0.000 | 0.002 | 0.000 | 27.7 | 1.25 |
| 5.0 | 0.000 | 0.000 | 0.002 | 0.000 | 0.000 | 0.001 | 0.002 | 0.000 | 54.1 | 2.93 |
| 5.2 | 0.000 | 0.000 | 0.041 | 0.000 | 0.000 | 0.013 | 0.035 | 0.001 | 173 | 9.39 |
| 5.4 | 0.000 | 0.000 | 0.186 | 0.000 | 0.000 | 0.060 | 0.164 | 0.006 | 308 | 16.7 |
| 5.6 | 0.000 | 0.000 | 0.182 | 0.000 | 0.000 | 0.057 | 0.161 | 0.006 | 306 | 16.6 |
| 5.8 | 0.000 | 0.000 | 0.038 | 0.000 | 0.000 | 0.011 | 0.034 | 0.001 | 169 | 9.13 |
| 6.0 | 0.000 | 0.000 | 0.002 | 0.000 | 0.000 | 0.000 | 0.002 | 0.000 | 51.8 | 2.8 |
| 11.0 | 0.000 | 0.000 | 0.000 | 0.000 | 0.000 | 0.003 | 0.000 | 0.000 | 98.3 | 6.49 |
| 11.2 | 0.000 | 0.000 | 0.000 | 0.001 | 0.004 | 0.098 | 0.000 | 0.000 | 402 | 26.5 |
| 11.4 | 0.000 | 0.001 | 0.001 | 0.009 | 0.028 | 0.787 | 0.001 | 0.000 | 946 | 62.5 |
| 11.6 | 0.001 | 0.002 | 0.002 | 0.018 | 0.057 | 1.582 | 0.002 | 0.000 | 1300 | 86.1 |
| 11.8 | 0.001 | 0.001 | 0.002 | 0.010 | 0.035 | 0.974 | 0.001 | 0.000 | 1090 | 72.4 |
| 12.0 | 0.000 | 0.000 | 0.006 | 0.002 | 0.006 | 0.244 | 0.001 | 0.000 | 674 | 44.9 |
| 12.2 | 0.000 | 0.001 | 0.027 | 0.000 | 0.001 | 0.375 | 0.005 | 0.000 | 488 | 32.9 |
| 12.4 | 0.001 | 0.001 | 0.033 | 0.000 | 0.001 | 0.458 | 0.006 | 0.000 | 414 | 28.1 |
| 12.6 | 0.000 | 0.000 | 0.012 | 0.000 | 0.000 | 0.171 | 0.002 | 0.000 | 257 | 17.5 |
| 12.8 | 0.000 | 0.000 | 0.001 | 0.000 | 0.000 | 0.020 | 0.000 | 0.000 | 98.2 | 6.68 |
| 13.0 | 0.000 | 0.000 | 0.000 | 0.000 | 0.000 | 0.001 | 0.000 | 0.000 | 22.3 | 1.52 |
| 14.2 | 0.000 | 0.000 | 0.000 | 0.000 | 0.016 | 0.000 | 0.000 | 0.000 | 442 | 2.39 |
| 14.4 | 0.000 | 0.000 | 0.000 | 0.000 | 0.469 | 0.002 | 0.000 | 0.000 | 1570 | 8.63 |
| 14.6 | 0.000 | 0.000 | 0.000 | 0.000 | 2.789 | 0.022 | 0.003 | 0.000 | 3120 | 17.4 |
| 14.8 | 0.000 | 0.000 | 0.000 | 0.001 | 3.661 | 0.045 | 0.006 | 0.001 | 3460 | 19.6 |
| 15.0 | 0.000 | 0.000 | 0.000 | 0.000 | 1.031 | 0.016 | 0.002 | 0.000 | 2140 | 12.3 |
| 15.2 | 0.000 | 0.000 | 0.000 | 0.000 | 0.056 | 0.001 | 0.000 | 0.000 | 735 | 4.28 |
| 15.4 | 0.000 | 0.000 | 0.000 | 0.000 | 0.001 | 0.000 | 0.000 | 0.000 | 140 | 0.82 |

The peaks at 1.5 keV are below. A peak's place in LAK is the energy that has the same share of the electrons above it.

| Phase | Binding energy (eV) | In LAK (eV) | Height (b/eV per atom) | Made of |
| --- | --- | --- | --- | --- |
| LiGaI4 | 0.5 ± <0.1 | 0.5 | 1060 | I p 98% |
| LiGaI4 | 2.6 ± <0.1 | 2.6 | 590 | I p 89% |
| LiGaI4 | 5.5 ± 0.1 | 5.4 | 330 | Ga s 42%, I p 42%, I s 15% |
| LiGaI4 | 11.6 ± <0.1 | 11.6 | 1300 | I s 95% |
| LiGaI4 | 14.7 ± <0.1 | 14.7 | 3540 | Ga d 99% |

### GaPd2, a competing phase

In r²SCAN, on a 9×7×5 mesh, the Fermi level is at 9.2098 eV. The settings and the last cycles are below, and then, as a sample of VASP's projections, those of the highest filled band at the first k-point. The atoms are 4 Ga, 8 Pd, in that order.

```
ENCUT = 500
ISMEAR = 0
SIGMA = 0.1
METAGGA = R2SCAN
LORBIT = 1
RWIGS = 1.22 1.39

       N       E                     dE             d eps       ncg     rms          rms(c)
DAV:   9    -0.225343042229E+03   -0.15817E-03   -0.43565E-04 18672   0.107E-01    0.514E-01
DAV:  10    -0.225343050822E+03   -0.85924E-05   -0.58278E-05 12306   0.379E-02
   1 F= -.22534305E+03 E0= -.22533275E+03  d E =-.206065E-01

band    99 # energy    9.13939441 # occ.  1.68081798
ion      s     py     pz     px    dxy    dyz    dz2    dxz  x2-y2  fy3x2   fxyz   fyz2    fz3   fxz2   fzx2    fx3    tot
    1  0.010  0.000  0.006  0.005  0.000  0.000  0.000  0.000  0.001  0.000  0.000  0.000  0.000  0.000  0.000  0.000  0.023
    2  0.010  0.000  0.006  0.005  0.000  0.000  0.000  0.000  0.001  0.000  0.000  0.000  0.000  0.000  0.000  0.000  0.023
    3  0.010  0.000  0.006  0.005  0.000  0.000  0.000  0.000  0.001  0.000  0.000  0.000  0.000  0.000  0.000  0.000  0.023
    4  0.010  0.000  0.006  0.005  0.000  0.000  0.000  0.000  0.001  0.000  0.000  0.000  0.000  0.000  0.000  0.000  0.023
    5  0.013  0.000  0.004  0.001  0.000  0.000  0.006  0.044  0.011  0.000  0.000  0.000  0.000  0.000  0.000  0.000  0.079
    6  0.013  0.000  0.004  0.001  0.000  0.000  0.006  0.044  0.011  0.000  0.000  0.000  0.000  0.000  0.000  0.000  0.079
    7  0.013  0.000  0.004  0.001  0.000  0.000  0.006  0.044  0.011  0.000  0.000  0.000  0.000  0.000  0.000  0.000  0.079
    8  0.013  0.000  0.004  0.001  0.000  0.000  0.006  0.044  0.011  0.000  0.000  0.000  0.000  0.000  0.000  0.000  0.079
    9  0.002  0.000  0.000  0.009  0.000  0.000  0.000  0.012  0.088  0.000  0.000  0.000  0.000  0.000  0.000  0.000  0.112
   10  0.002  0.000  0.000  0.009  0.000  0.000  0.000  0.012  0.088  0.000  0.000  0.000  0.000  0.000  0.000  0.000  0.112
   11  0.002  0.000  0.000  0.009  0.000  0.000  0.000  0.012  0.088  0.000  0.000  0.000  0.000  0.000  0.000  0.000  0.112
   12  0.002  0.000  0.000  0.009  0.000  0.000  0.000  0.012  0.088  0.000  0.000  0.000  0.000  0.000  0.000  0.000  0.112
tot    0.099  0.000  0.038  0.064  0.000  0.000  0.024  0.224  0.400  0.000  0.000  0.000  0.001  0.000  0.001  0.002  0.854
```

In LAK, on a 9×7×5 mesh, the Fermi level is at 9.5849 eV. The settings and the last cycles are below, and then, as a sample of VASP's projections, those of the highest filled band at the first k-point. The atoms are 4 Ga, 8 Pd, in that order.

```
ENCUT = 500
ISMEAR = 0
SIGMA = 0.1
METAGGA = LAK
LORBIT = 1
RWIGS = 1.22 1.39

       N       E                     dE             d eps       ncg     rms          rms(c)
DAV:  17     0.254660016615E+03   -0.20533E-03   -0.21508E-06  7656   0.181E-02    0.157E-02
DAV:  18     0.254660025962E+03    0.93468E-05   -0.16061E-06  7440   0.758E-03
   1 F= 0.25466003E+03 E0= 0.25467046E+03  d E =-.208605E-01

band    99 # energy    9.54486004 # occ.  1.42920157
ion      s     py     pz     px    dxy    dyz    dz2    dxz  x2-y2  fy3x2   fxyz   fyz2    fz3   fxz2   fzx2    fx3    tot
    1  0.000  0.047  0.000  0.000  0.000  0.000  0.000  0.000  0.000  0.000  0.000  0.000  0.000  0.000  0.000  0.000  0.048
    2  0.000  0.047  0.000  0.000  0.000  0.000  0.000  0.000  0.000  0.000  0.000  0.000  0.000  0.000  0.000  0.000  0.048
    3  0.000  0.047  0.000  0.000  0.000  0.000  0.000  0.000  0.000  0.000  0.000  0.000  0.000  0.000  0.000  0.000  0.048
    4  0.000  0.047  0.000  0.000  0.000  0.000  0.000  0.000  0.000  0.000  0.000  0.000  0.000  0.000  0.000  0.000  0.048
    5  0.000  0.031  0.000  0.000  0.006  0.008  0.000  0.000  0.000  0.001  0.000  0.001  0.000  0.000  0.000  0.000  0.047
    6  0.000  0.031  0.000  0.000  0.006  0.008  0.000  0.000  0.000  0.001  0.000  0.001  0.000  0.000  0.000  0.000  0.047
    7  0.000  0.031  0.000  0.000  0.006  0.008  0.000  0.000  0.000  0.001  0.000  0.001  0.000  0.000  0.000  0.000  0.047
    8  0.000  0.031  0.000  0.000  0.006  0.008  0.000  0.000  0.000  0.001  0.000  0.001  0.000  0.000  0.000  0.000  0.047
    9  0.000  0.034  0.000  0.000  0.010  0.000  0.000  0.000  0.000  0.001  0.000  0.000  0.000  0.000  0.000  0.000  0.046
   10  0.000  0.034  0.000  0.000  0.010  0.000  0.000  0.000  0.000  0.001  0.000  0.000  0.000  0.000  0.000  0.000  0.046
   11  0.000  0.034  0.000  0.000  0.010  0.000  0.000  0.000  0.000  0.001  0.000  0.000  0.000  0.000  0.000  0.000  0.046
   12  0.000  0.034  0.000  0.000  0.010  0.000  0.000  0.000  0.000  0.001  0.000  0.000  0.000  0.000  0.000  0.000  0.046
tot    0.000  0.446  0.000  0.000  0.066  0.034  0.000  0.000  0.000  0.010  0.001  0.006  0.000  0.000  0.000  0.000  0.563
```

The filled states of r²SCAN, per eV and atom, summed from VASP's projections with a Gaussian of standard deviation 0.15 eV, and the two spectra in barns per eV and atom, are below. Rows with next to no filled states are left out.

| Binding energy (eV) | Ga s | Ga p | Ga d | Pd s | Pd p | Pd d | Pd f | At 1.5 keV | At 6 keV |
| --- | --- | --- | --- | --- | --- | --- | --- | --- | --- |
| -0.4 | 0.000 | 0.000 | 0.000 | 0.000 | 0.000 | 0.002 | 0.000 | 27.7 | 0.445 |
| -0.2 | 0.001 | 0.003 | 0.000 | 0.002 | 0.003 | 0.022 | 0.000 | 97.4 | 1.56 |
| 0.0 | 0.003 | 0.011 | 0.001 | 0.008 | 0.015 | 0.097 | 0.001 | 224 | 3.57 |
| 0.2 | 0.007 | 0.020 | 0.002 | 0.015 | 0.029 | 0.191 | 0.001 | 358 | 5.67 |
| 0.4 | 0.007 | 0.021 | 0.003 | 0.017 | 0.032 | 0.218 | 0.001 | 446 | 6.92 |
| 0.6 | 0.008 | 0.018 | 0.002 | 0.014 | 0.028 | 0.212 | 0.001 | 535 | 7.82 |
| 0.8 | 0.008 | 0.011 | 0.002 | 0.011 | 0.020 | 0.309 | 0.001 | 741 | 9.86 |
| 1.0 | 0.008 | 0.010 | 0.003 | 0.011 | 0.018 | 0.599 | 0.001 | 1070 | 13.3 |
| 1.2 | 0.007 | 0.010 | 0.004 | 0.010 | 0.020 | 0.761 | 0.002 | 1420 | 17.2 |
| 1.4 | 0.007 | 0.010 | 0.005 | 0.010 | 0.022 | 0.898 | 0.002 | 1780 | 21.3 |
| 1.6 | 0.008 | 0.012 | 0.009 | 0.011 | 0.027 | 1.224 | 0.003 | 2190 | 25.9 |
| 1.8 | 0.008 | 0.015 | 0.011 | 0.012 | 0.030 | 1.406 | 0.003 | 2520 | 29.7 |
| 2.0 | 0.007 | 0.017 | 0.013 | 0.012 | 0.031 | 1.471 | 0.003 | 2720 | 31.9 |
| 2.2 | 0.006 | 0.019 | 0.013 | 0.012 | 0.030 | 1.552 | 0.004 | 2820 | 33 |
| 2.4 | 0.005 | 0.021 | 0.013 | 0.012 | 0.028 | 1.527 | 0.004 | 2840 | 33.2 |
| 2.6 | 0.005 | 0.026 | 0.012 | 0.013 | 0.034 | 1.555 | 0.005 | 2760 | 32.5 |
| 2.8 | 0.004 | 0.029 | 0.011 | 0.013 | 0.036 | 1.399 | 0.005 | 2530 | 30 |
| 3.0 | 0.004 | 0.029 | 0.009 | 0.012 | 0.035 | 1.111 | 0.004 | 2240 | 26.8 |
| 3.2 | 0.003 | 0.031 | 0.008 | 0.012 | 0.036 | 1.031 | 0.004 | 2090 | 25.3 |
| 3.4 | 0.003 | 0.039 | 0.008 | 0.014 | 0.041 | 1.100 | 0.004 | 2160 | 26.2 |
| 3.6 | 0.003 | 0.043 | 0.009 | 0.016 | 0.045 | 1.233 | 0.004 | 2370 | 28.8 |
| 3.8 | 0.005 | 0.043 | 0.013 | 0.019 | 0.049 | 1.441 | 0.004 | 2540 | 30.9 |
| 4.0 | 0.006 | 0.044 | 0.014 | 0.022 | 0.049 | 1.386 | 0.004 | 2500 | 30.6 |
| 4.2 | 0.004 | 0.045 | 0.012 | 0.025 | 0.041 | 1.182 | 0.003 | 2270 | 28 |
| 4.4 | 0.003 | 0.045 | 0.011 | 0.027 | 0.032 | 1.032 | 0.002 | 1980 | 24.8 |
| 4.6 | 0.002 | 0.051 | 0.010 | 0.033 | 0.027 | 0.860 | 0.002 | 1720 | 22 |
| 4.8 | 0.003 | 0.062 | 0.008 | 0.041 | 0.027 | 0.779 | 0.002 | 1500 | 19.8 |
| 5.0 | 0.004 | 0.062 | 0.006 | 0.046 | 0.023 | 0.628 | 0.001 | 1260 | 17.6 |
| 5.2 | 0.005 | 0.059 | 0.004 | 0.059 | 0.020 | 0.474 | 0.001 | 1030 | 15.6 |
| 5.4 | 0.007 | 0.059 | 0.003 | 0.080 | 0.020 | 0.378 | 0.001 | 847 | 14.2 |
| 5.6 | 0.007 | 0.059 | 0.003 | 0.098 | 0.019 | 0.313 | 0.000 | 666 | 12.3 |
| 5.8 | 0.004 | 0.041 | 0.002 | 0.076 | 0.012 | 0.190 | 0.000 | 442 | 8.69 |
| 6.0 | 0.001 | 0.013 | 0.000 | 0.028 | 0.004 | 0.053 | 0.000 | 215 | 4.44 |
| 6.2 | 0.000 | 0.002 | 0.000 | 0.003 | 0.000 | 0.006 | 0.000 | 69.9 | 1.51 |
| 7.0 | 0.003 | 0.000 | 0.000 | 0.000 | 0.000 | 0.003 | 0.000 | 39.1 | 1.16 |
| 7.2 | 0.022 | 0.000 | 0.000 | 0.002 | 0.004 | 0.021 | 0.000 | 133 | 4 |
| 7.4 | 0.097 | 0.001 | 0.001 | 0.009 | 0.017 | 0.088 | 0.001 | 298 | 9.12 |
| 7.6 | 0.207 | 0.002 | 0.001 | 0.022 | 0.037 | 0.173 | 0.002 | 435 | 13.7 |
| 7.8 | 0.185 | 0.003 | 0.001 | 0.029 | 0.035 | 0.133 | 0.001 | 426 | 14.1 |
| 8.0 | 0.115 | 0.003 | 0.001 | 0.030 | 0.024 | 0.060 | 0.001 | 311 | 11.1 |
| 8.2 | 0.077 | 0.002 | 0.000 | 0.028 | 0.016 | 0.028 | 0.000 | 204 | 8.08 |
| 8.4 | 0.062 | 0.002 | 0.000 | 0.028 | 0.013 | 0.017 | 0.000 | 143 | 6.24 |
| 8.6 | 0.052 | 0.002 | 0.000 | 0.028 | 0.010 | 0.011 | 0.000 | 110 | 5.17 |
| 8.8 | 0.042 | 0.002 | 0.000 | 0.026 | 0.008 | 0.007 | 0.000 | 88.9 | 4.4 |
| 9.0 | 0.036 | 0.001 | 0.000 | 0.025 | 0.006 | 0.004 | 0.000 | 73.5 | 3.8 |
| 9.2 | 0.032 | 0.001 | 0.000 | 0.024 | 0.004 | 0.003 | 0.000 | 61.4 | 3.29 |
| 9.4 | 0.025 | 0.001 | 0.000 | 0.020 | 0.003 | 0.002 | 0.000 | 50.4 | 2.77 |
| 9.6 | 0.021 | 0.000 | 0.000 | 0.018 | 0.002 | 0.001 | 0.000 | 41 | 2.31 |
| 9.8 | 0.018 | 0.000 | 0.000 | 0.017 | 0.001 | 0.001 | 0.000 | 32.5 | 1.87 |
| 10.0 | 0.012 | 0.000 | 0.000 | 0.012 | 0.001 | 0.000 | 0.000 | 23 | 1.34 |
| 10.2 | 0.007 | 0.000 | 0.000 | 0.007 | 0.000 | 0.000 | 0.000 | 13.4 | 0.789 |
| 10.4 | 0.002 | 0.000 | 0.000 | 0.002 | 0.000 | 0.000 | 0.000 | 5.8 | 0.344 |
| 14.6 | 0.000 | 0.000 | 0.013 | 0.000 | 0.000 | 0.000 | 0.000 | 735 | 3.75 |
| 14.8 | 0.000 | 0.000 | 0.617 | 0.000 | 0.001 | 0.001 | 0.000 | 2890 | 14.7 |
| 15.0 | 0.000 | 0.000 | 5.224 | 0.004 | 0.005 | 0.013 | 0.001 | 6170 | 31.5 |
| 15.2 | 0.000 | 0.000 | 8.037 | 0.007 | 0.008 | 0.021 | 0.001 | 7190 | 36.7 |
| 15.4 | 0.000 | 0.000 | 2.231 | 0.002 | 0.002 | 0.006 | 0.000 | 4560 | 23.3 |
| 15.6 | 0.000 | 0.000 | 0.110 | 0.000 | 0.000 | 0.000 | 0.000 | 1580 | 8.06 |
| 15.8 | 0.000 | 0.000 | 0.001 | 0.000 | 0.000 | 0.000 | 0.000 | 296 | 1.51 |

The peaks at 1.5 keV are below. A peak's place in LAK is the energy that has the same share of the electrons above it.

| Phase | Binding energy (eV) | In LAK (eV) | Height (b/eV per atom) | Made of |
| --- | --- | --- | --- | --- |
| GaPd2 | 2.4 ± 0.1 | 2.5 | 2840 | Pd d 97% |
| GaPd2 | 3.9 ± <0.1 | 3.9 | 2550 | Pd d 95% |
| GaPd2 | 7.7 ± <0.1 | 7.7 | 450 | Pd d 51%, Ga s 37% |
| GaPd2 | 15.2 ± 0.2 | 15.4 | 7190 | Ga d 100% |

### LiI, a competing phase

In r²SCAN, on a 7×7×4 mesh, the highest filled level is at -0.0146 eV. The settings and the last cycles are below, and then, as a sample of VASP's projections, those of the highest filled band at the first k-point. The atoms are 2 Li, 2 I, in that order.

```
ENCUT = 500
ISMEAR = 0
SIGMA = 0.03
METAGGA = R2SCAN
LORBIT = 1
RWIGS = 1.28 1.39

       N       E                     dE             d eps       ncg     rms          rms(c)
DAV:   8    -0.629561459371E+02   -0.95502E-05   -0.35187E-07   544   0.534E-03    0.266E-03
DAV:   9    -0.629561449210E+02    0.10161E-05   -0.41952E-08   528   0.139E-03
   1 F= -.62956145E+02 E0= -.62956145E+02  d E =-.463496E-33

band    10 # energy   -0.01459160 # occ.  2.00000000
ion      s     py     pz     px    dxy    dyz    dz2    dxz  x2-y2    tot
    1  0.000  0.000  0.007  0.000  0.000  0.000  0.007  0.000  0.000  0.014
    2  0.000  0.000  0.007  0.000  0.000  0.000  0.007  0.000  0.000  0.014
    3  0.000  0.000  0.308  0.000  0.000  0.000  0.000  0.000  0.000  0.309
    4  0.000  0.000  0.308  0.000  0.000  0.000  0.000  0.000  0.000  0.309
tot    0.000  0.000  0.631  0.000  0.000  0.000  0.014  0.000  0.000  0.645
```

In LAK, on a 7×7×4 mesh, the highest filled level is at 0.0997 eV. The settings and the last cycles are below, and then, as a sample of VASP's projections, those of the highest filled band at the first k-point. The atoms are 2 Li, 2 I, in that order.

```
ENCUT = 500
ISMEAR = 0
SIGMA = 0.03
METAGGA = LAK
LORBIT = 1
RWIGS = 1.28 1.39

       N       E                     dE             d eps       ncg     rms          rms(c)
DAV:  11     0.535832992537E+02    0.92963E-05   -0.40075E-07   516   0.692E-03    0.130E-03
DAV:  12     0.535833005896E+02    0.13359E-05   -0.66336E-08   516   0.261E-03
   1 F= 0.53583301E+02 E0= 0.53583301E+02  d E =-.539236E-28

band    10 # energy    0.09968915 # occ.  2.00000000
ion      s     py     pz     px    dxy    dyz    dz2    dxz  x2-y2    tot
    1  0.000  0.000  0.007  0.000  0.000  0.000  0.007  0.000  0.000  0.014
    2  0.000  0.000  0.007  0.000  0.000  0.000  0.007  0.000  0.000  0.014
    3  0.000  0.000  0.306  0.000  0.000  0.000  0.000  0.000  0.000  0.306
    4  0.000  0.000  0.306  0.000  0.000  0.000  0.000  0.000  0.000  0.306
tot    0.000  0.000  0.626  0.000  0.000  0.000  0.014  0.000  0.000  0.640
```

The filled states of r²SCAN, per eV and atom, summed from VASP's projections with a Gaussian of standard deviation 0.15 eV, and the two spectra in barns per eV and atom, are below. Rows with next to no filled states are left out.

| Binding energy (eV) | Li s | Li p | Li d | I s | I p | At 1.5 keV | At 6 keV |
| --- | --- | --- | --- | --- | --- | --- | --- |
| -0.4 | 0.000 | 0.000 | 0.000 | 0.000 | 0.001 | 20.9 | 0.982 |
| -0.2 | 0.000 | 0.001 | 0.000 | 0.000 | 0.020 | 99.9 | 4.69 |
| 0.0 | 0.000 | 0.006 | 0.003 | 0.000 | 0.166 | 315 | 14.8 |
| 0.2 | 0.001 | 0.025 | 0.009 | 0.000 | 0.557 | 687 | 32.3 |
| 0.4 | 0.005 | 0.058 | 0.016 | 0.001 | 1.085 | 1060 | 50 |
| 0.6 | 0.010 | 0.073 | 0.016 | 0.002 | 1.249 | 1210 | 56.9 |
| 0.8 | 0.012 | 0.059 | 0.010 | 0.001 | 0.935 | 1100 | 51.5 |
| 1.0 | 0.018 | 0.048 | 0.007 | 0.002 | 0.749 | 903 | 42.5 |
| 1.2 | 0.024 | 0.037 | 0.006 | 0.003 | 0.644 | 752 | 35.3 |
| 1.4 | 0.029 | 0.024 | 0.004 | 0.004 | 0.512 | 663 | 31.2 |
| 1.6 | 0.038 | 0.022 | 0.003 | 0.004 | 0.528 | 650 | 30.5 |
| 1.8 | 0.050 | 0.030 | 0.003 | 0.004 | 0.668 | 629 | 29.6 |
| 2.0 | 0.037 | 0.023 | 0.002 | 0.002 | 0.476 | 481 | 22.6 |
| 2.2 | 0.012 | 0.007 | 0.000 | 0.000 | 0.145 | 251 | 11.8 |
| 2.4 | 0.001 | 0.001 | 0.000 | 0.000 | 0.015 | 84.1 | 3.95 |
| 2.6 | 0.000 | 0.000 | 0.000 | 0.000 | 0.000 | 17.5 | 0.82 |
| 10.6 | 0.000 | 0.000 | 0.000 | 0.016 | 0.000 | 211 | 14.6 |
| 10.8 | 0.001 | 0.004 | 0.001 | 0.340 | 0.000 | 664 | 46 |
| 11.0 | 0.006 | 0.015 | 0.005 | 1.449 | 0.000 | 1180 | 81.4 |
| 11.2 | 0.009 | 0.012 | 0.004 | 1.416 | 0.000 | 1190 | 82.5 |
| 11.4 | 0.005 | 0.003 | 0.001 | 0.426 | 0.000 | 705 | 48.8 |
| 11.6 | 0.001 | 0.000 | 0.000 | 0.048 | 0.000 | 248 | 17.2 |
| 11.8 | 0.000 | 0.000 | 0.000 | 0.002 | 0.000 | 53 | 3.67 |

The peaks at 1.5 keV are below. A peak's place in LAK is the energy that has the same share of the electrons above it.

| Phase | Binding energy (eV) | In LAK (eV) | Height (b/eV per atom) | Made of |
| --- | --- | --- | --- | --- |
| LiI | 0.6 ± <0.1 | 0.6 | 1210 | I p 100% |
| LiI | 11.1 ± <0.1 | 11.1 | 1270 | I s 100% |

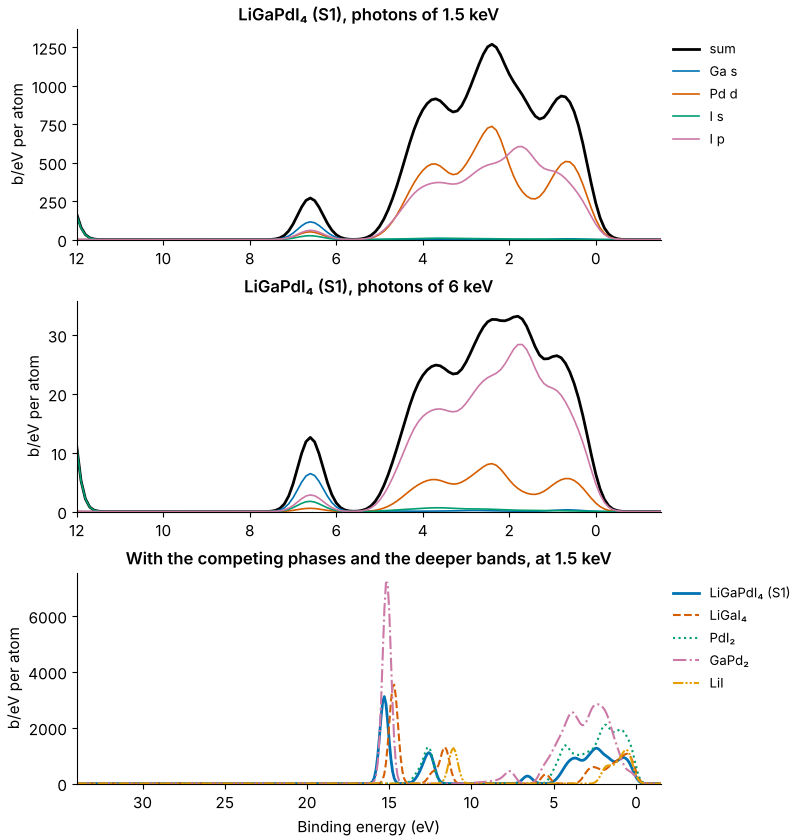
The valence photoemission of LiGaPdI4 (S1) in r²SCAN without spin–orbit coupling, by orbital at two photon energies, and beside its competing phases. Each crystal's energies are counted from its own valence top, or Fermi level if it has no gap, and lines are drawn 0.6 eV wide. The first two panels are scaled to the upper band, so a deeper peak may run off them.

Each is the whole time from the start to the converged result. Like runs can differ several times over from one machine to another.

```
```

## X-ray absorption at the K edges of LiGaPdI4, polymorph S1

At a K edge an X-ray lifts a 1s electron into the empty states that have p character at the same atom. The edge's place follows the atom's charge, and its shape the neighbours' arrangement, so it is a fingerprint of the site that needs no long-range order. An electron-loss spectrum at small angles has the same shape.

The hole pulls those states down, so it is put in. For each absorbing site a supercell is converged in r²SCAN at a cutoff of 450 eV, with the atoms held and one electron taken from that atom's 1s shell. With that density held, many more bands are found on a mesh at least as fine, and VASP sums the dipole transitions into the imaginary permittivity ε₂. It prints that multiplied by the factor CH_AMPLIFICATION, and the cross-section is σ = ωε₂V/c, with V the supercell's volume.

A transition's energy is the cost of making the hole, plus the empty level's own energy, which in a metal is counted from the Fermi level. That holds a constant of the absorber's PAW file, so only differences between crystals have meaning. The absorbing atom can have a fuller PAW file than the others, with its hole or without, so one supercell's energy and count of electrons can differ from one absorbing element to the next. The holes are made on sites that are picked to differ in the ground state's core levels and in neighbours, and each stands for the sites that are most like it in both. Quadrupole transitions, spin–orbit coupling, vibrations, multiplets and the hole's lifetime are left out.

Ordering of polymorph S1: S1, P4322, 28 atoms, standing for orderings with 100% of the polymorph's weight at 300 K. Taken as metals: GaPd2.

They made up the lowest mixture of competing phases at 0 K in the learned potential of the structure search. DFT may favour another mixture, so a sample that split could hold other phases, with other spectra.

### LiGaPdI4, polymorph S1

Within 0.02 Å its space group is P4322, and its cell of 28 atoms has these vectors in Å, which fix x, y and z: a₁ = (8.4667, 0.0000, 0.0000); a₂ = (0.0000, 8.4667, 0.0000); a₃ = (0.0000, 0.0000, 12.0167). Each atom's number in VASP's tables for this cell (a supercell has its own), its site and its fractional coordinates are:

(This output is printed above, under “Field gradients at the nuclei of LiGaPdI4, polymorph S1”.)

(This table is printed above, under “Field gradients at the nuclei of LiGaPdI4, polymorph S1”.)

Its holes are made in a supercell of 56 atoms, in which a hole's images lie at least 12.0 Å away. The electron leaves the cell, whose charge a uniform background cancels.

With this electronic permittivity, from r²SCAN for independent particles, the images' energy is 0.251 eV.

```
  frequency dependent      REAL DIELECTRIC FUNCTION (independent particle, no local field effects) density-density
     E(ev)        X           Y           Z
  ------------------------------------------------
    0.000000    6.622212    6.622212    7.462014
```

Only the diagonal is shown and used.

A hole in Li1's 1s shell, on a 2×2×2 mesh. The settings with the hole are below, and then the last cycles without it and with it.

(This output is printed above, under “Core-level photoemission of LiGaPdI4, polymorph S1”.)

The transitions use 1140 bands on a 3×3×2 mesh, and are amplified 80 times. These are VASP's rows round the strongest, with the energy in eV on its own scale and ε₂ along xx, yy and zz, cut of the off-diagonal columns, which aren't used:

```
     59.289338756185      0.649839956039      0.279473160250      0.885133832326
     59.304768525797      0.793300984169      0.300354777509      1.059328943346
     59.320198295410      1.103767344877      0.330130341084      1.245437386397
     59.335628065022      1.559984134519      0.362742562139      1.411074421388
     59.351057834635      2.050775483121      0.400738535858      1.509959795973
     59.366487604247      2.409925762977      0.448025551751      1.509985289841
     59.381917373860      2.501290214801      0.501290032448      1.432383548167
     59.397347143473      2.301491956341      0.547390040989      1.348256186728
     59.412776913085      1.914250001256      0.570818187931      1.320506194555
     59.428206682698      1.500189323872      0.566454290692      1.349355682723
     59.443636452310      1.177806121762      0.545244700702      1.377655148631
     59.459066221923      0.976466811204      0.528062115282      1.342516895994
     59.474495991535      0.870600290599      0.535802402342      1.219010094128
```

In the strongest row the mean of xx, yy and zz is 1.48, so before any further broadening σ = 59.4 eV × (1.48/80) × 1723 Å³/(ħc = 1973.3 eV Å) = 95.8 Mb, as 1 Å² is 100 Mb. The table's scale differs from the bands' by a constant, and on theirs that row is at 7.17 eV.

With the PAW file's arbitrary constant, the hole changes the energy by (-1113.559) − (-1119.593) = 6.034 eV, and the lowest empty level is at 3.882 eV. So on the scale with that constant, which isn't the photon's energy, the transitions begin at 9.916 eV. This site stands for Li1.

The K edge of Ga1 gave nothing, since it stopped with an error.

A hole in Pd1's 1s shell, on a 2×2×2 mesh. The settings with the hole are below, and then the last cycles without it and with it.

```
ENCUT = 450
LREAL = Auto
NBANDS = 181
ISMEAR = 0
SIGMA = 0.03
NELECT = 344.0
METAGGA = R2SCAN
ICORELEVEL = 2
CLNT = 3
CLN = 1
CLL = 0
CLZ = 1

       N       E                     dE             d eps       ncg     rms          rms(c)
DAV:   8    -0.111811381818E+04   -0.82364E-04   -0.84726E-04  3105   0.101E-01    0.938E-02
DAV:   9    -0.111811379920E+04    0.18978E-04   -0.17713E-04  1800   0.111E-01
   1 F= -.11181138E+04 E0= -.11181138E+04  d E =-.140371E-49
the core state eigenenergies are
  17-  1s -24264.5131  2s  -3562.2431  2p  -3199.1451  3s   -649.1505  3p   -528.5391
       3d   -336.8829

       N       E                     dE             d eps       ncg     rms          rms(c)
DAV:  19    -0.107282709003E+04    0.21497E-03   -0.51078E-04  3420   0.111E-01    0.413E-01
DAV:  20    -0.107282706468E+04    0.25345E-04   -0.12361E-04  1890   0.347E-02
   1 F= -.10728271E+04 E0= -.10728271E+04  d E =-.127659E-31
```

The transitions use 1140 bands on a 3×3×2 mesh, and are amplified 2e+07 times. These are VASP's rows round the strongest, with the energy in eV on its own scale and ε₂ along xx, yy and zz, cut of the off-diagonal columns, which aren't used:

```
  24169.202416727112      0.071274725884      0.071274725884      0.033884313455
  24169.227867656708      0.069438444772      0.069438444772      0.044104685569
  24169.253318586307      0.093412324235      0.093412324235      0.052679917663
  24169.278769515902      0.124814153480      0.124814153480      0.057047877447
  24169.304220445501      0.162144959979      0.162144959979      0.054904028305
  24169.329671375097      0.197397138939      0.197397138939      0.045098583092
  24169.355122304696      0.204770235019      0.204770235019      0.035551863770
  24169.380573234292      0.177841725367      0.177841725367      0.034872643409
  24169.406024163887      0.140769811004      0.140769811004      0.040348136297
  24169.431475093486      0.113977146935      0.113977146935      0.043629284575
  24169.456926023082      0.099647014414      0.099647014414      0.042127694661
  24169.482376952681      0.089921042076      0.089921042076      0.038858668365
  24169.507827882277      0.085238439815      0.085238439815      0.036563295788
```

In the strongest row the mean of xx, yy and zz is 0.148, so before any further broadening σ = 24169.4 eV × (0.148/2e+07) × 1723 Å³/(ħc = 1973.3 eV Å) = 0.0157 Mb, as 1 Å² is 100 Mb. The table's scale differs from the bands' by a constant, and on theirs that row is at 7.62 eV.

With the PAW file's arbitrary constant, the hole changes the energy by (-1072.827) − (-1118.114) = 45.287 eV, and the lowest empty level is at 3.630 eV. So on the scale with that constant, which isn't the photon's energy, the transitions begin at 48.917 eV. This site stands for Pd1.

A hole in I1's 1s shell, on a 2×2×2 mesh. The settings with the hole are below, and then the last cycles without it and with it.

```
ENCUT = 450
LREAL = Auto
NBANDS = 177
ISMEAR = 0
SIGMA = 0.03
METAGGA = R2SCAN
ICORELEVEL = 2
CLNT = 4
CLN = 1
CLL = 0
CLZ = 1
NELECT = 336.0

       N       E                     dE             d eps       ncg     rms          rms(c)
DAV:   8    -0.111960162394E+04    0.19921E-04   -0.59508E-04  3195   0.103E-01    0.983E-02
DAV:   9    -0.111960160648E+04    0.17455E-04   -0.15765E-04  2220   0.577E-02
   1 F= -.11196016E+04 E0= -.11196016E+04  d E =-.296680E-16
the core state eigenenergies are
  25-  1s -33095.1054  2s  -5133.4274  2p  -4613.0783  3s  -1040.9456  3p   -871.1375
       3d   -617.0545  4s   -180.8470  4p   -127.0695  4d    -48.0119

       N       E                     dE             d eps       ncg     rms          rms(c)
DAV:  12    -0.533555447459E+03   -0.44617E-03   -0.21915E-03  3675   0.854E-02    0.178E-01
DAV:  13    -0.533555416164E+03    0.31295E-04   -0.21544E-04  2535   0.323E-02
   1 F= -.53355542E+03 E0= -.53355542E+03  d E =-.344254E-20
```

The transitions use 1140 bands on a 3×3×2 mesh, and are amplified 4e+07 times. These are VASP's rows round the strongest, with the energy in eV on its own scale and ε₂ along xx, yy and zz, cut of the off-diagonal columns, which aren't used:

```
  32980.205604288982      0.025626327792      0.024717435949      0.000196741971
  32980.230259758369      0.070055899165      0.067889004101      0.000402696447
  32980.254915227757      0.166725054731      0.161364333170      0.000559128488
  32980.279570697145      0.371408445674      0.355921058066      0.000624975802
  32980.304226166532      0.709952663827      0.672970240640      0.000696684557
  32980.328881635920      1.027017376104      0.967335835777      0.000745586421
  32980.353537105308      1.036269644165      0.973954806437      0.000625400689
  32980.378192574695      0.698056640743      0.656233242181      0.000367071751
  32980.402848044090      0.306401016891      0.288413568050      0.000145302291
  32980.427503513478      0.086337915614      0.081403560674      0.000038296033
  32980.452158982866      0.015498611920      0.014635098911      0.000007770927
  32980.476814452253      0.002130966215      0.001986093880      0.000012173999
  32980.501469921641      0.002432576159      0.002120832740      0.000068724281
```

In the strongest row the mean of xx, yy and zz is 0.67, so before any further broadening σ = 32980.4 eV × (0.67/4e+07) × 1723 Å³/(ħc = 1973.3 eV Å) = 0.0483 Mb, as 1 Å² is 100 Mb. The table's scale differs from the bands' by a constant, and on theirs that row is at 3.87 eV.

With the PAW file's arbitrary constant, the hole changes the energy by (-533.555) − (-1119.602) = 586.046 eV, and the lowest empty level is at 3.765 eV. So on the scale with that constant, which isn't the photon's energy, the transitions begin at 589.811 eV. This site stands for I1.

A hole in I2's 1s shell, on a 2×2×2 mesh. The settings with the hole are below, and then the last cycles without it and with it.

```
ENCUT = 450
LREAL = Auto
NBANDS = 177
ISMEAR = 0
SIGMA = 0.03
METAGGA = R2SCAN
ICORELEVEL = 2
CLNT = 4
CLN = 1
CLL = 0
CLZ = 1
NELECT = 336.0

       N       E                     dE             d eps       ncg     rms          rms(c)
DAV:   8    -0.111960315049E+04    0.14144E-04   -0.56605E-04  3135   0.970E-02    0.983E-02
DAV:   9    -0.111960313321E+04    0.17272E-04   -0.15441E-04  2190   0.565E-02
   1 F= -.11196031E+04 E0= -.11196031E+04  d E =-.427418E-16
the core state eigenenergies are
  25-  1s -33095.2696  2s  -5133.5781  2p  -4613.2303  3s  -1041.0847  3p   -871.2766
       3d   -617.1943  4s   -180.9678  4p   -127.1882  4d    -48.1218

       N       E                     dE             d eps       ncg     rms          rms(c)
DAV:  13    -0.533752668527E+03   -0.90704E-04   -0.12905E-03  3270   0.641E-02    0.396E-01
DAV:  14    -0.533752681057E+03   -0.12530E-04   -0.58708E-05  1920   0.188E-02
   1 F= -.53375268E+03 E0= -.53375268E+03  d E =-.123668E-13
```

The transitions use 1140 bands on a 3×3×2 mesh, and are amplified 4e+07 times. These are VASP's rows round the strongest, with the energy in eV on its own scale and ε₂ along xx, yy and zz, cut of the off-diagonal columns, which aren't used:

```
  32982.389006390236      0.006892314709      0.002296625334      0.015070418587
  32982.413656994671      0.022769964495      0.007501552965      0.049858338885
  32982.438307599106      0.059046216953      0.018935746452      0.130161089690
  32982.462958203541      0.136433909526      0.042042763994      0.305366265098
  32982.487608807976      0.275411308454      0.081833610311      0.628889771354
  32982.512259412411      0.435397986142      0.126045058651      1.014101053735
  32982.536910016846      0.503007822278      0.143014335916      1.192422798363
  32982.561560621274      0.415339941359      0.116678371661      0.999151479487
  32982.586211225709      0.242986719015      0.067814293308      0.591160225258
  32982.610861830144      0.099154516299      0.027629405591      0.243187721665
  32982.635512434579      0.027506686284      0.007720420015      0.067970302431
  32982.660163039014      0.005054693083      0.001567872990      0.013017233978
  32982.684813643449      0.000630052208      0.000481177339      0.002580224345
```

In the strongest row the mean of xx, yy and zz is 0.613, so before any further broadening σ = 32982.5 eV × (0.613/4e+07) × 1723 Å³/(ħc = 1973.3 eV Å) = 0.0441 Mb, as 1 Å² is 100 Mb. The table's scale differs from the bands' by a constant, and on theirs that row is at 6.05 eV.

With the PAW file's arbitrary constant, the hole changes the energy by (-533.753) − (-1119.603) = 585.850 eV, and the lowest empty level is at 3.812 eV. So on the scale with that constant, which isn't the photon's energy, the transitions begin at 589.662 eV. This site stands for I2.

### LiGaI4, a competing phase

Within 0.02 Å its space group is P21/c, and its cell of 24 atoms has these vectors in Å, which fix x, y and z: a₁ = (0.0000, -7.3668, 0.0000); a₂ = (-8.0563, 0.0000, 0.0058); a₃ = (0.6869, 0.0000, -14.6823). Each atom's number in VASP's tables for this cell (a supercell has its own), its site and its fractional coordinates are:

(This output is printed above, under “Field gradients at the nuclei of LiGaPdI4, polymorph S1”.)

(This table is printed above, under “Field gradients at the nuclei of LiGaPdI4, polymorph S1”.)

Its holes are made in a supercell of 48 atoms, in which a hole's images lie at least 10.9 Å away. The electron leaves the cell, whose charge a uniform background cancels.

With this electronic permittivity, from r²SCAN for independent particles, the images' energy is 0.373 eV.

(This output is printed above, under “Core-level photoemission of LiGaPdI4, polymorph S1”.)

A hole in Li1's 1s shell, on a 2×2×1 mesh. The settings with the hole are below, and then the last cycles without it and with it.

(This output is printed above, under “Core-level photoemission of LiGaPdI4, polymorph S1”.)

The transitions use 1140 bands on a 3×3×2 mesh, and are amplified 90 times. These are VASP's rows round the strongest, with the energy in eV on its own scale and ε₂ along xx, yy and zz, cut of the off-diagonal columns, which aren't used:

```
     57.671123178921      0.232118950214      0.635587513030      1.172840264381
     57.687086274293      0.444958588803      0.717036107056      0.590701610219
     57.703049369665      0.870782618295      1.096080411449      0.330675368313
     57.719012465037      1.518559571481      1.674613889632      0.287094060402
     57.734975560409      2.283236868110      2.246248535541      0.345732307709
     57.750938655781      2.948939030791      2.571790875921      0.419595821880
     57.766901751153      3.312326620143      2.518183459346      0.463314847621
     57.782864846525      3.356369008648      2.154556395196      0.480279521978
     57.798827941897      3.278901556131      1.699980961984      0.505932061772
     57.814791037269      3.285085129586      1.353324016520      0.563026014287
     57.830754132641      3.347809609832      1.161157435374      0.627667355447
     57.846717228013      3.231992927888      1.041932958823      0.649800367861
     57.862680323385      2.771784614427      0.919378654908      0.613045513420
```

In the strongest row the mean of xx, yy and zz is 2.1, so before any further broadening σ = 57.8 eV × (2.1/90) × 1743 Å³/(ħc = 1973.3 eV Å) = 119 Mb, as 1 Å² is 100 Mb. The table's scale differs from the bands' by a constant, and on theirs that row is at 5.55 eV.

With the PAW file's arbitrary constant, the hole changes the energy by (-930.205) − (-937.754) = 7.549 eV, and the lowest empty level is at 3.672 eV. So on the scale with that constant, which isn't the photon's energy, the transitions begin at 11.222 eV. This site stands for Li1.

A hole in Ga1's 1s shell, on a 2×2×1 mesh. The settings with the hole are below, and then the last cycles without it and with it.

```
ENCUT = 450
LREAL = Auto
NBANDS = 141
ISMEAR = 0
SIGMA = 0.03
NELECT = 266.0
METAGGA = R2SCAN
ICORELEVEL = 2
CLNT = 2
CLN = 1
CLL = 0
CLZ = 1

       N       E                     dE             d eps       ncg     rms          rms(c)
DAV:   5    -0.937754092943E+03    0.38648E-04   -0.80975E-04  1515   0.682E-02    0.524E-01
DAV:   6    -0.937754085929E+03    0.70147E-05   -0.69322E-05   825   0.259E-02
   1 F= -.93775409E+03 E0= -.93775409E+03  d E =-.169957E-14
the core state eigenenergies are
   9-  1s -10289.5272  2s  -1278.0014  2p  -1115.8015  3s   -151.1737  3p   -101.1194

       N       E                     dE             d eps       ncg     rms          rms(c)
DAV:  13    -0.107120705940E+04   -0.24932E-03   -0.38822E-03  1440   0.114E-01    0.174E-01
DAV:  14    -0.107120706171E+04   -0.23167E-05   -0.19311E-04  1320   0.322E-02
   1 F= -.10712071E+04 E0= -.10712071E+04  d E =-.134232E-26
```

The transitions use 1140 bands on a 3×3×2 mesh, and are amplified 4e+06 times. These are VASP's rows round the strongest, with the energy in eV on its own scale and ε₂ along xx, yy and zz, cut of the off-diagonal columns, which aren't used:

```
  10233.552479200222      1.792272204359      6.744709024354      2.100615246809
  10233.576957782598      1.335055507332      4.787151206940      1.519182033468
  10233.601436364972      0.896062892281      2.512859814657      0.824111591010
  10233.625914947346      1.250330963465      1.394331935825      0.518407259176
  10233.650393529722      2.963734092001      1.863554820978      0.801802690598
  10233.674872112097      5.521548474831      3.292069539000      1.473757651492
  10233.699350694473      7.026838644176      4.283151162106      1.959248683348
  10233.723829276847      6.079092356559      3.798755049118      1.797080668819
  10233.748307859221      3.631673495056      2.288455009700      1.278556020492
  10233.772786441597      1.778606688130      0.980092235560      1.367245531646
  10233.797265023972      1.553223993100      0.442679470457      2.946150010985
  10233.821743606346      2.509752926370      0.421063096988      5.727862539983
  10233.846222188722      3.414104416192      0.475396280959      7.791983013709
```

In the strongest row the mean of xx, yy and zz is 4.42, so before any further broadening σ = 10233.7 eV × (4.42/4e+06) × 1743 Å³/(ħc = 1973.3 eV Å) = 0.999 Mb, as 1 Å² is 100 Mb. The table's scale differs from the bands' by a constant, and on theirs that row is at 4.88 eV.

With the PAW file's arbitrary constant, the hole changes the energy by (-1071.207) − (-937.754) = -133.453 eV, and the lowest empty level is at 2.316 eV. So on the scale with that constant, which isn't the photon's energy, the transitions begin at -131.137 eV. This site stands for Ga1.

A hole in I2's 1s shell, on a 2×2×1 mesh. The settings with the hole are below, and then the last cycles without it and with it.

```
ENCUT = 450
LREAL = Auto
NBANDS = 136
ISMEAR = 0
SIGMA = 0.03
METAGGA = R2SCAN
ICORELEVEL = 2
CLNT = 3
CLN = 1
CLL = 0
CLZ = 1
NELECT = 256.0

       N       E                     dE             d eps       ncg     rms          rms(c)
DAV:   5    -0.937762909097E+03    0.37607E-04   -0.59155E-04  1485   0.525E-02    0.477E-01
DAV:   6    -0.937762889257E+03    0.19840E-04   -0.66276E-05   795   0.230E-02
   1 F= -.93776289E+03 E0= -.93776289E+03  d E =-.994652E-20
the core state eigenenergies are
  17-  1s -33096.1167  2s  -5134.4390  2p  -4614.0899  3s  -1041.9579  3p   -872.1498
       3d   -618.0667  4s   -181.8611  4p   -128.0839  4d    -49.0269

       N       E                     dE             d eps       ncg     rms          rms(c)
DAV:  16    -0.350502557094E+03    0.38177E-03   -0.92132E-04  1440   0.850E-02    0.280E-01
DAV:  17    -0.350502522696E+03    0.34398E-04   -0.36452E-04  1320   0.363E-02
   1 F= -.35050252E+03 E0= -.35050252E+03  d E =-.330136E-21
```

The transitions use 1140 bands on a 3×3×2 mesh, and are amplified 4e+07 times. These are VASP's rows round the strongest, with the energy in eV on its own scale and ε₂ along xx, yy and zz, cut of the off-diagonal columns, which aren't used:

```
  32979.358281701658      0.000003363460      0.000137692161      0.000670894535
  32979.382953690867      0.000043563712      0.001780722458      0.008636054904
  32979.407625680076      0.000365831772      0.014945866155      0.072192463194
  32979.432297669286      0.001983674489      0.081084262345      0.390453462042
  32979.456969658495      0.006900150373      0.282460549417      1.357348733626
  32979.481641647704      0.015287186166      0.627134694219      3.010101225807
  32979.506313636921      0.021429827136      0.881389717367      4.228329402330
  32979.530985626130      0.018904789171      0.779674678194      3.740195344487
  32979.555657615339      0.010450610777      0.432185005917      2.073725706541
  32979.580329604549      0.003608347083      0.149609506840      0.718131981473
  32979.605001593758      0.000776186479      0.032258153949      0.154907151828
  32979.629673582967      0.000103807618      0.004323194417      0.020769323088
  32979.654345572177      0.000008617178      0.000359513024      0.001727835156
```

In the strongest row the mean of xx, yy and zz is 1.71, so before any further broadening σ = 32979.5 eV × (1.71/4e+07) × 1743 Å³/(ħc = 1973.3 eV Å) = 0.125 Mb, as 1 Å² is 100 Mb. The table's scale differs from the bands' by a constant, and on theirs that row is at 3.02 eV.

With the PAW file's arbitrary constant, the hole changes the energy by (-350.503) − (-937.763) = 587.260 eV, and the lowest empty level is at 3.000 eV. So on the scale with that constant, which isn't the photon's energy, the transitions begin at 590.260 eV. This site stands for I2, I4.

A hole in I3's 1s shell, on a 2×2×1 mesh. The settings with the hole are below, and then the last cycles without it and with it.

```
ENCUT = 450
LREAL = Auto
NBANDS = 136
ISMEAR = 0
SIGMA = 0.03
METAGGA = R2SCAN
ICORELEVEL = 2
CLNT = 3
CLN = 1
CLL = 0
CLZ = 1
NELECT = 256.0

       N       E                     dE             d eps       ncg     rms          rms(c)
DAV:   5    -0.937762868099E+03    0.38677E-04   -0.55895E-04  1410   0.522E-02    0.473E-01
DAV:   6    -0.937762841286E+03    0.26813E-04   -0.73437E-05   795   0.247E-02
   1 F= -.93776284E+03 E0= -.93776284E+03  d E =-.214650E-19
the core state eigenenergies are
  17-  1s -33096.3065  2s  -5134.6284  2p  -4614.2793  3s  -1042.1466  3p   -872.3385
       3d   -618.2554  4s   -182.0485  4p   -128.2712  4d    -49.2138

       N       E                     dE             d eps       ncg     rms          rms(c)
DAV:  13    -0.350361233257E+03    0.31167E-04   -0.20453E-03  1335   0.932E-02    0.788E-01
DAV:  14    -0.350361211745E+03    0.21512E-04   -0.52278E-05   780   0.193E-02
   1 F= -.35036121E+03 E0= -.35036121E+03  d E =-.126696E-19
```

The transitions use 1140 bands on a 3×3×2 mesh, and are amplified 4e+07 times. These are VASP's rows round the strongest, with the energy in eV on its own scale and ε₂ along xx, yy and zz, cut of the off-diagonal columns, which aren't used:

```
  32979.406368539123      0.000097811921      0.000536695040      0.000028574311
  32979.431041072225      0.001328219721      0.007316798225      0.000387699563
  32979.455713605326      0.011519626233      0.063666853880      0.003360906153
  32979.480386138421      0.063660286225      0.352710050683      0.018571111210
  32979.505058671522      0.223377018923      1.239677238230      0.065178226049
  32979.529731204624      0.495704058572      2.753576684120      0.144708725381
  32979.554403737719      0.692976708338      3.850702317069      0.202431082586
  32979.579076270820      0.608108210084      3.378732492963      0.177774860611
  32979.603748803922      0.333939865339      1.854620377131      0.097702468997
  32979.628421337016      0.114457084009      0.635260964796      0.033513822039
  32979.653093870118      0.024431082173      0.135493793028      0.007158966291
  32979.677766403220      0.003241549922      0.017962496281      0.000950518862
  32979.702438936321      0.000266916594      0.001477796025      0.000078316668
```

In the strongest row the mean of xx, yy and zz is 1.58, so before any further broadening σ = 32979.6 eV × (1.58/4e+07) × 1743 Å³/(ħc = 1973.3 eV Å) = 0.115 Mb, as 1 Å² is 100 Mb. The table's scale differs from the bands' by a constant, and on theirs that row is at 3.07 eV.

With the PAW file's arbitrary constant, the hole changes the energy by (-350.361) − (-937.763) = 587.402 eV, and the lowest empty level is at 3.051 eV. So on the scale with that constant, which isn't the photon's energy, the transitions begin at 590.453 eV. This site stands for I1, I3.

### GaPd2, a competing phase

Within 0.02 Å its space group is Pnma, and its cell of 12 atoms has these vectors in Å, which fix x, y and z: a₁ = (0.0000, -4.0284, 0.0000); a₂ = (-5.5307, 0.0000, 0.0000); a₃ = (0.0000, 0.0000, -7.7928). Each atom's number in VASP's tables for this cell (a supercell has its own), its site and its fractional coordinates are:

(This output is printed above, under “Field gradients at the nuclei of LiGaPdI4, polymorph S1”.)

(This table is printed above, under “Field gradients at the nuclei of LiGaPdI4, polymorph S1”.)

Its holes are made in a supercell of 48 atoms, in which a hole's images lie at least 9.6 Å away. It has no gap, so the electron stays in the cell, at the Fermi level.

A hole in Ga1's 1s shell, on a 4×4×4 mesh. The settings with the hole are below, and then the last cycles without it and with it.

```
ENCUT = 450
LREAL = Auto
NBANDS = 211
ISMEAR = 0
SIGMA = 0.1
NELECT = 379.0
METAGGA = R2SCAN
ICORELEVEL = 2
CLNT = 1
CLN = 1
CLL = 0
CLZ = 1

       N       E                     dE             d eps       ncg     rms          rms(c)
DAV:   6    -0.950344819820E+03    0.26340E-04   -0.78887E-04 13770   0.948E-02    0.415E-02
DAV:   7    -0.950344815099E+03    0.47209E-05   -0.72539E-05  5985   0.441E-02
   1 F= -.95034482E+03 E0= -.95029536E+03  d E =-.989191E-01
the core state eigenenergies are
   1-  1s -10282.7384  2s  -1271.2595  2p  -1109.0573  3s   -144.3696  3p    -94.3140

       N       E                     dE             d eps       ncg     rms          rms(c)
DAV:  11    -0.108291357627E+04   -0.10514E-03   -0.11110E-04  6760   0.287E-02    0.179E-02
DAV:  12    -0.108291354718E+04    0.29092E-04   -0.84012E-05  5845   0.332E-02
   1 F= -.10829135E+04 E0= -.10828648E+04  d E =-.974999E-01
```

The transitions use 600 bands on a 5×5×5 mesh, and are amplified 4e+06 times. These are VASP's rows round the strongest, with the energy in eV on its own scale and ε₂ along xx, yy and zz, cut of the off-diagonal columns, which aren't used:

```
  10243.046090310243      0.644710695132      0.625681009902      0.500675626052
  10243.070443489672      0.639259235485      0.703185965762      0.494121662720
  10243.094796669102      0.541375618901      0.684073374965      0.485466499318
  10243.119149848533      0.501962719399      0.614125510215      0.559816871395
  10243.143503027963      0.586321470653      0.608118063679      0.701268005549
  10243.167856207392      0.701306529485      0.682640517657      0.804470900511
  10243.192209386823      0.690740025660      0.727626756117      0.775443681226
  10243.216562566253      0.527857428413      0.671463964826      0.634437145525
  10243.240915745684      0.349218184551      0.555753597608      0.488473048967
  10243.265268925114      0.265636530635      0.435133056072      0.389483131786
  10243.289622104543      0.295694625526      0.337637156131      0.318572042057
  10243.313975283974      0.439273584669      0.291225128686      0.274548413675
  10243.338328463404      0.646363353574      0.293869937787      0.276490651960
```

In the strongest row the mean of xx, yy and zz is 0.731, so before any further broadening σ = 10243.2 eV × (0.731/4e+06) × 694 Å³/(ħc = 1973.3 eV Å) = 0.0659 Mb, as 1 Å² is 100 Mb. The table's scale differs from the bands' by a constant, and on theirs that row is at 14.37 eV.

With the PAW file's arbitrary constant, the hole changes the energy by (-1082.865) − (-950.295) = -132.569 eV, and the lowest empty level is at 8.364 eV, with the Fermi level at 8.357. So on the scale with that constant, which isn't the photon's energy, the transitions begin at -132.563 eV. This site stands for Ga1.

A hole in Pd2's 1s shell, on a 4×4×4 mesh. The settings with the hole are below, and then the last cycles without it and with it.

```
ENCUT = 450
LREAL = Auto
NBANDS = 210
ISMEAR = 0
SIGMA = 0.1
NELECT = 377.0
METAGGA = R2SCAN
ICORELEVEL = 2
CLNT = 2
CLN = 1
CLL = 0
CLZ = 1

       N       E                     dE             d eps       ncg     rms          rms(c)
DAV:  18    -0.948941324121E+03   -0.58510E-04   -0.39585E-05  6080   0.514E-02    0.173E-01
DAV:  19    -0.948941319976E+03    0.41447E-05   -0.74742E-05  6100   0.418E-02
   1 F= -.94894132E+03 E0= -.94889189E+03  d E =-.988589E-01
the core state eigenenergies are
  17-  1s -24259.9494  2s  -3557.7070  2p  -3194.6084  3s   -644.5993  3p   -523.9881
       3d   -332.3348

       N       E                     dE             d eps       ncg     rms          rms(c)
DAV:  13    -0.900312184919E+03    0.11142E-03   -0.44112E-04 11850   0.155E-01    0.534E-01
DAV:  14    -0.900312159169E+03    0.25750E-04   -0.23648E-04  7890   0.904E-02
   1 F= -.90031216E+03 E0= -.90026340E+03  d E =-.975265E-01
```

The transitions use 600 bands on a 5×5×5 mesh, and are amplified 2e+07 times. These are VASP's rows round the strongest, with the energy in eV on its own scale and ε₂ along xx, yy and zz, cut of the off-diagonal columns, which aren't used:

```
  24186.477796421423      0.194831578645      0.321969222614      0.365506598604
  24186.503228728157      0.243618103780      0.294921530602      0.359182509337
  24186.528661034892      0.272314865098      0.298789885393      0.318608872646
  24186.554093341623      0.279255775474      0.338812789884      0.302466239457
  24186.579525648358      0.294375012333      0.411249068285      0.351681616143
  24186.604957955093      0.333526868545      0.472999068810      0.437775319765
  24186.630390261824      0.369722026184      0.474167757003      0.487369823275
  24186.655822568559      0.361739750492      0.415434468351      0.450243076988
  24186.681254875293      0.318668332200      0.339684615411      0.359642420409
  24186.706687182024      0.284624125573      0.290020941221      0.285998603990
  24186.732119488759      0.264162909616      0.272421568224      0.242467957494
  24186.757551795494      0.236162580513      0.261813189538      0.209385357418
  24186.782984102225      0.203598284204      0.246245173871      0.190133280388
```

In the strongest row the mean of xx, yy and zz is 0.444, so before any further broadening σ = 24186.6 eV × (0.444/2e+07) × 694 Å³/(ħc = 1973.3 eV Å) = 0.0189 Mb, as 1 Å² is 100 Mb. The table's scale differs from the bands' by a constant, and on theirs that row is at 24.90 eV.

With the PAW file's arbitrary constant, the hole changes the energy by (-900.263) − (-948.892) = 48.628 eV, and the lowest empty level is at 8.243 eV, with the Fermi level at 8.237. So on the scale with that constant, which isn't the photon's energy, the transitions begin at 48.634 eV. This site stands for Pd1, Pd2.

### LiI, a competing phase

Within 0.02 Å its space group is P63mc, and its cell of 4 atoms has these vectors in Å, which fix x, y and z: a₁ = (4.5155, 0.0000, 0.0000); a₂ = (-2.2578, 3.9105, 0.0000); a₃ = (0.0000, 0.0000, 7.3085). Each atom's number in VASP's tables for this cell (a supercell has its own), its site and its fractional coordinates are:

```
  1 Li1   0.33333 0.66667 0.49861
  2 Li1   0.66667 0.33333 0.99861
  3 I1    0.33333 0.66667 0.87639
  4 I1    0.66667 0.33333 0.37639
```

| Site | Atoms in the cell | Neighbours (within 1.2 times either atom's nearest, as they are or scaled by covalent radii, with no atom but hydrogen between; a cation among anions lists only those) |
| --- | --- | --- |
| Li1 | 2 | 4 I at 2.76–2.76 Å |
| I1 | 2 | 4 Li at 2.76–2.76 Å |

Its holes are made in a supercell of 32 atoms, in which a hole's images lie at least 10.7 Å away. The electron leaves the cell, whose charge a uniform background cancels.

With this electronic permittivity, from r²SCAN for independent particles, the images' energy is 0.625 eV.

```
  frequency dependent      REAL DIELECTRIC FUNCTION (independent particle, no local field effects) density-density
     E(ev)        X           Y           Z
  ------------------------------------------------
    0.000000    3.279926    3.279926    3.303138
```

Only the diagonal is shown and used.

A hole in Li1's 1s shell, on a 2×2×2 mesh. The settings with the hole are below, and then the last cycles without it and with it.

(This output is printed above, under “Core-level photoemission of LiGaPdI4, polymorph S1”.)

The transitions use 656 bands on a 3×3×3 mesh, and are amplified 90 times. These are VASP's rows round the strongest, with the energy in eV on its own scale and ε₂ along xx, yy and zz, cut of the off-diagonal columns, which aren't used:

```
     57.094189723764      2.293455941927      2.583316603863      2.233591815172
     57.110049028864      3.108809435723      3.470468548379      3.071947566873
     57.125908333964      4.040086802605      4.345906663659      3.894111005325
     57.141767639064      5.029919177288      5.181159423378      4.606535695847
     57.157626944165      5.950519088126      5.930245298107      5.203386268404
     57.173486249265      6.601083508571      6.474969091892      5.738604943802
     57.189345554365      6.769273372950      6.631684201911      6.203398977678
     57.205204859465      6.334342391918      6.238516708460      6.434630238650
     57.221064164565      5.346605298048      5.279372737363      6.181946636358
     57.236923469665      4.026391217679      3.946995235691      5.313776703921
     57.252782774765      2.675428277848      2.569023896453      3.978306395457
     57.268642079865      1.550710479641      1.439149984072      2.545925076759
     57.284501384965      0.775094367289      0.687708536710      1.375080564997
```

In the strongest row the mean of xx, yy and zz is 6.53, so before any further broadening σ = 57.2 eV × (6.53/90) × 1032 Å³/(ħc = 1973.3 eV Å) = 217 Mb, as 1 Å² is 100 Mb. The table's scale differs from the bands' by a constant, and on theirs that row is at 4.98 eV.

With the PAW file's arbitrary constant, the hole changes the energy by (-467.347) − (-474.819) = 7.471 eV, and the lowest empty level is at 4.127 eV. So on the scale with that constant, which isn't the photon's energy, the transitions begin at 11.598 eV. This site stands for Li1.

A hole in I1's 1s shell, on a 2×2×2 mesh. The settings with the hole are below, and then the last cycles without it and with it.

```
ENCUT = 450
LREAL = Auto
NBANDS = 72
ISMEAR = 0
SIGMA = 0.03
METAGGA = R2SCAN
ICORELEVEL = 2
CLNT = 2
CLN = 1
CLL = 0
CLZ = 1
NELECT = 128.0

       N       E                     dE             d eps       ncg     rms          rms(c)
DAV:   4    -0.474823911063E+03   -0.88073E-05   -0.53974E-04   976   0.757E-02    0.166E-01
DAV:   5    -0.474823923049E+03   -0.11986E-04   -0.44667E-05   568   0.268E-02
   1 F= -.47482392E+03 E0= -.47482392E+03  d E =-.648330E-17
the core state eigenenergies are
  17-  1s -33096.5151  2s  -5134.8476  2p  -4614.4972  3s  -1042.3760  3p   -872.5678
       3d   -618.4843  4s   -182.2915  4p   -128.5151  4d    -49.4632

       N       E                     dE             d eps       ncg     rms          rms(c)
DAV:  13     0.113060600350E+03   -0.57629E-04   -0.21686E-04   968   0.408E-02    0.525E-02
DAV:  14     0.113060581684E+03   -0.18666E-04   -0.45579E-05   616   0.211E-02
   1 F= 0.11306058E+03 E0= 0.11306058E+03  d E =-.394252E-13
```

The transitions use 656 bands on a 3×3×3 mesh, and are amplified 4e+07 times. These are VASP's rows round the strongest, with the energy in eV on its own scale and ε₂ along xx, yy and zz, cut of the off-diagonal columns, which aren't used:

```
  32983.134575382152      0.269299319491      0.192257810321      0.286047926912
  32983.159251620127      0.235276199468      0.214696878984      0.238422024639
  32983.183927858096      0.271205139712      0.303267021897      0.182959395589
  32983.208604096071      0.341206114754      0.493066435361      0.169951379314
  32983.233280334047      0.423090127977      0.716685645215      0.186768399001
  32983.257956572023      0.506426270154      0.862168642492      0.199033232062
  32983.282632809998      0.534429727940      0.890969729162      0.225106013706
  32983.307309047974      0.458263222455      0.835023487300      0.289265632953
  32983.331985285942      0.332085719745      0.753463001800      0.339820414834
  32983.356661523918      0.276857181473      0.700903239730      0.323576098902
  32983.381337761894      0.358557402666      0.676507974649      0.277299716687
  32983.406013999869      0.503002797651      0.612919550769      0.244868722909
  32983.430690237845      0.577618661144      0.468936495193      0.240319069270
```

In the strongest row the mean of xx, yy and zz is 0.55, so before any further broadening σ = 32983.3 eV × (0.55/4e+07) × 1032 Å³/(ħc = 1973.3 eV Å) = 0.0237 Mb, as 1 Å² is 100 Mb. The table's scale differs from the bands' by a constant, and on theirs that row is at 6.80 eV.

With the PAW file's arbitrary constant, the hole changes the energy by (113.061) − (-474.824) = 587.885 eV, and the lowest empty level is at 4.873 eV. So on the scale with that constant, which isn't the photon's energy, the transitions begin at 592.758 eV. This site stands for I1.

### The spectra

Each is the mean over directions and sites, broadened by a Gaussian of 0.7 eV and a Lorentzian of 0.4 eV. Energies are counted from where the reference's curve first reaches half its greatest height. Two crystals' maxima need not be the same features. So the reference's whole curve is moved, in steps of 0.01 eV up to 4 either way, and scaled, until it fits the other best by least squares, leaving out the last 4 eV. The misfit is the root mean square of what is left, as a share of the curve's own, and the shift is given only where that is under 15%. Transitions are kept up to 20 eV above the lowest empty level, or until bands run out, so an edge with weak low states ends soon after its main peak. A charged cell's images would raise a tightly bound final state by their energy and lower a free one by as much, so they aren't corrected for. The error bar is the largest of the difference between two crystals' image energies, the fit's own uncertainty, taken as half the range of shifts whose misfit is within a tenth of the best, and the spectra's step of 0.05 eV. Ga's edge in LiGaPdI4 has no result.

#### Li

The curves' zero, the half height of LiGaI4's, lies at 12.61 eV on the scale with the file's constant. The cross-sections are in Mb per atom.

| Energy (eV) | LiGaPdI4 (S1) | LiGaI4 | LiI |
| --- | --- | --- | --- |
| -5.70 | 0 | 0 | 0.065 |
| -5.45 | 0.0269 | 0.0391 | 0.0739 |
| -5.20 | 0.0576 | 0.0695 | 0.0822 |
| -4.95 | 0.0794 | 0.0837 | 0.092 |
| -4.70 | 0.0967 | 0.0972 | 0.104 |
| -4.45 | 0.111 | 0.112 | 0.121 |
| -4.20 | 0.127 | 0.128 | 0.14 |
| -3.95 | 0.145 | 0.147 | 0.163 |
| -3.70 | 0.166 | 0.17 | 0.189 |
| -3.45 | 0.191 | 0.195 | 0.22 |
| -3.20 | 0.221 | 0.226 | 0.259 |
| -2.95 | 0.266 | 0.266 | 0.309 |
| -2.70 | 0.333 | 0.319 | 0.374 |
| -2.45 | 0.421 | 0.395 | 0.462 |
| -2.20 | 0.516 | 0.516 | 0.587 |
| -1.95 | 0.606 | 0.738 | 0.772 |
| -1.70 | 0.719 | 1.16 | 1.07 |
| -1.45 | 0.923 | 1.82 | 1.61 |
| -1.20 | 1.33 | 2.54 | 2.77 |
| -0.95 | 2.17 | 3.07 | 5.6 |
| -0.70 | 3.9 | 3.59 | 11.9 |
| -0.45 | 6.83 | 5.02 | 21.2 |
| -0.20 | 10.7 | 9.11 | 27 |
| +0.05 | 15.6 | 17.1 | 23.2 |
| +0.30 | 21.6 | 26 | 14.2 |
| +0.55 | 26.1 | 28.5 | 7.69 |
| +0.80 | 25 | 22.8 | 5.33 |
| +1.05 | 18.9 | 15.1 | 5.32 |
| +1.30 | 12.2 | 10.4 | 6.13 |
| +1.55 | 7.45 | 8.2 | 6.79 |
| +1.80 | 4.68 | 6.92 | 6.71 |
| +2.05 | 3.18 | 5.63 | 5.84 |
| +2.30 | 2.47 | 4.26 | 4.72 |
| +2.55 | 2.26 | 3.16 | 3.93 |
| +2.80 | 2.28 | 2.58 | 3.59 |
| +3.05 | 2.33 | 2.43 | 3.51 |
| +3.30 | 2.34 | 2.48 | 3.57 |
| +3.55 | 2.3 | 2.6 | 3.67 |
| +3.80 | 2.31 | 2.73 | 3.76 |
| +4.05 | 2.4 | 2.83 | 3.83 |
| +4.30 | 2.56 | 2.88 | 3.9 |
| +4.55 | 2.76 | 2.86 | 3.98 |
| +4.80 | 2.99 | 2.8 | 4.11 |
| +5.05 | 3.24 | 2.76 | 4.28 |
| +5.30 | 3.49 | 2.8 | 4.39 |
| +5.55 | 3.69 | 2.91 | 4.36 |
| +5.80 | 3.8 | 3.06 | 4.23 |
| +6.05 | 3.82 | 3.25 | 4.16 |
| +6.30 | 3.81 | 3.51 | 4.2 |
| +6.55 | 3.83 | 3.84 | 4.19 |
| +6.80 | 3.89 | 4.15 | 4.11 |
| +7.05 | 3.93 | 4.31 | 4.04 |
| +7.30 | 3.86 | 4.23 | 4.04 |
| +7.55 | 3.72 | 3.98 | 4.12 |
| +7.80 | 3.55 | 3.67 | 4.19 |
| +8.05 | 3.44 | 3.38 | 4.15 |
| +8.30 | 3.39 | 3.19 | 3.96 |
| +8.55 | 3.39 | 3.12 | 3.65 |
| +8.80 | 3.39 | 3.16 | 3.33 |
| +9.05 | 3.34 | 3.26 | 3.07 |
| +9.30 | 3.23 | 3.35 | 2.87 |
| +9.55 | 3.14 | 3.42 | 2.74 |
| +9.80 | 3.16 | 3.51 | 2.71 |
| +10.05 | 3.27 | 3.63 | 2.77 |
| +10.30 | 3.34 | 3.74 | 2.91 |
| +10.55 | 3.31 | 3.76 | 3.08 |
| +10.80 | 3.24 | 3.69 | 3.25 |
| +11.05 | 3.18 | 3.61 | 3.38 |
| +11.30 | 3.14 | 3.56 | 3.43 |
| +11.55 | 3.11 | 3.52 | 3.39 |
| +11.80 | 3.12 | 3.48 | 3.33 |
| +12.05 | 3.19 | 3.47 | 3.32 |
| +12.30 | 3.34 | 3.48 | 3.3 |
| +12.55 | 3.52 | 3.47 | 3.22 |
| +12.80 | 3.66 | 3.44 | 3.09 |
| +13.05 | 3.7 | 3.45 | 2.91 |
| +13.30 | 3.6 | 3.48 | 2.68 |
| +13.55 | 3.39 | 3.47 | 2.52 |
| +13.80 | 3.19 | 3.44 | 2.59 |
| +14.05 | 3.06 | 3.44 | 2.81 |
| +14.30 | 2.99 | 3.45 | 3.01 |
| +14.55 | 2.94 | 3.45 | 3.12 |
| +14.80 | 2.92 | 3.45 | 3.2 |
| +15.05 | 2.92 | 3.48 | 3.3 |
| +15.30 | 2.93 | 3.49 | 3.4 |
| +15.55 | 2.94 | 3.43 | 3.42 |
| +15.80 | 2.97 | 3.33 | 3.36 |
| +16.05 | 3.08 | 3.23 | 3.33 |
| +16.30 |  | 3.14 | 3.38 |
| +16.55 |  | 3.08 | 3.43 |
| +16.80 |  | 3.05 | 3.39 |
| +17.05 |  | 3.05 | 3.3 |
| +17.30 |  | 3.06 | 3.23 |
| +17.55 |  |  | 3.16 |
| +17.80 |  |  | 3.02 |

#### Pd

The cross-sections are in Mb per atom.

| Energy (eV) | LiGaPdI4 (S1) | GaPd2 |
| --- | --- | --- |
| -7.50 | 0.0000123 | 0.0000349 |
| -7.25 | 0.0000153 | 0.0000414 |
| -7.00 | 0.0000199 | 0.0000494 |
| -6.75 | 0.0000261 | 0.0000586 |
| -6.50 | 0.0000342 | 0.00007 |
| -6.25 | 0.0000445 | 0.0000854 |
| -6.00 | 0.0000578 | 0.000106 |
| -5.75 | 0.0000755 | 0.000134 |
| -5.50 | 0.0000978 | 0.000179 |
| -5.25 | 0.000132 | 0.000257 |
| -5.00 | 0.00019 | 0.000421 |
| -4.75 | 0.000312 | 0.000771 |
| -4.50 | 0.000593 | 0.00138 |
| -4.25 | 0.00114 | 0.00212 |
| -4.00 | 0.0018 | 0.00269 |
| -3.75 | 0.00206 | 0.00296 |
| -3.50 | 0.00173 | 0.0031 |
| -3.25 | 0.00121 | 0.00325 |
| -3.00 | 0.000835 | 0.00342 |
| -2.75 | 0.000637 | 0.00355 |
| -2.50 | 0.000589 | 0.00362 |
| -2.25 | 0.000705 | 0.00361 |
| -2.00 | 0.00106 | 0.0036 |
| -1.75 | 0.00177 | 0.0036 |
| -1.50 | 0.00287 | 0.00357 |
| -1.25 | 0.00423 | 0.0035 |
| -1.00 | 0.00559 | 0.00341 |
| -0.75 | 0.00674 | 0.00343 |
| -0.50 | 0.00759 | 0.00359 |
| -0.25 | 0.00808 | 0.00376 |
| +0.00 | 0.00809 | 0.00383 |
| +0.25 | 0.00759 | 0.00386 |
| +0.50 | 0.00696 | 0.00385 |
| +0.75 | 0.00666 | 0.00382 |
| +1.00 | 0.00689 | 0.0039 |
| +1.25 | 0.0075 | 0.00413 |
| +1.50 | 0.00812 | 0.00443 |
| +1.75 | 0.00848 | 0.00471 |
| +2.00 | 0.00868 | 0.00493 |
| +2.25 | 0.00891 | 0.00517 |
| +2.50 | 0.00917 | 0.00558 |
| +2.75 | 0.00939 | 0.00614 |
| +3.00 | 0.00966 | 0.0067 |
| +3.25 | 0.0101 | 0.00726 |
| +3.50 | 0.0105 | 0.00783 |
| +3.75 | 0.0108 | 0.00838 |
| +4.00 | 0.0107 | 0.00891 |
| +4.25 | 0.0105 | 0.00948 |
| +4.50 | 0.0102 | 0.0101 |
| +4.75 | 0.00999 | 0.0107 |
| +5.00 | 0.00965 | 0.0109 |
| +5.25 | 0.00924 | 0.0109 |
| +5.50 | 0.00898 | 0.0105 |
| +5.75 | 0.00899 | 0.0101 |
| +6.00 | 0.00921 | 0.00968 |
| +6.25 | 0.0094 | 0.00934 |
| +6.50 | 0.00938 | 0.00908 |
| +6.75 | 0.00918 | 0.009 |
| +7.00 | 0.00896 | 0.0092 |
| +7.25 | 0.00894 | 0.00947 |
| +7.50 | 0.0092 | 0.00956 |
| +7.75 | 0.00959 | 0.00939 |
| +8.00 | 0.00985 | 0.00899 |
| +8.25 | 0.00985 | 0.00852 |
| +8.50 | 0.00962 | 0.0082 |
| +8.75 | 0.0094 | 0.00818 |
| +9.00 | 0.00933 | 0.00841 |
| +9.25 | 0.00933 | 0.00867 |
| +9.50 | 0.00935 | 0.0088 |
| +9.75 | 0.00938 | 0.00893 |
| +10.00 | 0.00936 | 0.0092 |
| +10.25 | 0.00926 | 0.00953 |
| +10.50 | 0.00916 | 0.00977 |
| +10.75 | 0.0091 | 0.0099 |
| +11.00 | 0.00906 | 0.0101 |
| +11.25 | 0.009 | 0.0106 |
| +11.50 | 0.00896 | 0.0112 |
| +11.75 | 0.00906 | 0.0116 |
| +12.00 | 0.00923 | 0.0118 |
| +12.25 | 0.00927 | 0.0118 |
| +12.50 | 0.00911 | 0.0117 |
| +12.75 | 0.00886 | 0.0116 |
| +13.00 | 0.00874 | 0.0117 |
| +13.25 | 0.00886 | 0.0118 |
| +13.50 | 0.00909 | 0.0114 |
| +13.75 | 0.00915 | 0.0109 |
| +14.00 | 0.00894 | 0.0103 |
| +14.25 | 0.00867 | 0.01 |
| +14.50 | 0.00851 | 0.01 |
| +14.75 | 0.00845 |  |

#### I

The curves' zero, the half height of LiGaI4's, lies at 589.89 eV on the scale with the file's constant. The cross-sections are in Mb per atom.

| Energy (eV) | LiGaPdI4 (S1) | LiGaI4 | LiI |
| --- | --- | --- | --- |
| -3.30 | 0.0000531 | 0.0000527 | 0 |
| -3.05 | 0.0000636 | 0.0000612 | 0 |
| -2.80 | 0.0000771 | 0.0000761 | 0 |
| -2.55 | 0.0000938 | 0.0000933 | 0 |
| -2.30 | 0.000116 | 0.000112 | 0 |
| -2.05 | 0.000147 | 0.000137 | 0 |
| -1.80 | 0.000192 | 0.000171 | 0 |
| -1.55 | 0.000265 | 0.000218 | 0 |
| -1.30 | 0.000393 | 0.000286 | 0.0000189 |
| -1.05 | 0.000644 | 0.000394 | 0.0000295 |
| -0.80 | 0.00122 | 0.000587 | 0.0000416 |
| -0.55 | 0.00248 | 0.001 | 0.0000531 |
| -0.30 | 0.00438 | 0.00201 | 0.0000655 |
| -0.05 | 0.00573 | 0.0042 | 0.000079 |
| +0.20 | 0.00531 | 0.00733 | 0.0000942 |
| +0.45 | 0.00375 | 0.00928 | 0.000111 |
| +0.70 | 0.00234 | 0.00811 | 0.000131 |
| +0.95 | 0.00154 | 0.00513 | 0.000155 |
| +1.20 | 0.00129 | 0.00282 | 0.000183 |
| +1.45 | 0.00162 | 0.00181 | 0.000217 |
| +1.70 | 0.00251 | 0.0015 | 0.000258 |
| +1.95 | 0.00358 | 0.0014 | 0.000311 |
| +2.20 | 0.00426 | 0.00148 | 0.000384 |
| +2.45 | 0.00446 | 0.00208 | 0.000489 |
| +2.70 | 0.00444 | 0.00349 | 0.000659 |
| +2.95 | 0.00446 | 0.00529 | 0.000955 |
| +3.20 | 0.00455 | 0.0063 | 0.00151 |
| +3.45 | 0.0047 | 0.0061 | 0.00256 |
| +3.70 | 0.0049 | 0.00568 | 0.00434 |
| +3.95 | 0.00532 | 0.00576 | 0.00683 |
| +4.20 | 0.00604 | 0.00606 | 0.00961 |
| +4.45 | 0.00679 | 0.00616 | 0.0121 |
| +4.70 | 0.00726 | 0.00602 | 0.0139 |
| +4.95 | 0.00754 | 0.00603 | 0.0146 |
| +5.20 | 0.00785 | 0.00658 | 0.0143 |
| +5.45 | 0.00813 | 0.00758 | 0.0134 |
| +5.70 | 0.00823 | 0.00855 | 0.0126 |
| +5.95 | 0.00812 | 0.00913 | 0.0121 |
| +6.20 | 0.00798 | 0.00936 | 0.0117 |
| +6.45 | 0.00806 | 0.00947 | 0.0113 |
| +6.70 | 0.00837 | 0.00952 | 0.0109 |
| +6.95 | 0.00867 | 0.0095 | 0.0104 |
| +7.20 | 0.00877 | 0.0094 | 0.00959 |
| +7.45 | 0.00865 | 0.00929 | 0.00869 |
| +7.70 | 0.00843 | 0.00909 | 0.00792 |
| +7.95 | 0.00817 | 0.00877 | 0.00737 |
| +8.20 | 0.00788 | 0.0083 | 0.00695 |
| +8.45 | 0.00753 | 0.00769 | 0.00661 |
| +8.70 | 0.00715 | 0.00702 | 0.00638 |
| +8.95 | 0.00683 | 0.0065 | 0.00624 |
| +9.20 | 0.00657 | 0.00621 | 0.00611 |
| +9.45 | 0.00637 | 0.00605 | 0.00595 |
| +9.70 | 0.00629 | 0.00581 | 0.00581 |
| +9.95 | 0.00634 | 0.0055 | 0.00566 |
| +10.20 | 0.0064 | 0.00526 | 0.00542 |
| +10.45 | 0.00632 | 0.00519 | 0.00527 |
| +10.70 | 0.0061 | 0.00526 | 0.00537 |
| +10.95 | 0.00589 | 0.00538 | 0.00576 |
| +11.20 | 0.00579 | 0.00549 | 0.00643 |
| +11.45 | 0.00583 | 0.00555 | 0.0073 |
| +11.70 | 0.00589 | 0.00556 | 0.00807 |
| +11.95 | 0.00589 | 0.00553 | 0.00848 |
| +12.20 | 0.00584 | 0.0055 | 0.00855 |
| +12.45 | 0.00586 | 0.00555 | 0.00839 |
| +12.70 | 0.006 | 0.00572 | 0.00804 |
| +12.95 | 0.00621 | 0.00596 | 0.00763 |
| +13.20 | 0.0064 | 0.00618 | 0.00734 |
| +13.45 | 0.00651 | 0.00632 | 0.00729 |
| +13.70 | 0.00656 | 0.00642 | 0.00738 |
| +13.95 | 0.0066 | 0.00653 | 0.00747 |
| +14.20 | 0.00659 | 0.00658 | 0.00754 |
| +14.45 | 0.00652 | 0.00659 | 0.0076 |
| +14.70 | 0.0064 | 0.00667 | 0.00761 |
| +14.95 | 0.00632 | 0.00679 | 0.00756 |
| +15.20 | 0.00636 | 0.00682 | 0.00751 |
| +15.45 | 0.0065 | 0.00677 | 0.00749 |
| +15.70 | 0.00668 | 0.00677 | 0.00751 |
| +15.95 | 0.00681 | 0.0068 | 0.00751 |
| +16.20 | 0.00688 | 0.00681 | 0.0074 |
| +16.45 | 0.00691 | 0.00683 | 0.00717 |
| +16.70 | 0.00694 | 0.00693 | 0.00693 |
| +16.95 | 0.00701 | 0.00703 | 0.00687 |
| +17.20 | 0.00708 | 0.00706 | 0.00705 |
| +17.45 | 0.00709 | 0.00708 | 0.00739 |
| +17.70 | 0.007 | 0.00715 | 0.00769 |
| +17.95 | 0.00689 | 0.00725 | 0.00782 |
| +18.20 | 0.00676 | 0.00737 | 0.0078 |
| +18.45 | 0.00664 | 0.00749 | 0.0077 |
| +18.70 |  | 0.00751 | 0.00765 |
| +18.95 |  | 0.00738 | 0.0078 |
| +19.20 |  | 0.00723 | 0.00809 |
| +19.45 |  |  | 0.00835 |
| +19.70 |  |  | 0.00865 |
| +19.95 |  |  | 0.00903 |
| +20.20 |  |  | 0.00924 |
| +20.45 |  |  | 0.009 |
| +20.70 |  |  | 0.00849 |
| +20.95 |  |  | 0.00808 |
| +21.20 |  |  | 0.00802 |
| +21.45 |  |  | 0.00824 |
| +21.70 |  |  | 0.00834 |

| Element | Phase | Fitted shift (eV) | The fit's uncertainty (eV) | Difference of image energies (eV) |
| --- | --- | --- | --- | --- |
| Li | LiGaPdI4 (S1) | +0.07 | 0.06 | 0.12 |
| Pd | LiGaPdI4 (S1) | -0.88 | 0.29 | 0.11 |

| Element | Phase | Reference | Up to five most prominent maxima, in eV (height in Mb) | Misfit to the reference (%) | Shift that aligns them (eV) |
| --- | --- | --- | --- | --- | --- |
| Li | LiGaPdI4 (S1) | LiGaI4 | +0.6 (26.5), +7.0 (3.93) | 13.4 | +0.07 ± 0.12 |
| Li | LiGaI4 | LiGaI4 | +0.5 (28.8), +7.1 (4.31) | the reference |  |
| Li | LiI | LiGaI4 | -0.2 (27), +1.6 (6.86), +5.4 (4.4) | 18.5 | shapes differ |
| I | LiGaPdI4 (S1) | LiGaI4 | +0.0 (0.00579), +7.2 (0.00877), +14.0 (0.0066), +17.4 (0.0071) | 15.9 | shapes differ |
| I | LiGaI4 | LiGaI4 | +0.5 (0.0093), +3.2 (0.00634), +6.8 (0.00953), +18.6 (0.00752) | the reference |  |
| I | LiI | LiGaI4 | +5.0 (0.0146), +12.1 (0.00856), +20.2 (0.00924) | 42.6 | shapes differ |

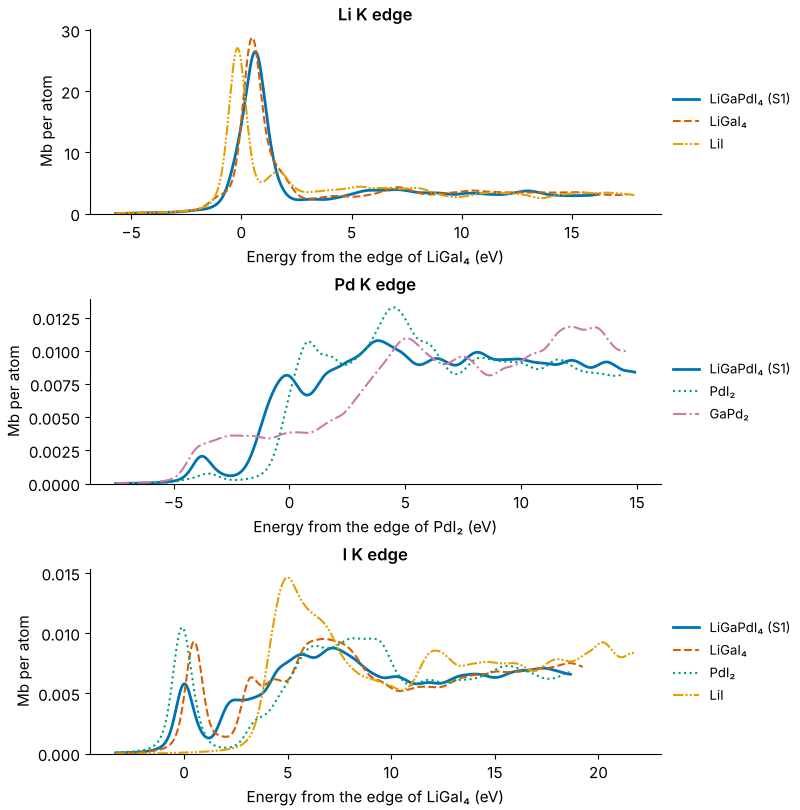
The K edges of a powder of LiGaPdI4 (S1) and of its competing phases, with a whole core hole, in r²SCAN. Lines are broadened by a Gaussian of 0.7 eV and a Lorentzian of 0.4 eV. The hole's lifetime isn't included, and would blur a heavy element's edge much more.

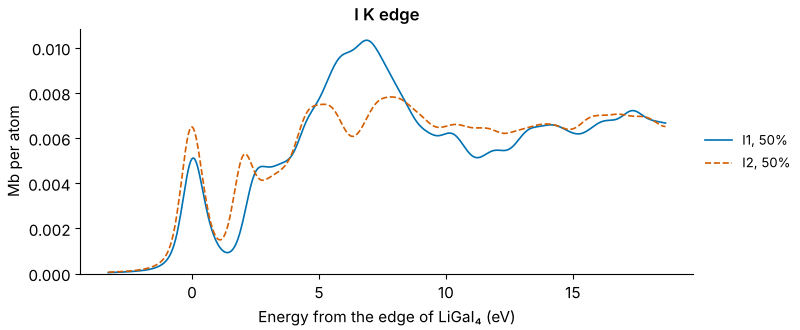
The K edges of single sites of LiGaPdI4 (S1), each with the share of the element's atoms that it stands for.

Each is the whole time from the start to the converged result. Like runs can differ several times over from one machine to another.

```
```

## Surface energies, cleavage and equilibrium shape of LiGaPdI₄, polymorph S1

### Set-up

The slabs are cut from polymorph S1, as DFT relaxed it. Miller indices refer to the conventional P4_322 cell with a = 8.467, b = 8.467 and c = 12.017 Å, α = 90.0°, β = 90.0° and γ = 90.0°.

A face's energy γ is what it costs to make a unit of its area, found from a slab with two faces: γ = (E_slab − N e_crystal)/2A, where the slab has N atoms and A is the area of one side. It sets which faces a crystal shows, where it cleaves, and how much small particles or thin films pay for their surface.

The many faces and cuts are ranked first in PET-MAD, an open machine-learned potential trained on r²SCAN, with the D3 dispersion correction added. D3 alone treats Pd as Ag. The faces tried are the lattice's densest planes and those whose planes of atoms lie furthest apart. Each is cut between every two planes of atoms, through a plane whose atoms can be shared between the two sides, and along the path that breaks the weakest bonds, which needn't be flat. Every slab has the crystal's own composition. The lowest cuts are relaxed with their middle held, first in their own symmetry and then after a random shake of 0.1 Å.

### The ranking in PET-MAD

| Face | Spacing of lattice planes (Å) | Widest empty space between planes of atoms (Å) | Faces of its kind, with their opposites |
| --- | --- | --- | --- |
| (001) | 12.02 | 1.33 | 2 |
| (100) | 8.47 | 1.65 | 4 |
| (101) | 6.92 | 1.09 | 8 |
| (110) | 5.99 | 2.32 | 4 |
| (111) | 5.36 | 0.78 | 8 |
| (102) | 4.90 | 0.88 | 8 |
| (112) | 4.24 | 1.57 | 8 |
| (201) | 3.99 | 0.60 | 8 |
| (210) | 3.79 | 0.30 | 8 |
| (103) | 3.62 | 0.50 | 8 |

For the cuts that were relaxed the program returned the following, with energies in J/m². Each relaxation has at most 90 steps, and a shake is kept only if it gains over 0.02 J/m² and 4%. A result is rejected if an atom moves over 3 Å, atoms come too close, the slab swells by 2.4 Å or its surface energy falls below −0.03 J/m², which may also drop a real reconstruction. Broken bonds are counted for one surface cell, whose area is given. A bond's cutoff is put in the widest gap among that pair's distances in the crystal, between 1.15 and 1.4 times the shortest, which gives 3.56 Å for Ga–I, 3.79 Å for Li–I, 3.42 Å for Pd–I and 3.18 Å for Pd–Ga.

| Face | Atoms | Area (Å²) | Like sides | Broken bonds | Largest move (Å) | As cut | Relaxed | Shaken |
| --- | --- | --- | --- | --- | --- | --- | --- | --- |
| (100) | 56 | 101.7 | yes | 6 Li–I | 0.97 | 0.299 | 0.218 | 0.218 |
| (101) | 56 | 124.5 | no | 5 Li–I, 2 Pd–I, 1 Pd–Ga, 2 Ga–I | 2.17 | 0.367 | 0.236 | 0.236 |
| (101) | 56 | 124.5 | no | 2 Pd–I, 1 Pd–Ga, 5 Li–I, 2 Ga–I | 2.10 | 0.366 | 0.238 | 0.238 |
| (100) | 56 | 101.7 | no | 6 Li–I | 0.90 | 0.339 | 0.245 | 0.245 |
| (201) | 84 | 215.7 | no | 11 Li–I, 2 Ga–I, 2 Pd–I, 1 Pd–Ga | 2.21 | 0.352 | 0.248 | 0.248 |
| (201) | 84 | 215.7 | no | 11 Li–I, 2 Ga–I, 2 Pd–I, 1 Pd–Ga | 2.20 | 0.351 | 0.252 | 0.252 |
| (001) | 112 | 143.4 | no | 4 Pd–I, 2 Pd–Ga, 4 Ga–I, 4 Li–I | 1.30 | 0.452 | 0.254 | 0.254 |
| (001) | 56 | 71.7 | no | 2 Li–I, 2 Pd–I, 2 Ga–I, 1 Pd–Ga | 1.30 | 0.454 | 0.257 | 0.257 |
| (111) | 56 | 160.8 | no | 2 Ga–I, 2 Pd–I, 9 Li–I, 1 Pd–Ga | 1.62 | 0.392 | 0.267 | 0.267 |
| (201) | 84 | 215.7 | no | 9 Li–I, 3 Ga–I, 2 Pd–I, 1 Pd–Ga | 1.37 | 0.378 | 0.301 | 0.269 |
| (101) | 112 | 248.9 | yes | 6 Li–I, 2 Pd–Ga, 6 Ga–I, 4 Pd–I | 2.28 | 0.405 | 0.272 | 0.272 |
| (110) | 56 | 143.9 | yes | 8 Pd–I, 2 Pd–Ga, 4 Li–I, 4 Ga–I | 1.57 | 0.526 | 0.273 | 0.273 |
| (100) | 56 | 101.7 | no | 1 Ga–I, 6 Li–I | 2.26 | 0.391 | 0.283 | 0.283 |
| (112) | 84 | 203.1 | no | 10 Li–I, 4 Pd–I, 4 Ga–I, 2 Pd–Ga | 1.87 | 0.429 | 0.284 | 0.284 |
| (210) | 84 | 227.5 | no | 10 Ga–I, 6 Pd–I, 7 Li–I, 4 Pd–Ga | 2.00 | 0.570 | 0.289 (cut to 40 steps, as more were rejected) | rejected |
| (210) | 84 | 227.5 | yes | 8 Pd–I, 10 Ga–I, 6 Li–I, 4 Pd–Ga | 1.28 | 0.591 | 0.291 (cut to 15 steps, as more were rejected) | rejected |
| (111) | 56 | 160.8 | no | 9 Li–I, 2 Ga–I, 2 Pd–I, 1 Pd–Ga | 1.51 | 0.414 | 0.291 | 0.291 |
| (210) | 84 | 227.5 | yes | 10 Ga–I, 4 Pd–I, 8 Li–I, 4 Pd–Ga | 2.34 | 0.550 | 0.295 (cut to 40 steps, as more were rejected) | rejected |
| (110) | 56 | 143.9 | yes | 12 Li–I | 0.93 | 0.437 | 0.304 | 0.304 |
| (101) | 56 | 124.5 | no | 3 Li–I, 2 Pd–I, 1 Pd–Ga, 3 Ga–I | 1.11 | 0.403 | 0.307 | 0.307 |
| (102) | 56 | 175.8 | no | 8 Li–I, 4 Pd–I, 4 Ga–I, 2 Pd–Ga | 2.85 | 0.431 | 0.310 | 0.310 |
| (112) | 84 | 203.1 | no | 8 Li–I, 4 Pd–I, 8 Ga–I, 2 Pd–Ga | 1.78 | 0.535 | 0.317 | 0.317 |
| (101) | 56 | 124.5 | no | 3 Li–I, 1 Pd–Ga, 3 Ga–I, 2 Pd–I | 0.98 | 0.413 | 0.323 | 0.323 |
| (210) | 84 | 227.5 | no | 8 Ga–I, 4 Pd–I, 8 Li–I, 2 Pd–Ga | 2.69 | 0.553 | 0.323 (cut to 40 steps, as more were rejected) | rejected |
| (103) | 84 | 237.9 | no | 11 Li–I, 6 Pd–I, 6 Ga–I, 3 Pd–Ga | 1.64 | 0.447 | 0.323 | 0.322 |
| (001) | 56 | 71.7 | no | 3 Li–I, 2 Pd–I, 2 Ga–I, 1 Pd–Ga | 1.68 | 0.454 | 0.324 | 0.324 |
| (201) | 168 | 431.5 | yes | 22 Li–I, 18 Ga–I, 10 Pd–Ga, 12 Pd–I | 2.42 | 0.652 | 0.330 (cut to 40 steps, as more were rejected) | rejected |
| (103) | 84 | 237.9 | no | 6 Pd–I, 10 Ga–I, 10 Li–I, 3 Pd–Ga | 2.21 | 0.514 | 0.330 (cut to 40 steps, as more were rejected) | rejected |
| (102) | 56 | 175.8 | no | 4 Pd–I, 2 Pd–Ga, 5 Li–I, 5 Ga–I | 1.29 | 0.471 | 0.332 | 0.332 |
| (111) | 112 | 321.5 | no | 10 Ga–I, 8 Pd–I, 16 Li–I, 2 Pd–Ga | 2.83 | 0.510 | 0.332 | 0.332 |
| (111) | 56 | 160.8 | no | 5 Ga–I, 4 Pd–I, 8 Li–I, 1 Pd–Ga | 2.83 | 0.510 | 0.332 | 0.332 |
| (103) | 168 | 475.8 | yes | 18 Li–I, 18 Ga–I, 6 Pd–Ga, 12 Pd–I | 1.77 | 0.537 | 0.343 (cut to 40 steps, as more were rejected) | rejected |
| (103) | 84 | 237.9 | no | 9 Ga–I, 3 Pd–Ga, 9 Li–I, 6 Pd–I | 2.13 | 0.536 | 0.344 | 0.344 |
| (112) | 168 | 406.2 | no | 17 Li–I, 10 Pd–I, 18 Ga–I, 4 Pd–Ga | 2.74 | 0.591 | 0.353 | 0.353 |
| (110) | 56 | 143.9 | no | 2 Ga–I, 8 Li–I | 1.12 | 0.504 | 0.362 | 0.362 |
| (112) | 84 | 203.1 | no | 6 Li–I, 4 Pd–I, 6 Ga–I, 2 Pd–Ga | 1.41 | 0.502 | 0.363 | 0.363 |
| (201) | 168 | 431.5 | no | 18 Ga–I, 8 Pd–I, 24 Li–I, 10 Pd–Ga | 2.07 | 0.640 | 0.364 (cut to 40 steps, as more were rejected) | rejected |
| (201) | 84 | 215.7 | no | 9 Ga–I, 4 Pd–I, 12 Li–I, 5 Pd–Ga | 2.07 | 0.640 | 0.364 (cut to 40 steps, as more were rejected) | rejected |
| (103) | 84 | 237.9 | no | 6 Pd–I, 11 Ga–I, 7 Li–I, 3 Pd–Ga | 1.12 | 0.532 | 0.365 (cut to 15 steps, as more were rejected) | rejected |
| (110) | 56 | 143.9 | yes | 4 Ga–I, 4 Li–I | 0.73 | 0.512 | 0.378 | 0.362 |
| (100) | 56 | 101.7 | no | 6 Li–I, 2 Ga–I | 0.72 | 0.456 | 0.384 | 0.384 |
| (103) | 84 | 237.9 | no | 7 Ga–I, 7 Li–I, 3 Pd–Ga, 6 Pd–I | 1.93 | 0.475 | 0.389 | 0.389 |
| (112) | 168 | 406.2 | no | 14 Pd–I, 4 Pd–Ga, 18 Ga–I, 18 Li–I | 2.53 | 0.632 | 0.390 (cut to 40 steps, as more were rejected) | rejected |
| (102) | 112 | 351.6 | yes | 4 Pd–Ga, 16 Ga–I, 8 Li–I, 8 Pd–I | 1.56 | 0.534 | 0.397 (cut to 40 steps, as more were rejected) | rejected |
| (102) | 56 | 175.8 | no | 8 Ga–I, 2 Pd–Ga, 4 Li–I, 4 Pd–I | 2.29 | 0.531 | 0.398 | rejected |
| (102) | 56 | 175.8 | no | 8 Ga–I, 2 Pd–Ga, 4 Li–I, 4 Pd–I | 2.15 | 0.531 | 0.405 | 0.405 |
| (210) | 84 | 227.5 | yes | 10 Li–I, 8 Ga–I, 8 Pd–I, 2 Pd–Ga | 2.21 | 0.687 | 0.409 | 0.409 |
| (101) | 112 | 248.9 | yes | 18 Li–I, 18 Ga–I, 10 Pd–Ga, 4 Pd–I | 2.27 | 0.909 | 0.504 (cut to 40 steps, as more were rejected) | rejected |
| (112) | 84 | 203.1 | yes | 2 Pd–Ga, 14 Ga–I, 6 Li–I, 8 Pd–I | 2.54 | 0.714 | 0.539 (cut to 40 steps, as more were rejected) | rejected |
| (100) | 56 | 101.7 | yes | 10 Ga–I, 2 Pd–Ga, 12 Pd–I, 4 Li–I | 1.02 | 1.274 | 0.992 (cut to 15 steps, as more were rejected) | rejected |

A face's best cut is its lowest, though a tie within 5% goes to one with like sides, and then to the one with fewest atoms.

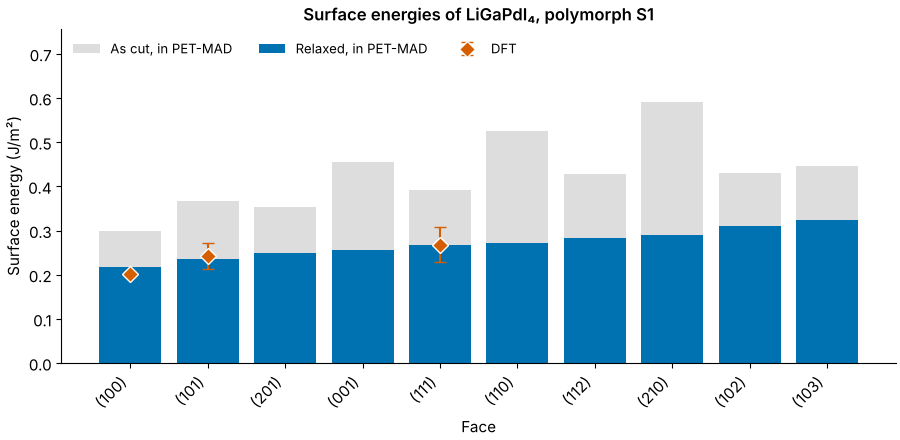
The energy of each face's best cut, before and after relaxing in PET-MAD, and in DFT for the faces that were run there, with their numerical errors where those are larger than the markers.

### The equilibrium shape

By Wulff's construction, the shape of least surface energy for its volume has each face at a distance from the centre in proportion to its γ. A face whose plane lies outside the others' doesn't appear. Where a slab's sides differ, both get their mean energy.

| Face | γ (J/m²) | Share of the area |
| --- | --- | --- |
| (100) | 0.218 | 29% |
| (101) | 0.236 | 44% |
| (201) | 0.248 | none |
| (001) | 0.257 | 11% |
| (111) | 0.267 | 12% |
| (110) | 0.273 | 3% |
| (112) | 0.284 | 1% |
| (210) | 0.291 | none |
| (102) | 0.310 | none |
| (103) | 0.323 | none |

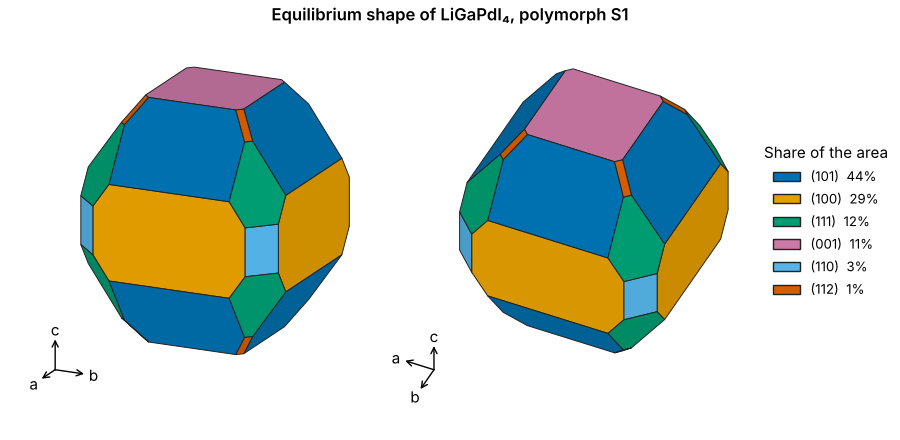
The equilibrium shape by Wulff's construction from PET-MAD's surface energies, seen from two directions. Faces that symmetry makes equal share a colour with their opposites, and the arrows are the cell's edges.

The mean over the area is Σ share × γ = 0.238 J/m², and the faces' spread about it is 8% of that. With the distances in units of γ, the shape has an area of 0.8816 and a volume of 0.07008, so its shape factor A/V^(2/3) is 5.19, against (36π)^(1/3) = 4.84 for a sphere. The crystal has 30.77 Å³ an atom, so a particle whose volume is that of a cube of side L has a surface energy per atom of 14.89 meV/Å² × 5.19 × 30.77 Å³/L, which is 48 meV for 5 nm, 12 meV for 20 nm and 2 meV for 100 nm.

### Slabs in DFT

The faces (100), (101) and (111) are calculated in r²SCAN+rVV10, in VASP with a 600 eV cutoff. Each run starts from PET-MAD's slab. After each DFT point, the next geometry is the least of PET-MAD's energy with its slope corrected to DFT's forces, within 0.2 Å.

#### The (100) face

The slab has 56 atoms in 2 repeats of the crystal, and as cut is 16.9 Å thick between its outermost atoms, with 14.3 Å of vacuum. Its surface cell is 8.467 by 12.017 Å at 90.0°, with an area of 101.74 Å², and its k-mesh is 3×2×1. The cut breaks 6 Li–I bonds in each surface cell. For speed the projectors are applied in real space, here and in the crystal's run. A symmetry turns one side into the other, so the slab has no dipole. The 18 atoms nearest the middle are held.

The crystal itself is calculated first, in a cell with the same surface vectors and a 3×2×3 mesh, so that errors of the mesh cancel. VASP printed:

```
  FREE ENERGIE OF THE ION-ELECTRON SYSTEM (eV)
  ---------------------------------------------------
  free  energy   TOTEN  =      -553.24651280 eV

  energy  without entropy=     -553.24651280  energy(sigma->0) =     -553.24651280

 POSITION                                       TOTAL-FORCE (eV/Angst)
 -----------------------------------------------------------------------------------
      6.51437      6.00833      3.10435         0.017809     -0.000000     -0.000000
      4.23337      9.01250      5.38535        -0.000000     -0.000000      0.017809
      4.23337      3.00417      0.82334        -0.000000     -0.000000     -0.017809
      1.95236      0.00000      3.10435        -0.017809     -0.000000     -0.000000
      0.00000      3.00417      1.12168        -0.000000     -0.000000      0.012729
      0.00000      9.01250      5.08702        -0.000000     -0.000000     -0.012729
      2.25069      0.00000      7.33772         0.012729     -0.000000      0.000000
      6.21604      6.00833      7.33772        -0.012729     -0.000000      0.000000
      0.27481     10.51459      7.06290         0.036026     -0.000000     -0.036026
      8.19192      7.51042      7.06290        -0.036026     -0.000000     -0.036026
      0.27481      1.50208      7.61253         0.036026     -0.000000      0.036026
      8.19192      4.50625      7.61253        -0.036026     -0.000000      0.036026
      4.53142      5.99633      0.89330         0.005084      0.009815     -0.001395
      3.93531     12.00467      5.31540        -0.005084      0.009815      0.001395
      2.02231      2.99216      2.80629        -0.001395      0.009815     -0.005084
      6.44442      9.00050      3.40240         0.001395      0.009815      0.005084
      0.30567      6.18438      1.15994         0.018279     -0.007522      0.012043
      6.17778      9.18855      7.64339        -0.012043     -0.007522      0.018279
      8.16106      0.17604      5.04876        -0.018279     -0.007522     -0.012043
      2.28896      3.18021      7.03204         0.012043     -0.007522     -0.018279
      2.02231      9.02451      3.40240        -0.001395     -0.009815      0.005084
      6.44442      3.01617      2.80629         0.001395     -0.009815     -0.005084
      4.53142      6.02034      5.31540         0.005084     -0.009815      0.001395
      3.93531      0.01200      0.89330        -0.005084     -0.009815     -0.001395
      0.30567      5.83229      5.04876         0.018279      0.007522     -0.012043
      6.17778      2.82812      7.03204        -0.012043      0.007522     -0.018279
      2.28896      8.83646      7.64339         0.012043      0.007522      0.018279
      8.16106     11.84063      1.15994        -0.018279      0.007522      0.012043
 -----------------------------------------------------------------------------------
    total drift:                                0.000027      0.000438     -0.000262
```

Its 28 atoms have −553.2465 eV, or −19.75880 eV each, and its largest force is 0.051 eV/Å. Those leftover forces are taken off the slab's, and the work that they do is added back to its energy, so that only the face moves the atoms.

The slab's point 1:

```
       N       E                     dE             d eps       ncg     rms          rms(c)
DAV:   1    -0.110400366817E+04   -0.11040E+04   -0.13808E+01  3136   0.113E+01    0.940E+00
DAV:   2    -0.110393924632E+04    0.64422E-01   -0.83975E-01  4024   0.390E+00    0.799E+00
DAV:   3    -0.110392909305E+04    0.10153E-01   -0.47708E-01  4344   0.294E+00    0.686E+00
DAV:   4    -0.110393207783E+04   -0.29848E-02   -0.77160E-02  3856   0.964E-01    0.548E+00
DAV:   5    -0.110392610886E+04    0.59690E-02   -0.58138E-02  4448   0.112E+00    0.423E+00
DAV:   6    -0.110392761768E+04   -0.15088E-02   -0.40252E-02  4408   0.564E-01    0.339E+00
DAV:   7    -0.110392458819E+04    0.30295E-02   -0.14162E-02  4368   0.260E-01    0.178E+00
DAV:   8    -0.110392597774E+04   -0.13896E-02   -0.71400E-03  3872   0.290E-01    0.181E+00
DAV:   9    -0.110392460818E+04    0.13696E-02   -0.30591E-03  4248   0.163E-01    0.586E-01
DAV:  10    -0.110392544736E+04   -0.83917E-03   -0.10324E-03  3984   0.118E-01    0.655E-01
DAV:  11    -0.110392573054E+04   -0.28318E-03   -0.28276E-04  3344   0.566E-02    0.406E-01
DAV:  12    -0.110392628699E+04   -0.55645E-03   -0.28811E-04  3640   0.645E-02    0.252E-01
DAV:  13    -0.110392645036E+04   -0.16337E-03   -0.75708E-05  2600   0.327E-02    0.111E-01
DAV:  14    -0.110392657401E+04   -0.12365E-03   -0.19878E-05  2000   0.281E-02    0.126E-01
DAV:  15    -0.110392681633E+04   -0.24232E-03   -0.96066E-05  2336   0.243E-02    0.434E-02
DAV:  16    -0.110392697153E+04   -0.15520E-03   -0.32849E-05  2200   0.183E-02    0.812E-03
DAV:  17    -0.110392706566E+04   -0.94130E-04   -0.20251E-05  1904   0.174E-02    0.210E-02
DAV:  18    -0.110392722829E+04   -0.16263E-03   -0.50391E-05  2320   0.186E-02    0.850E-03
DAV:  19    -0.110392729825E+04   -0.69965E-04   -0.67486E-05  2472   0.170E-02    0.464E-02
DAV:  20    -0.110392731975E+04   -0.21495E-04   -0.53414E-06  1976   0.109E-02    0.348E-02
DAV:  21    -0.110392735803E+04   -0.38288E-04   -0.94079E-06  1736   0.116E-02    0.322E-02
DAV:  22    -0.110392737962E+04   -0.21582E-04   -0.91606E-06  1968   0.143E-02    0.178E-02
DAV:  23    -0.110392741280E+04   -0.33181E-04   -0.63018E-06  1856   0.104E-02    0.302E-03
DAV:  24    -0.110392741902E+04   -0.62210E-05   -0.57081E-06  1792   0.950E-03
   1 F= -.11039274E+04 E0= -.11039274E+04  d E =-.300098E-62

  FREE ENERGIE OF THE ION-ELECTRON SYSTEM (eV)
  ---------------------------------------------------
  free  energy   TOTEN  =     -1103.92741902 eV

  energy  without entropy=    -1103.92741902  energy(sigma->0) =    -1103.92741902

 POSITION                                       TOTAL-FORCE (eV/Angst)
 -----------------------------------------------------------------------------------
      1.87383     11.48834      7.95184        -0.005092      0.007410     -0.052602
      4.32649      8.85966      9.47400        -0.023214      0.035310     -0.010821
      4.23337      3.00417     13.32573        -0.017900      0.022741     -0.007807
      6.51437      6.00833     15.60673         0.008144      0.000049     -0.025408
      1.95236      0.00000     15.60673        -0.008144      0.000049      0.025408
      4.23337      9.01250     17.88774         0.017900      0.022741      0.007807
      4.14024      2.85132     21.73946         0.023214      0.035310      0.010821
      6.59291      5.48000     23.26162         0.005092      0.007410      0.052602
      8.36212      8.79980      9.11004         0.035306     -0.043811     -0.036022
      2.21387     11.96539     11.43749         0.035757      0.001819     -0.019226
      6.18818      5.95913     11.35964        -0.005376     -0.012013      0.027672
      0.00000      3.00417     13.62406         0.022685     -0.017543      0.034082
      0.00000      9.01250     17.58940        -0.022685     -0.017543     -0.034082
      2.27855     11.96746     19.85382         0.005376     -0.012013     -0.027672
      6.25286      5.95705     19.77598        -0.035757      0.001819      0.019226
      0.10461      2.79146     22.10343        -0.035306     -0.043811      0.036022
      0.24805     10.47922     10.99506        -0.027255      0.002216     -0.100616
      8.15545      7.48343     11.17678        -0.027710     -0.010260     -0.046006
      0.27937      1.48764     11.64962         0.004419      0.014995      0.044582
      8.19909      4.49857     11.65558         0.009520     -0.014270      0.030926
      0.26764     10.50690     19.55789        -0.009520     -0.014270     -0.030926
      8.18736      7.49597     19.56385        -0.004419      0.014995     -0.044582
      0.31129      1.47510     20.03668         0.027710     -0.010260      0.046006
      8.21869      4.47089     20.21840         0.027255      0.002216      0.100616
      6.40858      9.04399      7.44634        -0.047620      0.030898     -0.001721
      1.99577      8.88395      7.43279         0.009297      0.007196      0.014324
      8.08043      0.25774      9.05373        -0.031339     -0.000735      0.058003
      0.27639      5.84403      9.10529        -0.046186      0.003335     -0.018067
      3.99223     11.97800      9.45476        -0.029827     -0.020920     -0.028498
      4.51524      6.02336      9.40875        -0.013987      0.007508     -0.065401
      2.27110      3.18380     11.04812         0.009028      0.005328      0.010166
      6.16623      2.83912     11.09481        -0.025044     -0.020123      0.008203
      6.16641      9.19348     11.70103         0.011945     -0.001301      0.012977
      2.26874      8.86659     11.68329        -0.051947      0.057904      0.032426
      4.53142      5.99633     13.39568        -0.033248     -0.026820      0.176628
      3.93531      0.01200     13.39568         0.053848      0.021589      0.196598
      0.30567      6.18438     13.66232         0.049876     -0.017565      0.118509
      8.16106     11.84063     13.66232        -0.036164     -0.017978     -0.052253
      2.02231      2.99216     15.30868         0.001393     -0.009557     -0.052548
      6.44442      3.01617     15.30868        -0.009508     -0.005402     -0.031707
      6.44442      9.00050     15.90479        -0.001393     -0.009557      0.052548
      2.02231      9.02451     15.90479         0.009508     -0.005402      0.031707
      8.16106      0.17604     17.55114        -0.049876     -0.017565     -0.118509
      0.30567      5.83229     17.55114         0.036164     -0.017978      0.052253
      3.93531     12.00467     17.81779         0.033248     -0.026820     -0.176628
      4.53142      6.02034     17.81779        -0.053848      0.021589     -0.196598
      2.30032      3.18514     19.51243        -0.011945     -0.001301     -0.012977
      6.19799      2.85826     19.53017         0.051947      0.057904     -0.032426
      6.19563      9.19213     20.16535        -0.009028      0.005328     -0.010166
      2.30050      8.84746     20.11865         0.025044     -0.020123     -0.008203
      4.47450      5.96967     21.75871         0.029827     -0.020920      0.028498
      3.95149      0.01503     21.80472         0.013987      0.007508      0.065401
      0.38630      6.26608     22.15974         0.031339     -0.000735     -0.058003
      8.19034     11.85236     22.10818         0.046186      0.003335      0.018067
      2.05815      3.03565     23.76713         0.047620      0.030898      0.001721
      6.47096      2.87562     23.78068        -0.009297      0.007196     -0.014324
 -----------------------------------------------------------------------------------
    total drift:                               -0.000000      0.123617     -0.000002
```

The slab's point 2, which is its lowest:

```
       N       E                     dE             d eps       ncg     rms          rms(c)
DAV:   1    -0.109760593870E+04   -0.10976E+04   -0.38465E+02  4224   0.737E+01    0.156E+01
DAV:   2    -0.110348608234E+04   -0.58801E+01   -0.58018E+01  2912   0.173E+01    0.300E+00
DAV:   3    -0.110396553477E+04   -0.47945E+00   -0.45117E+00  4424   0.626E+00    0.342E+00
DAV:   4    -0.110395880185E+04    0.67329E-02   -0.11158E-01  4208   0.112E+00    0.289E+00
DAV:   5    -0.110394801755E+04    0.10784E-01   -0.13934E-02  4320   0.605E-01    0.244E+00
DAV:   6    -0.110393801752E+04    0.10000E-01   -0.33345E-02  4072   0.113E+00    0.129E+00
DAV:   7    -0.110394219842E+04   -0.41809E-02   -0.34214E-02  4320   0.689E-01    0.427E-01
DAV:   8    -0.110394318005E+04   -0.98164E-03   -0.60517E-03  3664   0.236E-01    0.368E-01
DAV:   9    -0.110394293906E+04    0.24099E-03   -0.73486E-04  4152   0.111E-01    0.341E-01
DAV:  10    -0.110394256445E+04    0.37461E-03   -0.56658E-04  3792   0.138E-01    0.243E-01
DAV:  11    -0.110394259607E+04   -0.31618E-04   -0.42057E-04  3592   0.661E-02    0.148E-01
DAV:  12    -0.110394269266E+04   -0.96589E-04   -0.20874E-04  3536   0.995E-02    0.659E-02
DAV:  13    -0.110394281527E+04   -0.12261E-03   -0.18078E-04  3520   0.424E-02    0.234E-02
DAV:  14    -0.110394286182E+04   -0.46553E-04   -0.13981E-05  1944   0.163E-02    0.210E-02
DAV:  15    -0.110394295513E+04   -0.93307E-04   -0.58789E-06  1792   0.174E-02    0.125E-02
DAV:  16    -0.110394309286E+04   -0.13774E-03   -0.13968E-05  1888   0.123E-02    0.625E-03
DAV:  17    -0.110394313669E+04   -0.43823E-04   -0.72750E-06  1912   0.170E-02    0.412E-03
DAV:  18    -0.110394318404E+04   -0.47353E-04   -0.73232E-06  1840   0.108E-02    0.370E-03
DAV:  19    -0.110394324171E+04   -0.57673E-04   -0.71240E-06  1888   0.130E-02    0.412E-03
DAV:  20    -0.110394329972E+04   -0.58005E-04   -0.12847E-05  1952   0.111E-02    0.301E-03
DAV:  21    -0.110394330783E+04   -0.81185E-05   -0.57053E-06  1888   0.115E-02
   1 F= -.11039433E+04 E0= -.11039433E+04  d E =-.729122E-60

  FREE ENERGIE OF THE ION-ELECTRON SYSTEM (eV)
  ---------------------------------------------------
  free  energy   TOTEN  =     -1103.94330783 eV

  energy  without entropy=    -1103.94330783  energy(sigma->0) =    -1103.94330783

 POSITION                                       TOTAL-FORCE (eV/Angst)
 -----------------------------------------------------------------------------------
      1.82034     11.51757      7.88014        -0.010475      0.004904      0.007821
      4.28154      8.90699      9.44118        -0.020623      0.026691      0.027784
      4.23337      3.00417     13.32573        -0.029983      0.024201      0.005760
      6.51437      6.00833     15.60673         0.011467      0.003116     -0.027321
      1.95236      0.00000     15.60673        -0.011467      0.003116      0.027321
      4.23337      9.01250     17.88774         0.029983      0.024201     -0.005760
      4.18520      2.89865     21.77229         0.020623      0.026691     -0.027784
      6.64640      5.50924     23.33333         0.010475      0.004904     -0.007821
      8.32070      8.79010      9.09371         0.005858     -0.000763     -0.031904
      2.19440     11.94496     11.43624        -0.017364     -0.006668      0.005897
      6.16438      5.93938     11.34618        -0.014439      0.001624      0.004343
      0.00000      3.00417     13.62406         0.033418     -0.004963      0.046692
      0.00000      9.01250     17.58940        -0.033418     -0.004963     -0.046692
      2.30235     11.94771     19.86729         0.014439      0.001624     -0.004343
      6.27233      5.93663     19.77722         0.017364     -0.006668     -0.005897
      0.14603      2.78176     22.11975        -0.005858     -0.000763      0.031904
      0.19329     10.48906     10.96445         0.029626     -0.019432     -0.053544
      8.12528      7.47190     11.16407        -0.030956      0.002996     -0.045430
      0.27163      1.48911     11.65034         0.035034      0.012191      0.038352
      8.19381      4.49737     11.65372        -0.030818     -0.004211      0.040051
      0.27293     10.50571     19.55975         0.030818     -0.004211     -0.040051
      8.19511      7.49745     19.56312        -0.035034      0.012191     -0.038352
      0.34146      1.46356     20.04940         0.030956      0.002996      0.045430
      8.27345      4.48073     20.24901        -0.029626     -0.019432      0.053544
      6.36281      9.07691      7.43158         0.020912     -0.010499     -0.031974
      1.95696      8.89325      7.42132         0.009244     -0.022901     -0.032766
      8.05239      0.28806      9.05500         0.022527      0.009872     -0.016695
      0.21011      5.83766      9.08001         0.013602     -0.004444     -0.017220
      3.93806     11.97251      9.42280         0.029024      0.015228      0.007998
      4.48703      6.04554      9.39064         0.013084     -0.024503     -0.028683
      2.25892      3.19907     11.06149        -0.011880     -0.035913     -0.053199
      6.14488      2.84159     11.10748         0.024148      0.003846     -0.027705
      6.14486      9.19954     11.68306         0.014971      0.058263      0.030894
      2.22071      8.89558     11.68255         0.019471     -0.002835      0.005902
      4.53142      5.99633     13.39568        -0.064156     -0.007729      0.172987
      3.93531      0.01200     13.39568         0.000195      0.021489      0.106180
      0.30567      6.18438     13.66232         0.017396     -0.015346      0.068594
      8.16106     11.84063     13.66232        -0.058561     -0.013692     -0.047998
      2.02231      2.99216     15.30868        -0.002160     -0.009768     -0.046514
      6.44442      3.01617     15.30868        -0.011159     -0.000753     -0.030850
      6.44442      9.00050     15.90479         0.002160     -0.009768      0.046514
      2.02231      9.02451     15.90479         0.011159     -0.000753      0.030850
      8.16106      0.17604     17.55114        -0.017396     -0.015346     -0.068594
      0.30567      5.83229     17.55114         0.058561     -0.013692      0.047998
      3.93531     12.00467     17.81779         0.064156     -0.007729     -0.172987
      4.53142      6.02034     17.81779        -0.000195      0.021489     -0.106180
      2.32188      3.19120     19.53041        -0.014971      0.058263     -0.030894
      6.24602      2.88724     19.53092        -0.019471     -0.002835     -0.005902
      6.20781      9.20740     20.15198         0.011880     -0.035913      0.053199
      2.32185      8.84992     20.10598        -0.024148      0.003846      0.027705
      4.52867      5.96417     21.79066        -0.029024      0.015228     -0.007998
      3.97970      0.03721     21.82282        -0.013084     -0.024503      0.028683
      0.41434      6.29639     22.15847        -0.022527      0.009872      0.016695
      8.25662     11.84600     22.13346        -0.013602     -0.004444      0.017220
      2.10392      3.06858     23.78189        -0.020912     -0.010499      0.031974
      6.50977      2.88492     23.79214        -0.009244     -0.022901      0.032766
 -----------------------------------------------------------------------------------
    total drift:                               -0.000000      0.035030     -0.000004
```

For each point the relaxation's driver returned the following. Its force is the largest on a free atom, after the crystal's are taken off.

| Point | Energy (eV) | Work added back (eV) | Largest force (eV/Å) | Surface energy (J/m²) | Expected further fall (J/m²) | Electronic cycles |
| --- | --- | --- | --- | --- | --- | --- |
| 1 | −1103.9274 | 0.0096 | 0.091 | 0.2028 | 0.0023 | 24 |
| 2 | −1103.9433 | 0.0069 | 0.072 | 0.2013 | 0.0011 | 21 |

At the lowest point, γ = (E_slab + W − N e_crystal)/2A = (−1103.9433 + (0.0069) − 56 × (−19.75880))/(2 × 101.74) = 0.01256 eV/Å², or 0.201 J/m². PET-MAD gave 0.218. The largest force on a held atom is 0.18 eV/Å. The relaxation ends here, since a further step is expected to gain under 0.004 J/m².

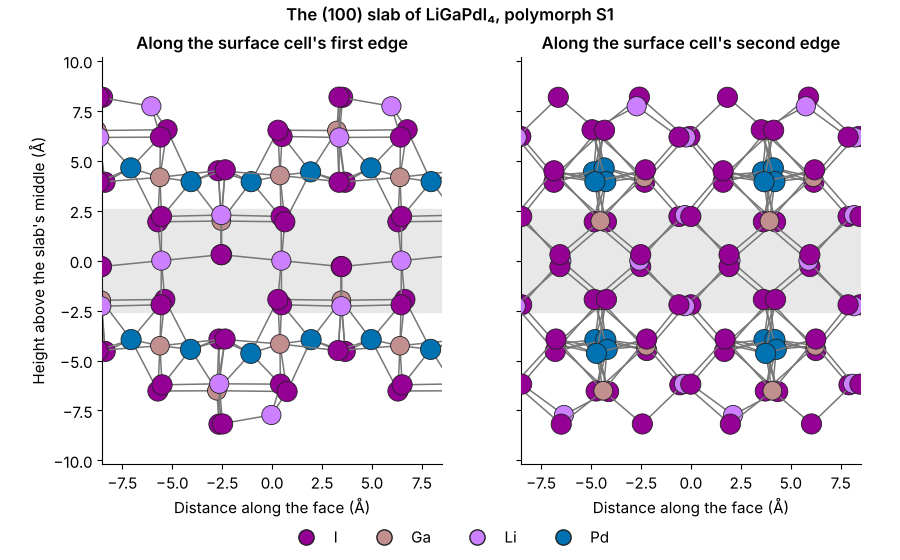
The (100) slab at its lowest point in DFT, seen edge on from two directions, with vacuum above and below. The grey band spans the atoms that were held where the crystal has them.

To test the thickness, the same cut is relaxed in PET-MAD with more repeats and a deeper skin of free atoms, in the cut's own symmetry. It returned:

| Atoms | Thickness (Å) | Energy (eV) | Crystal's energy per atom (eV) | γ (J/m²) |
| --- | --- | --- | --- | --- |
| 56 | 16.93 | −172.5928 | −3.131381 | 0.2177 |
| 84 | 25.40 | −260.3156 | −3.131381 | 0.2142 |
| 112 | 33.87 | −348.0289 | −3.131381 | 0.2115 |

To test the mesh, the first point is run again on 4×3×1, with the crystal on 4×3×4. The crystal's energy and then the slab's:

```
  FREE ENERGIE OF THE ION-ELECTRON SYSTEM (eV)
  ---------------------------------------------------
  free  energy   TOTEN  =      -553.25115625 eV

  energy  without entropy=     -553.25115625  energy(sigma->0) =     -553.25115625

  FREE ENERGIE OF THE ION-ELECTRON SYSTEM (eV)
  ---------------------------------------------------
  free  energy   TOTEN  =     -1103.93213061 eV

  energy  without entropy=    -1103.93213061  energy(sigma->0) =    -1103.93213061
```

With 0.0096 eV of work added back, they give 0.2031 J/m² against 0.2028, a change of +0.0003.

Once relaxed it has I and Li outermost. The atom that moved most is Li 1, by 0.90 Å. The atoms are numbered in the order of VASP's output. In the table x and y lie in the face and z is the height above the slab's middle, all in Å. The move is from the atom's place in the crystal, and a positive outward move is away from the middle. Neighbours are counted out to the bonds' cutoffs.

| Atom | x | y | z | Move | Outward | Neighbours in the crystal, as cut and relaxed |
| --- | --- | --- | --- | --- | --- | --- |
| Li 1 | 1.820 | −0.499 | −7.727 | 0.902 | −0.740 | 6, 3, 3 |
| Li 2 | 4.282 | 8.907 | −6.166 | 0.118 | −0.020 | 6, 6, 6 |
| Li 3 | 4.233 | 3.004 | −2.281 | held |  | 6, 6, 6 |
| Li 4 | 6.514 | 6.008 | 0.000 | held |  | 6, 6, 6 |
| Li 5 | 1.952 | 0.000 | 0.000 | held |  | 6, 6, 6 |
| Li 6 | 4.233 | 9.012 | 2.281 | held |  | 6, 6, 6 |
| Li 7 | 4.185 | 2.899 | 6.166 | 0.118 | −0.020 | 6, 6, 6 |
| Li 8 | 6.646 | 5.509 | 7.727 | 0.902 | −0.740 | 6, 3, 3 |
| Ga 9 | −0.146 | 8.790 | −6.513 | 0.268 | +0.029 | 8, 8, 8 |
| Ga 10 | 2.194 | −0.072 | −4.170 | 0.111 | −0.063 | 8, 8, 8 |
| Ga 11 | 6.164 | 5.939 | −4.261 | 0.090 | +0.027 | 8, 8, 8 |
| Ga 12 | 0.000 | 3.004 | −1.983 | held |  | 8, 8, 8 |
| Ga 13 | 0.000 | 9.012 | 1.983 | held |  | 8, 8, 8 |
| Ga 14 | 2.302 | −0.069 | 4.261 | 0.090 | +0.027 | 8, 8, 8 |
| Ga 15 | 6.272 | 5.937 | 4.170 | 0.111 | −0.063 | 8, 8, 8 |
| Ga 16 | 0.146 | 2.782 | 6.513 | 0.268 | +0.029 | 8, 8, 8 |
| Pd 17 | 0.193 | 10.489 | −4.642 | 0.159 | +0.134 | 6, 6, 6 |
| Pd 18 | 8.125 | 7.472 | −4.443 | 0.101 | −0.066 | 6, 6, 6 |
| Pd 19 | 0.272 | 1.489 | −3.956 | 0.014 | −0.002 | 6, 6, 6 |
| Pd 20 | 8.194 | 4.497 | −3.953 | 0.011 | −0.006 | 6, 6, 6 |
| Pd 21 | 0.273 | 10.506 | 3.953 | 0.011 | −0.006 | 6, 6, 6 |
| Pd 22 | 8.195 | 7.497 | 3.956 | 0.014 | −0.002 | 6, 6, 6 |
| Pd 23 | 0.341 | 1.464 | 4.443 | 0.101 | −0.066 | 6, 6, 6 |
| Pd 24 | 8.273 | 4.481 | 4.642 | 0.159 | +0.134 | 6, 6, 6 |
| I 25 | 6.363 | 9.077 | −8.175 | 0.112 | +0.006 | 3, 2, 2 |
| I 26 | 1.957 | 8.893 | −8.185 | 0.148 | +0.017 | 3, 3, 3 |
| I 27 | 8.052 | 0.288 | −6.552 | 0.159 | +0.029 | 5, 5, 5 |
| I 28 | 0.210 | 5.838 | −6.527 | 0.096 | +0.004 | 5, 4, 4 |
| I 29 | 3.938 | 11.973 | −6.184 | 0.079 | −0.072 | 3, 3, 3 |
| I 30 | 4.487 | 6.046 | −6.216 | 0.065 | −0.040 | 3, 2, 2 |
| I 31 | 2.259 | 3.199 | −4.545 | 0.036 | +0.006 | 5, 5, 5 |
| I 32 | 6.145 | 2.842 | −4.499 | 0.053 | −0.040 | 5, 5, 5 |
| I 33 | 6.145 | 9.200 | −3.924 | 0.035 | −0.004 | 5, 5, 5 |
| I 34 | 2.221 | 8.896 | −3.924 | 0.090 | −0.004 | 5, 5, 5 |
| I 35 | 4.531 | 5.996 | −2.211 | held |  | 3, 3, 3 |
| I 36 | 3.935 | 0.012 | −2.211 | held |  | 3, 3, 3 |
| I 37 | 0.306 | 6.184 | −1.944 | held |  | 5, 5, 5 |
| I 38 | 8.161 | 11.841 | −1.944 | held |  | 5, 5, 5 |
| I 39 | 2.022 | 2.992 | −0.298 | held |  | 3, 3, 3 |
| I 40 | 6.444 | 3.016 | −0.298 | held |  | 3, 3, 3 |
| I 41 | 6.444 | 9.001 | 0.298 | held |  | 3, 3, 3 |
| I 42 | 2.022 | 9.025 | 0.298 | held |  | 3, 3, 3 |
| I 43 | 8.161 | 0.176 | 1.944 | held |  | 5, 5, 5 |
| I 44 | 0.306 | 5.832 | 1.944 | held |  | 5, 5, 5 |
| I 45 | 3.935 | 12.005 | 2.211 | held |  | 3, 3, 3 |
| I 46 | 4.531 | 6.020 | 2.211 | held |  | 3, 3, 3 |
| I 47 | 2.322 | 3.191 | 3.924 | 0.035 | −0.004 | 5, 5, 5 |
| I 48 | 6.246 | 2.887 | 3.924 | 0.090 | −0.004 | 5, 5, 5 |
| I 49 | 6.208 | 9.207 | 4.545 | 0.036 | +0.006 | 5, 5, 5 |
| I 50 | 2.322 | 8.850 | 4.499 | 0.053 | −0.040 | 5, 5, 5 |
| I 51 | 4.529 | 5.964 | 6.184 | 0.079 | −0.072 | 3, 3, 3 |
| I 52 | 3.980 | 0.037 | 6.216 | 0.065 | −0.040 | 3, 2, 2 |
| I 53 | 0.414 | 6.296 | 6.552 | 0.159 | +0.029 | 5, 5, 5 |
| I 54 | 8.257 | 11.846 | 6.527 | 0.096 | +0.004 | 5, 4, 4 |
| I 55 | 2.104 | 3.069 | 8.175 | 0.112 | +0.006 | 3, 2, 2 |
| I 56 | 6.510 | 2.885 | 8.185 | 0.148 | +0.017 | 3, 3, 3 |

These are the cut slab's bonds that have an atom within 2 Å of the outermost ones, with the same pairs of atoms after relaxing.

| Bond | Count | Mean and range as cut (Å) | Relaxed (Å) |
| --- | --- | --- | --- |
| Ga–I | 18 | 3.114 (2.63 to 3.44) | 3.134 (2.58 to 3.55) |
| Li–I | 12 | 2.985 (2.97 to 3.01) | 2.803 (2.64 to 3.08) |
| Pd–I | 8 | 2.815 (2.69 to 2.94) | 2.823 (2.70 to 2.94) |
| Pd–Ga | 4 | 2.497 (2.50) | 2.506 (2.46 to 2.55) |

The surface stress f is the face's pull on the crystal along it. VASP printed these stresses for the slab's lowest point and then for the crystal, where a negative one is tension. x and y are those of the coordinates above, in which the surface cell's edges are (8.467, 0.000) and (0.000, 12.017) Å.

```
  Direction    XX          YY          ZZ          XY          YZ          ZX
  in kB      -0.83655    -1.18519    -0.25807     0.00000     0.00000    -0.54814

  Direction    XX          YY          ZZ          XY          YZ          ZX
  in kB      -3.75350    -3.19993    -3.75350     0.00000     0.00000     0.00000
```

With the slab's cell of 3175.7 Å³, and the 1722.8 Å³ that its atoms fill in the crystal, f = −0.01 (σ_slab V_slab − σ_crystal V_crystal)/2A in N/m. So f_xx = −0.01 × (−0.837 × 3175.7 − (−3.753) × 1722.8)/(2 × 101.74) = −0.19 N/m, and likewise f_yy = −0.09 and f_xy = 0.00. Its principal values are −0.19 and −0.09 N/m. A positive value means that the face would shrink, and each is the mean of the slab's two sides.

At point 1, one step from the lowest, the slab's stress was:

```
  Direction    XX          YY          ZZ          XY          YZ          ZX
  in kB      -0.69808    -0.71957     0.11289     0.00000     0.00000     0.10636
```

That step changes a principal value by at most 0.07 N/m.

At the starting geometry the slab's stress and the crystal's on the finer mesh were:

```
  Direction    XX          YY          ZZ          XY          YZ          ZX
  in kB      -0.76996    -0.76962     0.06299     0.00000     0.00000     0.10583

  Direction    XX          YY          ZZ          XY          YZ          ZX
  in kB      -3.85001    -3.24375    -3.85001     0.00000    -0.00000     0.00000
```

There f_xx, f_yy and f_xy are −0.21, −0.16 and 0.00 N/m on the usual mesh, and −0.21, −0.15 and 0.00 on the finer. The largest change of a principal value is 0.00 N/m.

The error bar of this face's principal stresses, in N/m, is 0.073 for the last step and 0.004 for the mesh, which combine as √(0.073² + 0.004²) = 0.073. It leaves out the thickness and the held atoms.

By Tersoff and Hamann's rule, an STM's current follows the density of the states between the Fermi level and the bias, at the tip. The tip is set to follow the density that those states have on average 2.5 Å above the outermost atom, or 8 times their largest near 5 Å if that is more. From VASP's partial densities the program returned:

| States | Window on the slab's zero (eV) | Levels in it | Density followed (e/Å³) | Lowest and highest tip (Å) | Corrugation (Å) |
| --- | --- | --- | --- | --- | --- |
| filled | −1.15 to −0.64 | 36 | 1.17e−05 | −0.63 and 2.96 | 3.59 |
| empty | 0.22 to 0.73 | 13 | 3.44e−05 | −1.35 and 3.35 | 4.70 |

The tip is kept between −2.0 and 5 Å. An image that rests on few levels depends on the k-mesh. A crystal with a gap would have to be doped, or be a thin film on a conductor, to be imaged.

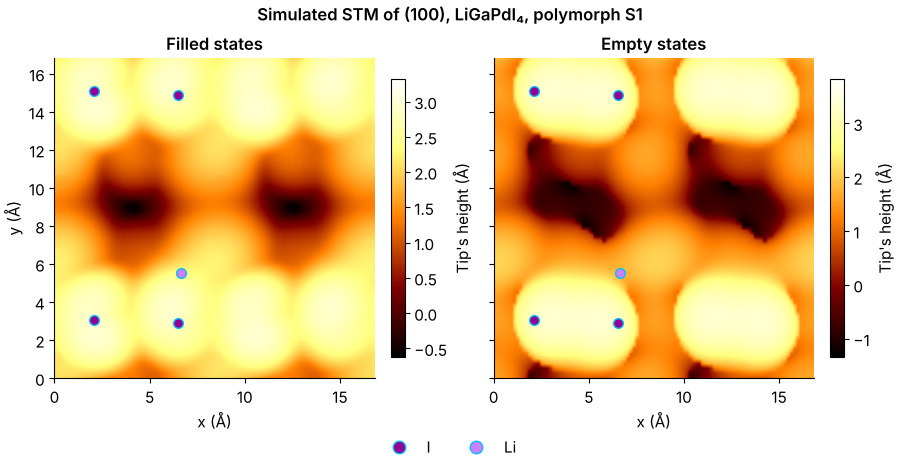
The (100) slab's upper side in a simulated constant-current STM, from its filled and empty states within 0.5 eV of the gap. Heights are from the outermost atom, and the atoms within 1.2 Å of that are marked in the left half.

#### The (101) face

The slab has 56 atoms in 2 repeats of the crystal, and as cut is 15.5 Å thick between its outermost atoms, with 14.3 Å of vacuum. Its surface cell is 8.467 by 14.700 Å at 90.0°, with an area of 124.46 Å², and its k-mesh is 3×2×1. The cut breaks 5 Li–I bonds, 2 Pd–I bonds, 1 Pd–Ga bond and 2 Ga–I bonds in each surface cell. For speed the projectors are applied in real space, here and in the crystal's run. Its two sides differ, so a dipole correction is applied, and the energy is the mean of the two. The 27 atoms nearest the middle are held.

The crystal itself is calculated first, in a cell with the same surface vectors and a 3×2×4 mesh, so that errors of the mesh cancel. VASP printed:

```
  FREE ENERGIE OF THE ION-ELECTRON SYSTEM (eV)
  ---------------------------------------------------
  free  energy   TOTEN  =      -553.24988636 eV

  energy  without entropy=     -553.24988636  energy(sigma->0) =     -553.24988636

 POSITION                                       TOTAL-FORCE (eV/Angst)
 -----------------------------------------------------------------------------------
      6.51437      2.47332      0.54491         0.017276     -0.000000     -0.000000
      4.23337      3.61533      4.13988         0.000000     -0.009950      0.014122
      4.23337     11.15455      3.87122         0.000000      0.009950     -0.014122
      1.95236      7.38494      4.00555        -0.017276     -0.000000     -0.000000
      0.00000     10.98272      4.11510         0.000000     -0.005199      0.007378
      0.00000      3.78716      3.89600        -0.000000      0.005199     -0.007378
      2.25069      9.82325      0.54491         0.009026     -0.000000     -0.000000
      6.21604      0.03501      4.00555        -0.009026     -0.000000     -0.000000
      0.27481      3.87701      6.37638         0.035274      0.020317     -0.028836
      8.19192      1.42120      4.64606        -0.035274      0.020317     -0.028836
      0.27481     10.89287      1.63472         0.035274     -0.020317      0.028836
      8.19192     -1.35118      3.36504        -0.035274     -0.020317      0.028836
      4.53142     -1.13960      5.65181         0.005452     -0.002779      0.003090
      3.93531      6.10162      5.80610        -0.005452      0.001975     -0.003657
      2.02231     10.00261      5.48531         0.004127      0.002738     -0.004740
      6.44442      4.74764      2.51196        -0.004127     -0.003542      0.004173
      0.30567     -1.13946      5.97809         0.022802      0.000477     -0.000932
      6.17778      2.45867      6.08715         0.001037     -0.013253      0.018556
      8.16106      6.40892      5.69644        -0.022802     -0.000717      0.000763
      2.28896     12.59903      2.12674        -0.001037      0.013014     -0.018724
      2.02231      4.76727      2.52579         0.004127     -0.002738      0.004740
      6.44442     10.02224      5.49913        -0.004127      0.003542     -0.004173
      4.53142      1.20962      2.35929         0.005452      0.002779     -0.003090
      3.93531      8.66826      2.20500        -0.005452     -0.001975      0.003657
      0.30567      1.20948      2.03300         0.022802     -0.000477      0.000932
      6.17778     12.31121      1.92395         0.001037      0.013253     -0.018556
      2.28896      2.17085      5.88435        -0.001037     -0.013014      0.018724
      8.16106      8.36096      2.31466        -0.022802      0.000717     -0.000763
 -----------------------------------------------------------------------------------
    total drift:                                0.000060      0.001452      0.001050
```

Its 28 atoms have −553.2499 eV, or −19.75892 eV each, and its largest force is 0.050 eV/Å. Those leftover forces are taken off the slab's, and the work that they do is added back to its energy, so that only the face moves the atoms.

The slab's point 1:

```
       N       E                     dE             d eps       ncg     rms          rms(c)
DAV:   1    -0.110265500397E+04   -0.11027E+04   -0.13880E-05  1768   0.257E-02    0.117E-01
DAV:   2    -0.110265501726E+04   -0.13293E-04   -0.74779E-06  1720   0.362E-02    0.958E-02
DAV:   3    -0.110265508550E+04   -0.68243E-04   -0.16111E-05  1920   0.414E-02    0.297E-02
DAV:   4    -0.110265512418E+04   -0.38673E-04   -0.77075E-05  2696   0.321E-02    0.138E-02
DAV:   5    -0.110265512732E+04   -0.31461E-05   -0.74198E-06  1592   0.201E-02
   1 F= -.11026551E+04 E0= -.11026550E+04  d E =-.328779E-03

  FREE ENERGIE OF THE ION-ELECTRON SYSTEM (eV)
  ---------------------------------------------------
  free  energy   TOTEN  =     -1102.65512732 eV

  energy  without entropy=    -1102.65479854  energy(sigma->0) =    -1102.65496293

 dipolmoment           0.000000      0.000000      0.038367 electrons x Angstroem

 POSITION                                       TOTAL-FORCE (eV/Angst)
 -----------------------------------------------------------------------------------
      6.53976      2.52286      8.16456        -0.035879     -0.016118     -0.057062
      4.19624     11.34656     10.57305         0.003485      0.016398     -0.109493
      1.77526      7.48234     10.63789        -0.014921      0.045248     -0.123934
      4.10581      3.70011     10.82512         0.026803     -0.030872     -0.069297
      6.51437     12.29656     14.06129        -0.037959     -0.011994      0.027246
      4.23337      6.27793     17.38760         0.043611      0.054758      0.030218
      1.95236      2.50832     17.52193        -0.029589      0.116534     -0.069233
      4.23337     13.43857     17.65626         0.079436     -0.044257      0.014630
      0.03385      4.07792     10.52233        -0.048395     -0.024600     -0.194247
      6.12156      0.22456     10.66061         0.024896     -0.154269     -0.188155
      8.45247     11.29668     11.05473         0.075517      0.049562     -0.500824
      2.25069      4.94663     14.06129         0.019278     -0.037477      0.101103
      0.00000     13.61041     17.41238        -0.207794     -0.112640     -0.579188
      6.21604      9.85825     17.52193        -0.012440     -0.327148      0.046412
      0.00000      6.10610     17.63148        -0.110099      0.036972      0.138201
      2.23679      0.22346     20.44860         0.088944      0.081826      0.034474
      0.08580     11.20844      8.67746         0.074005     -0.004044      0.207382
      8.06712     13.59814      9.95298        -0.389697      0.066829      0.066280
      8.11447      1.67067     10.98111         0.044384      0.141431     -0.152265
      0.27481      3.87701     12.97147         0.242498      0.002801      0.091117
      0.27481      6.01625     15.15110         0.093648     -0.020596      0.060964
      8.19192      8.47206     16.88142        -0.010043      0.031082     -0.060673
      8.17370     11.27902     18.15833         0.072917     -0.063361      0.037295
      0.29033     13.71540     19.80249        -0.098046     -0.104775     -0.147559
      6.17619     12.35897      8.40185         0.036244      0.180090      0.174096
      0.37477      1.27608      8.42133         0.006428     -0.065534      0.123850
      2.40272     12.45222      8.77203         0.036160      0.112655      0.023593
      0.67327      8.65760      8.39381        -0.027237     -0.416347      0.018520
      4.34093      1.27810      9.00741         0.000497      0.066151      0.016756
      6.40229      5.00617      9.11598         0.040065     -0.002804     -0.002891
      2.04891      4.89883      9.06691        -0.062583     -0.019235      0.028071
      2.02231     10.00261     12.08040         0.308110     -0.137532      0.170593
      6.44442     10.02224     12.09423        -0.124528     -0.037048      0.018134
      4.53142     13.56026     12.24691        -0.024800      0.010431      0.295548
      8.16106      6.40892     12.29153        -0.144492      0.200811     -0.024765
      3.93531      6.10162     12.40119        -0.066690      0.098736      0.023843
      2.28896      2.17085     12.47945        -0.096935     -0.006233      0.024609
      0.30567     13.56040     12.57319         0.062305     -0.029153      0.051557
      6.17778      2.45867     12.68224         0.043928     -0.022685     -0.151087
      6.17778      7.43459     15.44033         0.082659      0.038922     -0.100316
      0.30567     11.03272     15.54938         0.052958      0.101613      0.138196
      2.28896      7.72241     15.64312        -0.046633     -0.086392     -0.058529
      3.93531      3.79165     15.72138        -0.007647     -0.003080     -0.078302
      8.16106      3.48434     15.83104        -0.029437     -0.058381     -0.034977
      4.53142     11.03287     15.87567         0.051222      0.208873     -0.019235
      6.44442     14.57089     16.02834         0.070714      0.045928      0.156670
      2.02231     14.59052     16.04217        -0.020257      0.024629      0.184158
      2.02521      5.15020     18.99315         0.029895      0.019805      0.085043
      6.44645      5.14722     18.94612        -0.111998     -0.013390      0.043802
      4.53478      8.74990     19.10551         0.004002     -0.072511      0.107795
      8.30335      1.60953     19.49307         0.065320     -0.011131      0.093927
      4.14184      1.37328     19.20304         0.010957      0.022886      0.036466
      2.47866     12.13639     19.67257        -0.097430      0.038519      0.061277
      0.36119      8.77147     19.45369         0.023006      0.089686     -0.000547
      6.37314     12.27013     19.88625         0.043152      0.043806     -0.047570
      2.39513      0.41406     22.92188        -0.001515     -0.013374      0.038325
 -----------------------------------------------------------------------------------
    total drift:                               -0.172992     -0.019584     -0.108993
```

The slab's point 2, which is its lowest:

```
       N       E                     dE             d eps       ncg     rms          rms(c)
DAV:   1    -0.109380878314E+04   -0.10938E+04   -0.62953E+02  4104   0.825E+01    0.229E+01
DAV:   2    -0.110208240536E+04   -0.82736E+01   -0.81981E+01  2840   0.197E+01    0.554E+00
DAV:   3    -0.110278443793E+04   -0.70203E+00   -0.67255E+00  4448   0.777E+00    0.526E+00
DAV:   4    -0.110277166424E+04    0.12774E-01   -0.18061E-01  4160   0.149E+00    0.448E+00
DAV:   5    -0.110275852277E+04    0.13141E-01   -0.30488E-02  4296   0.798E-01    0.348E+00
DAV:   6    -0.110275312786E+04    0.53949E-02   -0.66926E-02  3992   0.138E+00    0.111E+00
DAV:   7    -0.110275859803E+04   -0.54702E-02   -0.37333E-02  3752   0.455E-01    0.591E-01
DAV:   8    -0.110275899070E+04   -0.39267E-03   -0.28329E-03  4192   0.192E-01    0.578E-01
DAV:   9    -0.110275743723E+04    0.15535E-02   -0.11893E-03  4072   0.232E-01    0.440E-01
DAV:  10    -0.110275679991E+04    0.63732E-03   -0.40761E-03  4264   0.343E-01    0.199E-01
DAV:  11    -0.110275709049E+04   -0.29058E-03   -0.15802E-03  3104   0.110E-01    0.985E-02
DAV:  12    -0.110275729297E+04   -0.20249E-03   -0.16306E-04  3432   0.583E-02    0.588E-02
DAV:  13    -0.110275756407E+04   -0.27110E-03   -0.69015E-05  2760   0.464E-02    0.214E-02
DAV:  14    -0.110275783158E+04   -0.26751E-03   -0.70757E-05  2728   0.226E-02    0.194E-02
DAV:  15    -0.110275804690E+04   -0.21532E-03   -0.14874E-05  1992   0.188E-02    0.111E-02
DAV:  16    -0.110275822335E+04   -0.17645E-03   -0.16401E-05  2040   0.139E-02    0.799E-03
DAV:  17    -0.110275841202E+04   -0.18867E-03   -0.21068E-05  2072   0.148E-02    0.651E-03
DAV:  18    -0.110275857496E+04   -0.16294E-03   -0.16841E-05  2032   0.175E-02    0.636E-03
DAV:  19    -0.110275881184E+04   -0.23688E-03   -0.80946E-05  2584   0.185E-02    0.660E-03
DAV:  20    -0.110275882256E+04   -0.10719E-04   -0.39425E-06  1928   0.804E-03
   1 F= -.11027588E+04 E0= -.11027588E+04  d E =-.372294E-10

  FREE ENERGIE OF THE ION-ELECTRON SYSTEM (eV)
  ---------------------------------------------------
  free  energy   TOTEN  =     -1102.75882256 eV

  energy  without entropy=    -1102.75882256  energy(sigma->0) =    -1102.75882256

 dipolmoment           0.000000      0.000000      0.135456 electrons x Angstroem

 POSITION                                       TOTAL-FORCE (eV/Angst)
 -----------------------------------------------------------------------------------
      6.48866      2.52485      8.02564        -0.004404     -0.000006     -0.003372
      4.20467     11.37992     10.47954         0.014117     -0.006123     -0.008222
      1.76578      7.49939     10.56178        -0.000426     -0.016470      0.037766
      4.11883      3.69692     10.77264         0.019285     -0.005435      0.017141
      6.51437     12.29656     14.06129        -0.018234     -0.025085     -0.003519
      4.23337      6.27793     17.38760         0.030882      0.063092      0.041285
      1.95236      2.50832     17.52193        -0.014949      0.124882     -0.052049
      4.23337     13.43857     17.65626         0.075059     -0.033812      0.038112
      8.46494      4.06851     10.49414         0.001408      0.038472      0.026384
      6.08783      0.20914     10.61946        -0.019311     -0.039141     -0.008872
      8.46438     11.26975     10.99574        -0.018689     -0.022170     -0.025151
      2.25069      4.94663     14.06129         0.030620     -0.036270      0.046660
      0.00000     13.61041     17.41238        -0.206434     -0.166851     -0.621048
      6.21604      9.85825     17.52193         0.016715     -0.314060      0.113908
      0.00000      6.10610     17.63148        -0.166046      0.009118      0.192136
      2.21961      0.26199     20.49868        -0.009374     -0.032899      0.002692
      0.08140     11.13907      8.66123         0.093993     -0.008446      0.013784
      8.00636     13.57813      9.97107         0.022191     -0.021932      0.002609
      8.09111      1.68175     10.95771         0.001608     -0.008816      0.049758
      0.27481      3.87701     12.97147         0.178227     -0.012417     -0.034518
      0.27481      6.01625     15.15110         0.081364     -0.028538      0.057786
      8.19192      8.47206     16.88142        -0.015161      0.004398     -0.041006
      8.19704     11.27839     18.16770        -0.030782      0.018538     -0.010330
      0.25739     13.73843     19.79761         0.036806      0.025272     -0.069937
      6.16416     12.39651      8.42385        -0.051683      0.074012     -0.012099
      0.32210      1.26654      8.42322         0.059492      0.015839      0.032093
      2.34430     12.52963      8.78681        -0.084419     -0.087101     -0.067316
      0.47327      8.49699      8.42291        -0.075410      0.076241      0.070105
      4.31329      1.31622      9.00049         0.016627      0.064955      0.018123
      6.39835      4.99909      9.07284        -0.001486     -0.036433      0.032890
      2.02720      4.86755      9.05836        -0.023152     -0.003924      0.019242
      2.02231     10.00261     12.08040         0.312346     -0.144905      0.046946
      6.44442     10.02224     12.09423        -0.084418      0.026556     -0.040415
      4.53142     13.56026     12.24691        -0.070667      0.018210      0.241031
      8.16106      6.40892     12.29153        -0.135519      0.145533     -0.092841
      3.93531      6.10162     12.40119        -0.085439      0.071772     -0.010549
      2.28896      2.17085     12.47945        -0.140618      0.024274     -0.014597
      0.30567     13.56040     12.57319        -0.010398     -0.030565     -0.077651
      6.17778      2.45867     12.68224         0.054160     -0.023532     -0.197324
      6.17778      7.43459     15.44033         0.085824      0.048124     -0.087149
      0.30567     11.03272     15.54938         0.045558      0.106576      0.119285
      2.28896      7.72241     15.64312        -0.046005     -0.083767     -0.046744
      3.93531      3.79165     15.72138        -0.035936      0.003038     -0.040671
      8.16106      3.48434     15.83104        -0.027267     -0.054680     -0.006740
      4.53142     11.03287     15.87567         0.041337      0.176308      0.018346
      6.44442     14.57089     16.02834         0.078287      0.082774      0.183180
      2.02231     14.59052     16.04217        -0.021954      0.053893      0.221412
      2.01956      5.18944     19.03526        -0.007302      0.015939     -0.080665
      6.42423      5.15003     18.94989         0.073030     -0.011469     -0.015576
      4.57147      8.74648     19.15354        -0.003718      0.062634     -0.007978
      8.37327      1.66810     19.61293         0.026839     -0.052678     -0.023510
      4.14000      1.39732     19.25746        -0.003291     -0.007077     -0.003690
      2.43762     12.17195     19.69505         0.026017     -0.000756      0.012120
      0.36621      8.82193     19.45351        -0.017821     -0.023873     -0.005771
      6.33387     12.32993     19.80402         0.008604     -0.006800      0.063752
      2.39064      0.35034     22.97926        -0.000083     -0.004419     -0.009238
 -----------------------------------------------------------------------------------
    total drift:                                0.153733     -0.027605      0.049433
```

For each point the relaxation's driver returned the following. Its force is the largest on a free atom, after the crystal's are taken off.

| Point | Energy (eV) | Work added back (eV) | Largest force (eV/Å) | Surface energy (J/m²) | Expected further fall (J/m²) | Electronic cycles |
| --- | --- | --- | --- | --- | --- | --- |
| 1 | −1102.6550 | 0.0246 | 0.513 | 0.2491 | 0.0085 | 5 |
| 2 | −1102.7588 | 0.0238 | 0.139 | 0.2423 | 0.0026 | 20 |

At the lowest point, γ = (E_slab + W − N e_crystal)/2A = (−1102.7588 + (0.0238) − 56 × (−19.75892))/(2 × 124.46) = 0.01512 eV/Å², or 0.242 J/m². PET-MAD gave 0.236. The largest force on a held atom is 0.68 eV/Å. The relaxation ends here, since a further step is expected to gain under 0.004 J/m².

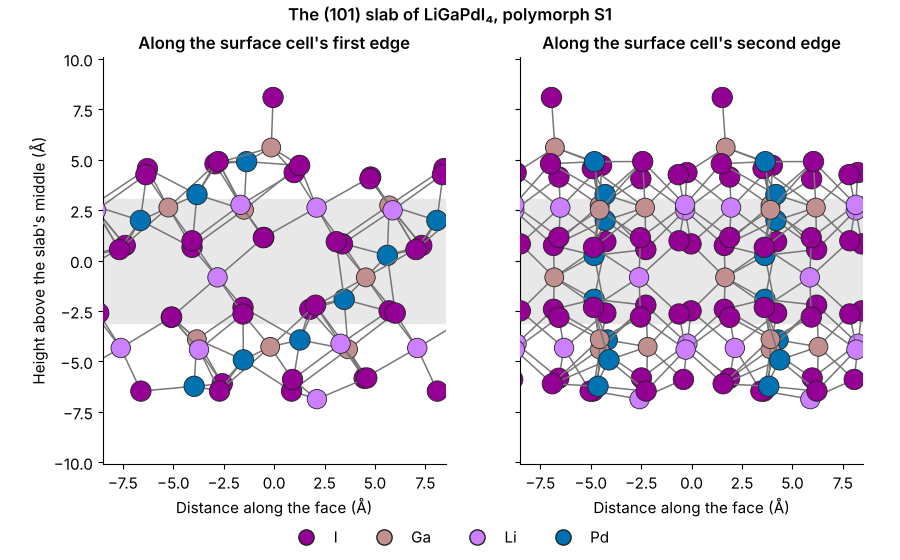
The (101) slab at its lowest point in DFT, seen edge on from two directions, with vacuum above and below. The grey band spans the atoms that were held where the crystal has them.

To test the thickness, the same cut is relaxed in PET-MAD with more repeats and a deeper skin of free atoms, in the cut's own symmetry. It returned:

| Atoms | Thickness (Å) | Energy (eV) | Crystal's energy per atom (eV) | γ (J/m²) |
| --- | --- | --- | --- | --- |
| 56 | 15.50 | −171.6610 | −3.130974 | 0.2364 |
| 84 | 22.42 | −259.6810 | −3.130974 | 0.2137 |
| 112 | 29.35 | −347.4433 | −3.130974 | 0.2076 |

Once relaxed it has I outermost on top and Li and I below. The atom that moved most is I 56, by 2.14 Å. The atoms are numbered in the order of VASP's output. In the table x and y lie in the face and z is the height above the slab's middle, all in Å. The move is from the atom's place in the crystal, and a positive outward move is away from the middle. Neighbours are counted out to the bonds' cutoffs.

| Atom | x | y | z | Move | Outward | Neighbours in the crystal, as cut and relaxed |
| --- | --- | --- | --- | --- | --- | --- |
| Li 1 | 6.489 | 2.525 | −6.866 | 0.888 | −0.886 | 6, 3, 3 |
| Li 2 | 4.205 | 11.380 | −4.412 | 0.228 | −0.013 | 6, 5, 5 |
| Li 3 | 1.766 | 7.499 | −4.330 | 0.222 | +0.039 | 6, 5, 5 |
| Li 4 | 4.119 | 3.697 | −4.119 | 0.146 | −0.038 | 6, 6, 6 |
| Li 5 | 6.514 | 12.297 | −0.830 | held |  | 6, 6, 6 |
| Li 6 | 4.233 | 6.278 | 2.496 | held |  | 6, 6, 6 |
| Li 7 | 1.952 | 2.508 | 2.631 | held |  | 6, 6, 6 |
| Li 8 | 4.233 | 13.439 | 2.765 | held |  | 6, 6, 6 |
| Ga 9 | −0.002 | 4.069 | −4.397 | 0.281 | −0.003 | 8, 8, 7 |
| Ga 10 | 6.088 | 0.209 | −4.272 | 0.217 | −0.019 | 8, 8, 6 |
| Ga 11 | −0.002 | 11.270 | −3.896 | 0.405 | −0.286 | 8, 8, 6 |
| Ga 12 | 2.251 | 4.947 | −0.830 | held |  | 8, 8, 8 |
| Ga 13 | 0.000 | 13.610 | 2.521 | held |  | 8, 8, 7 |
| Ga 14 | 6.216 | 9.858 | 2.631 | held |  | 8, 8, 8 |
| Ga 15 | 0.000 | 6.106 | 2.740 | held |  | 8, 8, 8 |
| Ga 16 | 2.220 | 0.262 | 5.607 | 0.522 | −0.484 | 8, 5, 5 |
| Pd 17 | 0.081 | 11.139 | −6.230 | 0.533 | −0.431 | 6, 4, 4 |
| Pd 18 | 8.006 | 13.578 | −4.920 | 0.295 | −0.011 | 6, 6, 6 |
| Pd 19 | 8.091 | 1.682 | −3.934 | 0.398 | +0.283 | 6, 6, 6 |
| Pd 20 | 0.275 | 3.877 | −1.920 | held |  | 6, 6, 6 |
| Pd 21 | 0.275 | 6.016 | 0.260 | held |  | 6, 6, 6 |
| Pd 22 | 8.192 | 8.472 | 1.990 | held |  | 6, 6, 6 |
| Pd 23 | 8.197 | 11.278 | 3.276 | 0.035 | +0.005 | 6, 6, 6 |
| Pd 24 | 0.257 | 13.738 | 4.906 | 0.104 | −0.095 | 6, 5, 5 |
| I 25 | 6.164 | 12.397 | −6.467 | 0.129 | +0.095 | 5, 5, 4 |
| I 26 | 0.322 | 1.267 | −6.468 | 0.213 | +0.205 | 5, 5, 4 |
| I 27 | 2.344 | 12.530 | −6.105 | 0.110 | −0.065 | 5, 4, 4 |
| I 28 | 8.940 | 8.497 | −6.468 | 0.929 | +0.487 | 5, 3, 2 |
| I 29 | 4.313 | 1.316 | −5.891 | 0.247 | −0.046 | 3, 3, 3 |
| I 30 | 6.398 | 4.999 | −5.818 | 0.258 | +0.034 | 3, 3, 3 |
| I 31 | 2.027 | 4.868 | −5.833 | 0.118 | +0.063 | 3, 3, 3 |
| I 32 | 2.022 | 10.003 | −2.811 | held |  | 3, 3, 3 |
| I 33 | 6.444 | 10.022 | −2.797 | held |  | 3, 3, 3 |
| I 34 | 4.531 | 13.560 | −2.644 | held |  | 3, 3, 3 |
| I 35 | 8.161 | 6.409 | −2.600 | held |  | 5, 5, 5 |
| I 36 | 3.935 | 6.102 | −2.490 | held |  | 3, 3, 3 |
| I 37 | 2.289 | 2.171 | −2.412 | held |  | 5, 5, 4 |
| I 38 | 0.306 | 13.560 | −2.318 | held |  | 5, 5, 4 |
| I 39 | 6.178 | 2.459 | −2.209 | held |  | 5, 5, 5 |
| I 40 | 6.178 | 7.435 | 0.549 | held |  | 5, 5, 5 |
| I 41 | 0.306 | 11.033 | 0.658 | held |  | 5, 5, 5 |
| I 42 | 2.289 | 7.722 | 0.752 | held |  | 5, 5, 5 |
| I 43 | 3.935 | 3.792 | 0.830 | held |  | 3, 3, 3 |
| I 44 | 8.161 | 3.484 | 0.940 | held |  | 5, 5, 5 |
| I 45 | 4.531 | 11.033 | 0.984 | held |  | 3, 3, 3 |
| I 46 | 6.444 | 14.571 | 1.137 | held |  | 3, 3, 3 |
| I 47 | 2.022 | 14.591 | 1.151 | held |  | 3, 3, 3 |
| I 48 | 2.020 | 5.189 | 4.144 | 0.072 | +0.034 | 3, 3, 3 |
| I 49 | 6.424 | 5.150 | 4.059 | 0.069 | −0.066 | 3, 2, 2 |
| I 50 | 4.571 | 8.746 | 4.262 | 0.076 | −0.015 | 3, 2, 2 |
| I 51 | 8.373 | 1.668 | 4.722 | 0.473 | +0.400 | 5, 4, 4 |
| I 52 | 4.140 | 1.397 | 4.366 | 0.275 | −0.065 | 3, 3, 3 |
| I 53 | 2.438 | 12.172 | 4.804 | 0.375 | +0.294 | 5, 5, 4 |
| I 54 | 0.366 | 8.822 | 4.562 | 0.156 | −0.041 | 5, 4, 4 |
| I 55 | 6.334 | 12.330 | 4.913 | 0.259 | +0.200 | 5, 5, 5 |
| I 56 | 2.391 | 15.050 | 8.088 | 2.135 | +0.337 | 3, 1, 1 |

These are the cut slab's bonds that have an atom within 2 Å of the outermost ones, with the same pairs of atoms after relaxing.

| Bond | Count | Mean and range as cut (Å) | Relaxed (Å) |
| --- | --- | --- | --- |
| Ga–I | 10 | 3.042 (2.63 to 3.44) | 3.180 (2.49 to 3.81) |
| Li–I | 10 | 2.987 (2.97 to 3.01) | 2.858 (2.65 to 3.13) |
| Pd–I | 8 | 2.782 (2.69 to 2.94) | 2.784 (2.66 to 3.22) |
| Pd–Ga | 3 | 2.497 (2.50) | 2.443 (2.34 to 2.57) |

No surface stress is taken from this slab, since a held atom is under more than 0.5 eV/Å or has lost a neighbour.

By Tersoff and Hamann's rule, an STM's current follows the density of the states between the Fermi level and the bias, at the tip. The tip is set to follow the density that those states have on average 2.5 Å above the outermost atom, or 8 times their largest near 5 Å if that is more. From VASP's partial densities the program returned:

| States | Window on the slab's zero (eV) | Levels in it | Density followed (e/Å³) | Lowest and highest tip (Å) | Corrugation (Å) |
| --- | --- | --- | --- | --- | --- |
| filled | −1.50 to −0.99 | 8 | 9.77e−07 | −1.85 and 1.94 | at least 3.79 |
| empty | −0.75 to −0.24 | 11 | 1.16e−05 | −1.85 and 3.01 | at least 4.86 |

The tip is kept between −2.0 and 5 Å. An image that rests on few levels depends on the k-mesh. A crystal with a gap would have to be doped, or be a thin film on a conductor, to be imaged.

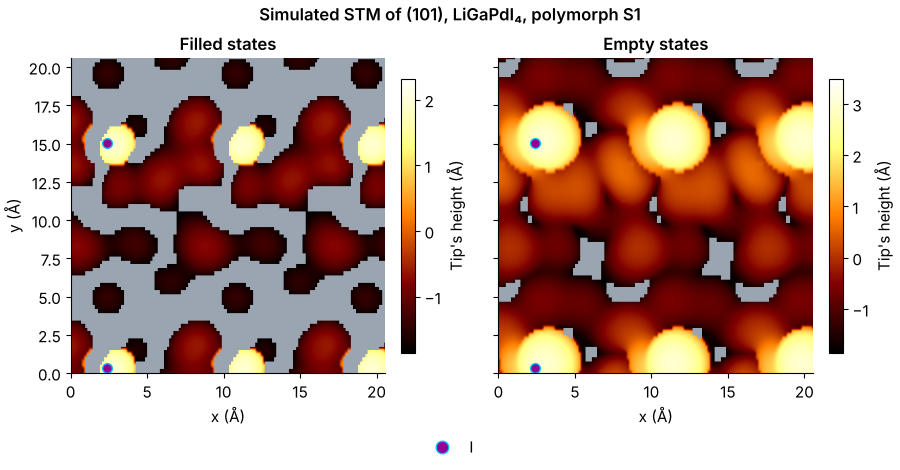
The (101) slab's upper side in a simulated constant-current STM, from its filled and empty states within 0.5 eV of the gap. Heights are from the outermost atom, and the atoms within 1.2 Å of that are marked in the left half. In the grey areas the tip came within 1.5 Å of an atom, or within 0.15 Å of its lowest allowed height, before it reached that current, and gaps of under about 1 Å between such areas are grey too.

#### The (111) face

The slab has 56 atoms in 2 repeats of the crystal, and as cut is 12.0 Å thick between its outermost atoms, with 14.3 Å of vacuum. Its surface cell is 11.974 by 14.700 Å at 66.0°, with an area of 160.75 Å², and its k-mesh is 2×2×1. The cut breaks 2 Ga–I bonds, 2 Pd–I bonds, 9 Li–I bonds and 1 Pd–Ga bond in each surface cell. For speed the projectors are applied in real space, here and in the crystal's run. Its two sides differ, so a dipole correction is applied, and the energy is the mean of the two. The 25 atoms nearest the middle are held.

The crystal itself is calculated first, in a cell with the same surface vectors and a 2×2×5 mesh, so that errors of the mesh cancel. VASP printed:

```
  FREE ENERGIE OF THE ION-ELECTRON SYSTEM (eV)
  ---------------------------------------------------
  free  energy   TOTEN  =      -553.24978252 eV

  energy  without entropy=     -553.24978252  energy(sigma->0) =     -553.24978252

 POSITION                                       TOTAL-FORCE (eV/Angst)
 -----------------------------------------------------------------------------------
      7.59980      4.65860      3.49264         0.008418     -0.003754      0.007535
      4.37397      7.34752      4.83230        -0.008418     -0.003754      0.007535
      1.61291      0.73842      4.62430         0.008418      0.003754     -0.007535
      4.37397     11.47496      3.28463        -0.008418      0.003754     -0.007535
     10.38229      1.97923      2.13379        -0.011702     -0.005218      0.010474
     13.56525      8.77648      1.96416         0.011702      0.005218     -0.010474
      7.57837     12.71577      0.79413         0.011702     -0.005218      0.010474
     10.38229      6.08755      0.62449        -0.011702      0.005218     -0.010474
     12.36241      9.41124      4.05847         0.050517      0.000000     -0.000000
     11.97377      6.89563      2.37094         0.000000      0.022527     -0.045216
     11.97377      1.17115      0.38734         0.000000     -0.022527      0.045216
     11.58512      4.03339      1.37914        -0.050517      0.000000     -0.000000
      7.76109      5.97032      0.83287         0.014497      0.004353      0.008072
     10.19956     12.81151      0.57504        -0.014497      0.009066     -0.001387
     -1.35269      0.79960      4.47458         0.005284      0.013174     -0.009633
      7.33958      7.26485      4.97131        -0.005284      0.000245      0.016318
     10.57138      4.71728      3.76964         0.012370     -0.013659      0.020737
     10.13909      8.84973      2.21191        -0.024652     -0.008182      0.009744
     13.37616     11.73142      3.16464        -0.012370      0.008328     -0.023393
      1.83468      2.22112      2.04305         0.024652      0.002851     -0.012400
      4.21268      8.68074      2.18324        -0.014497     -0.009066      0.001387
      7.76109      2.09646      1.92541         0.014497     -0.004353     -0.008072
      4.63419      4.59742      3.64236         0.005284     -0.013174      0.009633
      7.33958     11.55763      3.14562        -0.005284     -0.000245     -0.016318
     13.80845      5.84566      0.71524         0.024652     -0.002851      0.012400
      4.58449      0.67974      4.34730         0.012370      0.013659     -0.020737
      1.40239      7.09106      4.95229        -0.012370     -0.008328      0.023393
     16.12597     12.64252      0.54637        -0.024652      0.008182     -0.009744
 -----------------------------------------------------------------------------------
    total drift:                               -0.000421     -0.000373     -0.000249
```

Its 28 atoms have −553.2498 eV, or −19.75892 eV each, and its largest force is 0.051 eV/Å. Those leftover forces are taken off the slab's, and the work that they do is added back to its energy, so that only the face moves the atoms.

The slab's point 1:

```
       N       E                     dE             d eps       ncg     rms          rms(c)
DAV:   1    -0.110098020176E+04   -0.11010E+04   -0.14786E-01  4380   0.181E+00    0.306E+00
DAV:   2    -0.110096635832E+04    0.13843E-01   -0.13347E-01  3705   0.162E+00    0.260E+00
DAV:   3    -0.110096519270E+04    0.11656E-02   -0.43432E-02  3975   0.598E-01    0.225E+00
DAV:   4    -0.110096292110E+04    0.22716E-02   -0.15505E-02  4230   0.714E-01    0.339E-01
DAV:   5    -0.110096206964E+04    0.85146E-03   -0.41161E-03  3810   0.503E-01    0.339E-01
DAV:   6    -0.110096176519E+04    0.30445E-03   -0.19931E-03  4665   0.129E-01    0.194E-01
DAV:   7    -0.110096149030E+04    0.27489E-03   -0.34273E-04  4050   0.106E-01    0.113E-01
DAV:   8    -0.110096149455E+04   -0.42492E-05   -0.19095E-04  3885   0.785E-02    0.454E-02
DAV:   9    -0.110096144750E+04    0.47054E-04   -0.57434E-05  2475   0.225E-02    0.242E-02
DAV:  10    -0.110096146037E+04   -0.12868E-04   -0.16353E-05  2160   0.231E-02
   1 F= -.11009615E+04 E0= -.11009614E+04  d E =-.331346E-04

  FREE ENERGIE OF THE ION-ELECTRON SYSTEM (eV)
  ---------------------------------------------------
  free  energy   TOTEN  =     -1100.96146037 eV

  energy  without entropy=    -1100.96142723  energy(sigma->0) =    -1100.96144380

 dipolmoment           0.000000      0.000000      0.077854 electrons x Angstroem

 POSITION                                       TOTAL-FORCE (eV/Angst)
 -----------------------------------------------------------------------------------
      6.92738      4.76054      8.15077         0.023765     -0.014030     -0.097612
      2.10942      1.05445      9.21080         0.011529      0.042449     -0.054320
      4.11561      7.55306      9.03806        -0.050174     -0.020375     -0.087192
     10.36085      8.80520     12.61864        -0.028115      0.027124     -0.051867
      1.61291      1.98884     12.82665         0.013950     -0.044472     -0.027236
     13.58668     11.49413     13.95831         0.013704      0.006931      0.107033
     10.36085      4.67776     14.16631        -0.145192      0.120172     -0.096358
      4.70465      6.50138     17.76466        -0.038279     -0.028405      0.025112
      4.22530      3.63846     10.04572        -0.099877      0.004981     -0.193673
     13.80851     10.43159     10.39545        -0.227586     -0.153902     -0.467116
      7.57837      6.10672     11.29816         0.088145      0.097193      0.228187
     10.38229     12.73493     11.46780         0.042615     -0.171098     -0.068944
     10.38229      0.74803     15.31715        -0.271161     -0.555407     -0.083155
      7.58420      7.43313     15.52398         0.073620     -0.016336      0.053377
     13.20773      3.35188     16.53104        -0.002024      0.089293     -0.106901
     16.30901     10.10207     16.81948        -0.084346     -0.071749      0.057384
     12.47715      9.82856      8.51266         0.289752     -0.048425      0.086786
     11.89767     12.18937      9.64864        -0.364810      0.182020      0.494356
      5.28384      1.47130     10.56652        -0.166015     -0.000052     -0.167668
      5.98688      4.22587     11.70495         0.330746      0.087743     -0.251531
      6.37553      6.74148     13.39248         0.245347      0.017703      0.068725
      5.98688      9.25710     15.08000        -0.175685      0.117098      0.068461
      5.58693     12.11099     16.07304        -0.012052     -0.014240     -0.000374
     11.96388      1.40200     17.08480        -0.106983     -0.034160     -0.055122
     13.67867     11.82839      7.30304         0.070237      0.182681     -0.055013
      4.32544      4.71100      7.59995         0.060749     -0.026403      0.110071
      4.49493      0.76656      8.08863         0.115003      0.017268      0.123294
     13.54426      7.48751      8.07834         0.193937     -0.354080      0.052280
      7.30688      7.29717      8.92792         0.010865     -0.022354      0.092999
     10.14071     10.00710      9.78631        -0.105700      0.323180      0.157915
     16.34630     10.17831      9.96831         0.072623     -0.029960      0.018217
      7.88043      3.14040     10.00576        -0.131384     -0.012527      0.100733
     13.52075      3.49314     10.24520        -0.012832      0.008910      0.033241
      7.76109     12.85216     11.25942        -0.388853     -0.049283      0.193318
     13.80845     12.97683     11.37705         0.230925     -0.033015      0.152939
     10.19956      6.01098     11.51725        -0.049964      0.020111     -0.135220
      4.15220      6.17996     11.54592        -0.217373      0.027111      0.052066
     13.32646      8.88787     12.47963         0.020854      0.069130     -0.125452
      7.38928      9.06166     12.49865         0.077765     -0.083235     -0.076281
     10.62107      1.92766     12.97637         0.122322      0.123889      0.217451
      4.58449      2.04751     13.10364         0.001250     -0.038244     -0.165197
     16.55826     11.43545     13.68131         0.059697      0.120157      0.003291
     10.62107     11.55531     13.80859         0.006985      0.028591     -0.053537
      7.38928      4.42130     14.28630         0.060820     -0.015872      0.001656
     13.32646      4.59509     14.30532         0.006993      0.174948     -0.003624
      4.15220      7.30300     15.23904        -0.106301     -0.067795     -0.172709
     10.19956      7.47199     15.26770         0.151981     -0.054502     -0.010342
      1.83468      0.50614     15.40790         0.295447      0.094069      0.012133
      7.85666      0.81898     15.64009         0.018696      0.017246      0.026214
     13.72821     10.24118     16.49292         0.027618      0.018793      0.037749
      7.83923     10.27008     16.71572        -0.030471     -0.000281      0.012323
      3.21853      3.94564     18.00191        -0.005810     -0.072178      0.052554
     10.78374      3.71891     17.70025         0.040765      0.013344     -0.101345
      7.40748      6.17029     17.79906        -0.001790     -0.018962      0.041076
     16.91117     12.75844     18.61187         0.023996      0.039707      0.000958
      4.43743      8.86417     19.10331         0.020076     -0.020499      0.025889
 -----------------------------------------------------------------------------------
    total drift:                                0.108200     -0.040040     -0.197608
```

The slab's point 2, which is its lowest:

```
       N       E                     dE             d eps       ncg     rms          rms(c)
DAV:   1    -0.108655014517E+04   -0.10866E+04   -0.90982E+02  4200   0.108E+02    0.317E+01
DAV:   2    -0.110024005024E+04   -0.13690E+02   -0.13919E+02  3150   0.226E+01    0.793E+00
DAV:   3    -0.110114686159E+04   -0.90681E+00   -0.94285E+00  4065   0.797E+00    0.768E+00
DAV:   4    -0.110115596023E+04   -0.90986E-02   -0.98439E-01  4665   0.297E+00    0.678E+00
DAV:   5    -0.110114484759E+04    0.11113E-01   -0.44826E-02  4005   0.741E-01    0.613E+00
DAV:   6    -0.110111218192E+04    0.32666E-01   -0.14251E-01  4125   0.219E+00    0.238E+00
DAV:   7    -0.110112796080E+04   -0.15779E-01   -0.11964E-01  4395   0.101E+00    0.804E-01
DAV:   8    -0.110112743994E+04    0.52086E-03   -0.13902E-02  3615   0.344E-01    0.781E-01
DAV:   9    -0.110112541555E+04    0.20244E-02   -0.22904E-03  4680   0.227E-01    0.644E-01
DAV:  10    -0.110112247388E+04    0.29417E-02   -0.61123E-03  4230   0.432E-01    0.344E-01
DAV:  11    -0.110112276398E+04   -0.29009E-03   -0.41320E-03  4095   0.178E-01    0.183E-01
DAV:  12    -0.110112293034E+04   -0.16636E-03   -0.53464E-04  4230   0.828E-02    0.148E-01
DAV:  13    -0.110112302799E+04   -0.97649E-04   -0.75667E-05  3210   0.375E-02    0.133E-01
DAV:  14    -0.110112351598E+04   -0.48799E-03   -0.20909E-04  3450   0.540E-02    0.731E-02
DAV:  15    -0.110112399288E+04   -0.47690E-03   -0.17116E-04  3615   0.455E-02    0.932E-02
DAV:  16    -0.110112422040E+04   -0.22752E-03   -0.45830E-05  2595   0.381E-02    0.378E-02
DAV:  17    -0.110112443780E+04   -0.21740E-03   -0.32660E-05  2310   0.234E-02    0.184E-02
DAV:  18    -0.110112469732E+04   -0.25952E-03   -0.28840E-05  2250   0.161E-02    0.150E-02
DAV:  19    -0.110112501672E+04   -0.31939E-03   -0.31172E-05  2310   0.159E-02    0.943E-03
DAV:  20    -0.110112525192E+04   -0.23521E-03   -0.17208E-05  2100   0.118E-02    0.952E-03
DAV:  21    -0.110112546336E+04   -0.21143E-03   -0.23232E-05  2265   0.125E-02    0.573E-03
DAV:  22    -0.110112567188E+04   -0.20852E-03   -0.48650E-05  2595   0.132E-02    0.710E-03
DAV:  23    -0.110112571835E+04   -0.46466E-04   -0.50166E-06  2115   0.800E-03    0.727E-03
DAV:  24    -0.110112575840E+04   -0.40056E-04   -0.30530E-06  1845   0.763E-03    0.345E-03
DAV:  25    -0.110112578265E+04   -0.24249E-04   -0.30254E-06  1995   0.630E-03    0.265E-03
DAV:  26    -0.110112580547E+04   -0.22817E-04   -0.22865E-06  1815   0.708E-03    0.225E-03
DAV:  27    -0.110112582934E+04   -0.23869E-04   -0.22632E-06  1875   0.610E-03    0.320E-03
DAV:  28    -0.110112583655E+04   -0.72146E-05   -0.19848E-06  1830   0.657E-03
   1 F= -.11011258E+04 E0= -.11011258E+04  d E =-.685188E-08

  FREE ENERGIE OF THE ION-ELECTRON SYSTEM (eV)
  ---------------------------------------------------
  free  energy   TOTEN  =     -1101.12583655 eV

  energy  without entropy=    -1101.12583654  energy(sigma->0) =    -1101.12583655

 dipolmoment           0.000000      0.000000      0.165390 electrons x Angstroem

 POSITION                                       TOTAL-FORCE (eV/Angst)
 -----------------------------------------------------------------------------------
      7.05100      4.75019      8.05049         0.028021      0.024800      0.023621
      2.10748      1.07502      9.19790         0.006571     -0.013016     -0.002938
      4.09099      7.51017      8.95941         0.002769     -0.017048     -0.000388
     10.36085      8.80520     12.61864        -0.010360      0.047584     -0.074692
      1.61291      1.98884     12.82665         0.024027     -0.060369     -0.039277
     13.58668     11.49413     13.95831         0.015914     -0.004198      0.091253
     10.36085      4.67776     14.16631        -0.142516      0.108591     -0.070307
      4.66318      6.42445     17.77650        -0.006569     -0.012124     -0.004252
      4.19814      3.67239     10.01845         0.000978      0.012847      0.051004
     13.82015     10.38319     10.32165        -0.038918     -0.033536      0.014454
      7.57837      6.10672     11.29816         0.096354      0.068353      0.266733
     10.38229     12.73493     11.46780        -0.233765     -0.142865      0.244203
     10.38229      0.74803     15.31715        -0.326751     -0.619109     -0.144321
      7.58742      7.42713     15.54238         0.027784     -0.004038      0.006672
     13.20914      3.31651     16.48789         0.000899      0.002619     -0.001123
     16.29752     10.05670     16.83641         0.001223      0.001950      0.031504
     12.56927      9.78251      8.45431         0.069782      0.068954     -0.062800
     11.88551     12.19017      9.71985         0.144206     -0.047948     -0.056375
      5.22202      1.49806     10.53670         0.000614      0.065225      0.041974
      5.98688      4.22587     11.70495         0.175803      0.079311     -0.218665
      6.37553      6.74148     13.39248         0.265716      0.026306      0.094409
      5.98688      9.25710     15.08000        -0.146526      0.072636      0.101888
      5.57154     12.08732     16.08736        -0.044608     -0.010517      0.003118
     11.93581      1.38589     17.07800         0.001062      0.020718     -0.027393
     13.66470     11.95475      7.37089        -0.069671     -0.040107      0.021093
      4.41703      4.73028      7.59763        -0.034548     -0.045991     -0.024145
      4.49742      0.78585      8.09088        -0.005258      0.059538     -0.072491
     13.48135      7.30270      8.27834        -0.057855      0.031631      0.068639
      7.35890      7.28700      8.93797        -0.035962     -0.015282      0.053232
     10.11884     10.13848      9.73608        -0.125131     -0.065935      0.002579
     16.37503     10.12730      9.96232         0.029973     -0.022963      0.012743
      7.81936      3.12894     10.01672         0.038692      0.023894      0.005128
     13.49921      3.50886     10.23519         0.065772      0.021291     -0.002706
      7.76109     12.85216     11.25942        -0.382224      0.048049      0.194436
     13.80845     12.97683     11.37705         0.282258     -0.086036      0.159668
     10.19956      6.01098     11.51725        -0.040149      0.004415     -0.125538
      4.15220      6.17996     11.54592        -0.210991      0.004576     -0.008778
     13.32646      8.88787     12.47963         0.018003      0.139474     -0.198890
      7.38928      9.06166     12.49865         0.099763     -0.076425     -0.061408
     10.62107      1.92766     12.97637         0.129942      0.115195      0.222052
      4.58449      2.04751     13.10364         0.008451     -0.015268     -0.238041
     16.55826     11.43545     13.68131         0.057587      0.123787      0.041540
     10.62107     11.55531     13.80859        -0.012216      0.033752     -0.022289
      7.38928      4.42130     14.28630         0.046859      0.001376     -0.008849
     13.32646      4.59509     14.30532         0.091493      0.233776     -0.123547
      4.15220      7.30300     15.23904        -0.131694     -0.089284     -0.136025
     10.19956      7.47199     15.26770         0.133939     -0.034333      0.008748
      1.83468      0.50614     15.40790         0.286959      0.083271      0.028518
      7.86105      0.83235     15.65778         0.014987     -0.020208      0.041966
     13.72596     10.25852     16.53497         0.023692     -0.016675     -0.019166
      7.81098     10.25429     16.75508         0.027905      0.011840     -0.033607
      3.17177      3.85070     18.04930         0.000187      0.003675     -0.008859
     10.74116      3.73614     17.53007        -0.070419      0.014599     -0.030033
      7.39501      6.15251     17.81686        -0.047530     -0.018634     -0.006154
     16.91825     12.76349     18.62516        -0.031301     -0.020164     -0.028150
      4.44453      8.81185     19.11716        -0.013224     -0.021958      0.020031
 -----------------------------------------------------------------------------------
    total drift:                               -0.228006     -0.211655     -0.208707
```

For each point the relaxation's driver returned the following. Its force is the largest on a free atom, after the crystal's are taken off.

| Point | Energy (eV) | Work added back (eV) | Largest force (eV/Å) | Surface energy (J/m²) | Expected further fall (J/m²) | Electronic cycles |
| --- | --- | --- | --- | --- | --- | --- |
| 1 | −1100.9614 | 0.0070 | 0.615 | 0.2763 | 0.0086 | 10 |
| 2 | −1101.1258 | 0.0092 | 0.178 | 0.2682 | 0.0015 | 28 |

At the lowest point, γ = (E_slab + W − N e_crystal)/2A = (−1101.1258 + (0.0092) − 56 × (−19.75892))/(2 × 160.75) = 0.01674 eV/Å², or 0.268 J/m². PET-MAD gave 0.267. The largest force on a held atom is 0.71 eV/Å. The relaxation ends here, since a further step is expected to gain under 0.004 J/m².

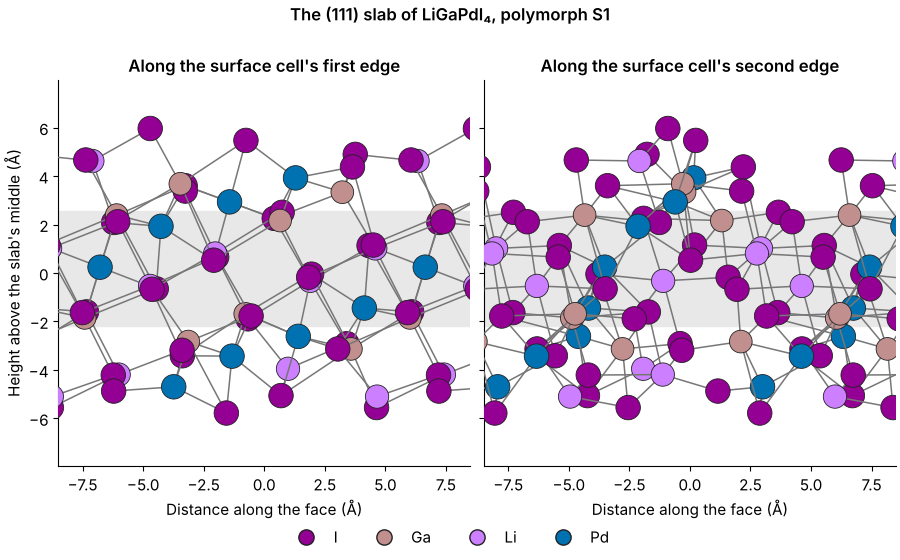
The (111) slab at its lowest point in DFT, seen edge on from two directions, with vacuum above and below. The grey band spans the atoms that were held where the crystal has them.

To test the thickness, the same cut is relaxed in PET-MAD with more repeats and a deeper skin of free atoms, in the cut's own symmetry. It returned:

| Atoms | Thickness (Å) | Energy (eV) | Crystal's energy per atom (eV) | γ (J/m²) |
| --- | --- | --- | --- | --- |
| 56 | 12.03 | −169.9806 | −3.131022 | 0.2669 |
| 84 | 17.39 | −258.3343 | −3.131022 | 0.2328 |
| 112 | 22.74 | −346.1310 | −3.131022 | 0.2264 |

Once relaxed it has I outermost. The atom that moved most is I 52, by 1.65 Å. The atoms are numbered in the order of VASP's output. In the table x and y lie in the face and z is the height above the slab's middle, all in Å. The move is from the atom's place in the crystal, and a positive outward move is away from the middle. Neighbours are counted out to the bonds' cutoffs.

| Atom | x | y | z | Move | Outward | Neighbours in the crystal, as cut and relaxed |
| --- | --- | --- | --- | --- | --- | --- |
| Li 1 | 7.051 | 4.750 | −5.103 | 0.806 | −0.582 | 6, 3, 3 |
| Li 2 | 2.107 | 1.075 | −3.956 | 0.846 | −0.598 | 6, 3, 3 |
| Li 3 | 4.091 | 7.510 | −4.194 | 0.360 | −0.152 | 6, 5, 5 |
| Li 4 | 10.361 | 8.805 | −0.535 | held |  | 6, 6, 6 |
| Li 5 | 1.613 | 1.989 | −0.327 | held |  | 6, 6, 6 |
| Li 6 | 13.587 | 11.494 | 0.805 | held |  | 6, 6, 6 |
| Li 7 | 10.361 | 4.678 | 1.013 | held |  | 6, 6, 6 |
| Li 8 | 4.663 | 6.424 | 4.623 | 0.456 | −0.201 | 6, 4, 4 |
| Ga 9 | 4.198 | 3.672 | −3.135 | 0.328 | −0.060 | 8, 8, 7 |
| Ga 10 | 13.820 | 10.383 | −2.832 | 0.465 | −0.194 | 8, 8, 6 |
| Ga 11 | 7.578 | 6.107 | −1.855 | held |  | 8, 8, 8 |
| Ga 12 | 10.382 | 12.735 | −1.686 | held |  | 8, 8, 7 |
| Ga 13 | 10.382 | 0.748 | 2.164 | held |  | 8, 8, 6 |
| Ga 14 | 7.587 | 7.427 | 2.389 | 0.076 | +0.056 | 8, 8, 8 |
| Ga 15 | 1.235 | 3.317 | 3.334 | 0.412 | −0.169 | 8, 5, 5 |
| Ga 16 | 16.298 | 10.057 | 3.683 | 0.073 | +0.010 | 8, 8, 8 |
| Pd 17 | 12.569 | 9.783 | −4.699 | 0.598 | −0.420 | 6, 4, 4 |
| Pd 18 | 11.886 | 12.190 | −3.434 | 0.278 | +0.001 | 6, 6, 6 |
| Pd 19 | 5.222 | 1.498 | −2.617 | 0.437 | +0.176 | 6, 6, 6 |
| Pd 20 | 5.987 | 4.226 | −1.449 | held |  | 6, 6, 6 |
| Pd 21 | 6.376 | 6.741 | 0.239 | held |  | 6, 6, 6 |
| Pd 22 | 5.987 | 9.257 | 1.926 | held |  | 6, 6, 6 |
| Pd 23 | 5.572 | 12.087 | 2.934 | 0.044 | +0.016 | 6, 6, 6 |
| Pd 24 | 11.936 | 1.386 | 3.924 | 0.175 | +0.014 | 6, 5, 5 |
| I 25 | 13.665 | 11.955 | −5.783 | 0.432 | −0.231 | 5, 3, 3 |
| I 26 | 4.417 | 4.730 | −5.556 | 0.255 | +0.020 | 3, 3, 3 |
| I 27 | 4.497 | 0.786 | −5.063 | 0.269 | +0.232 | 5, 5, 4 |
| I 28 | 13.481 | 7.303 | −4.875 | 0.691 | +0.649 | 5, 3, 2 |
| I 29 | 7.359 | 7.287 | −4.216 | 0.031 | +0.009 | 3, 3, 3 |
| I 30 | 10.119 | 10.138 | −3.418 | 0.221 | +0.144 | 5, 5, 4 |
| I 31 | 16.375 | 10.127 | −3.191 | 0.196 | −0.053 | 3, 2, 2 |
| I 32 | 7.819 | 3.129 | −3.137 | 0.057 | +0.033 | 5, 5, 4 |
| I 33 | 1.525 | 3.509 | −2.918 | 0.332 | −0.068 | 3, 3, 3 |
| I 34 | 7.761 | 12.852 | −1.894 | held |  | 3, 3, 3 |
| I 35 | 13.808 | 12.977 | −1.777 | held |  | 5, 5, 5 |
| I 36 | 10.200 | 6.011 | −1.636 | held |  | 3, 3, 3 |
| I 37 | 4.152 | 6.180 | −1.608 | held |  | 5, 5, 5 |
| I 38 | 13.326 | 8.888 | −0.674 | held |  | 3, 3, 3 |
| I 39 | 7.389 | 9.062 | −0.655 | held |  | 5, 5, 5 |
| I 40 | 10.621 | 1.928 | −0.177 | held |  | 3, 3, 3 |
| I 41 | 4.584 | 2.048 | −0.050 | held |  | 5, 5, 5 |
| I 42 | 16.558 | 11.435 | 0.528 | held |  | 5, 5, 5 |
| I 43 | 10.621 | 11.555 | 0.655 | held |  | 3, 3, 3 |
| I 44 | 7.389 | 4.421 | 1.133 | held |  | 5, 5, 5 |
| I 45 | 13.326 | 4.595 | 1.152 | held |  | 3, 3, 3 |
| I 46 | 4.152 | 7.303 | 2.085 | held |  | 5, 5, 5 |
| I 47 | 10.200 | 7.472 | 2.114 | held |  | 3, 3, 3 |
| I 48 | 1.835 | 0.506 | 2.254 | held |  | 5, 5, 5 |
| I 49 | 7.861 | 0.832 | 2.504 | 0.261 | +0.132 | 3, 2, 2 |
| I 50 | 13.726 | 10.259 | 3.381 | 0.115 | −0.083 | 3, 2, 2 |
| I 51 | 7.811 | 10.254 | 3.601 | 0.057 | +0.019 | 5, 4, 4 |
| I 52 | 3.172 | 3.851 | 4.896 | 1.649 | +1.173 | 3, 2, 2 |
| I 53 | 10.741 | 3.736 | 4.376 | 0.897 | +0.626 | 5, 4, 3 |
| I 54 | 7.395 | 6.153 | 4.663 | 0.089 | −0.021 | 3, 2, 2 |
| I 55 | 16.918 | 12.763 | 5.472 | 0.397 | +0.163 | 5, 4, 3 |
| I 56 | 4.445 | 8.812 | 5.964 | 0.210 | −0.050 | 3, 2, 2 |

These are the cut slab's bonds that have an atom within 2 Å of the outermost ones, with the same pairs of atoms after relaxing.

| Bond | Count | Mean and range as cut (Å) | Relaxed (Å) |
| --- | --- | --- | --- |
| Ga–I | 13 | 3.053 (2.63 to 3.44) | 3.129 (2.54 to 3.74) |
| Li–I | 16 | 2.990 (2.97 to 3.01) | 2.849 (2.65 to 3.51) |
| Pd–I | 9 | 2.800 (2.69 to 2.94) | 2.754 (2.65 to 2.96) |
| Pd–Ga | 1 | 2.497 (2.50) | 2.326 (2.33) |

No surface stress is taken from this slab, since a held atom is under more than 0.5 eV/Å or has lost a neighbour.

By Tersoff and Hamann's rule, an STM's current follows the density of the states between the Fermi level and the bias, at the tip. The tip is set to follow the density that those states have on average 2.5 Å above the outermost atom, or 8 times their largest near 5 Å if that is more. From VASP's partial densities the program returned:

| States | Window on the slab's zero (eV) | Levels in it | Density followed (e/Å³) | Lowest and highest tip (Å) | Corrugation (Å) |
| --- | --- | --- | --- | --- | --- |
| filled | −1.80 to −1.29 | 8 | 1.45e−06 | −1.85 and 2.87 | at least 4.72 |
| empty | −1.08 to −0.57 | 12 | 6.13e−06 | −1.79 and 3.54 | at least 5.33 |

The tip is kept between −2.0 and 5 Å. An image that rests on few levels depends on the k-mesh. A crystal with a gap would have to be doped, or be a thin film on a conductor, to be imaged.

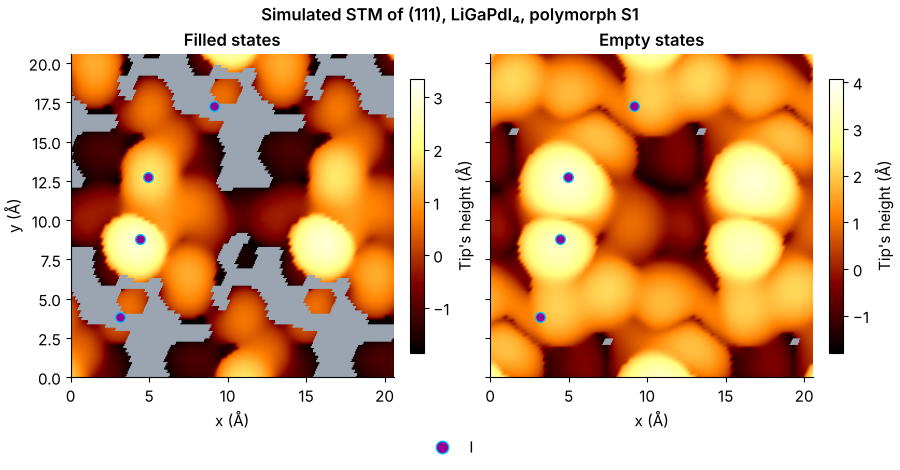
The (111) slab's upper side in a simulated constant-current STM, from its filled and empty states within 0.5 eV of the gap. Heights are from the outermost atom, and the atoms within 1.2 Å of that are marked in the left half. In the grey areas the tip came within 1.5 Å of an atom, or within 0.15 Å of its lowest allowed height, before it reached that current, and gaps of under about 1 Å between such areas are grey too.

### What the slabs give

| Face | DFT (J/m²) | PET-MAD (J/m²) | Ratio | 2γ in DFT (meV/Å²) |
| --- | --- | --- | --- | --- |
| (100) | 0.201 | 0.218 | 0.92 | 25.1 |
| (101) | 0.242 | 0.236 | 1.03 | 30.2 |
| (111) | 0.268 | 0.267 | 1.01 | 33.5 |

The errors of (100) in J/m² are 0.001 for further relaxation, 0.006 for the thickness and 0.000 for the mesh, which combine as √(0.001² + 0.006² + 0.000²) = 0.006. The errors of (101) in J/m² are 0.003 for further relaxation, 0.029 for the thickness and 0.000 for the mesh, which combine as √(0.003² + 0.029² + 0.000²) = 0.029. The errors of (111) in J/m² are 0.001 for further relaxation, 0.041 for the thickness and 0.000 for the mesh, which combine as √(0.001² + 0.041² + 0.000²) = 0.041. The mesh's was found on (100), and is taken for every face. The error bars cover further relaxation, the thickness and the mesh. They don't cover the functional's own error.

The least work that parts the crystal along (100) is that of making two faces, 2γ = 0.403 J/m². A real crack takes more.

### Result

Of the 3 faces calculated in r²SCAN+rVV10, the lowest is (100) at 0.20 ± 0.01 J/m², with I and Li outermost. Its cut breaks 6 Li–I bonds in each surface cell. Making two such faces takes 2γ = 0.40 J/m², or 25 meV/Å². Next come (101) at 0.24 ± 0.03 and (111) at 0.27 ± 0.04 J/m². PET-MAD gives 0.22, 0.24 and 0.27 for these. The error bars cover further relaxation, the thickness and the mesh. They don't cover the functional's own error. In PET-MAD the 10 faces run from 0.22 to 0.32 J/m².

By PET-MAD's energies the equilibrium crystal has the most area on (101) (44% of its area), (100) (29%) and (111) (12%), with a mean of 0.24 J/m².

### Limits

The faces are clean, in vacuum and at 0 K, and have the crystal's own composition. A rearrangement that one shake missed, a reconstruction in a larger cell, another termination or adsorbed molecules could lower them. The relaxation of (111) ended with forces of up to 0.18 eV/Å. Its next step was expected to gain 0.001 J/m², and later ones could gain more. The two sides of (101) differ, so its energy is their mean. The two sides of (111) differ, so its energy is their mean. In PET-MAD an atom moves over 2 Å on (201) and (102), which may be a reaction. DFT didn't check that, and the ranking depends on it.

## Band edges against the vacuum of LiGaPdI₄, polymorph S1

### Set-up

The slabs are cut from polymorph S1, as DFT relaxed it. The slabs are those of the surface energies, with the same indices.

A crystal's levels have no zero of their own, so a slab ties them to the vacuum. A thin slab's own levels are moved by its faces and by confinement, so the crystal's edges are carried into it instead, by the potential at the cores of the atoms in its middle. The ionisation energy runs from the valence top to the vacuum, and the electron affinity from the conduction bottom. Both depend on the face, through its dipole.

### The crystal

In r²SCAN+rVV10 on a 3×3×2 mesh, VASP printed the potential at each atom's core, and the levels at the k-points of the two edges:

```
 average (electrostatic) potential at core
       1 -42.6975       2 -42.6984       3 -42.6984       4 -42.6975       5-117.9936
       6-117.9936       7-117.9936       8-117.9936       9 -98.9263      10 -98.9263
      11 -98.9263      12 -98.9263      13 -97.0663      14 -97.0663      15 -97.0663
      16 -97.0663      17 -97.1625      18 -97.1625      19 -97.1625      20 -97.1625
      21 -97.0663      22 -97.0663      23 -97.0663      24 -97.0663      25 -97.1625
      26 -97.1625      27 -97.1625      28 -97.1625

 k-point     1 :       0.0000    0.0000    0.0000
  band No.  band energies     occupation 
    122       3.0072      2.00000
    123       3.1725      2.00000
    124       3.3366      2.00000
    125       4.1305      0.00000
    126       4.5403      0.00000
    127       4.6215      0.00000
```

The highest filled level is 3.337 eV and the lowest empty one 4.130, on the crystal's own zero. The band structure of this state, which has more k-points and is given with its DFT results, found its top 0.000 eV above the mesh's, so at 3.337 eV, and a gap of 0.794.

### The (100) face

The slab has 56 atoms in 2 repeats of the crystal, and as cut is 16.9 Å thick. No thicker one was run in DFT.

This is VASP's electrostatic energy of an electron, averaged over planes, on the slab's own zero. Each pair is a height above the slab's middle in Å and the energy in eV.

```
−15.11 4.668; −14.61 4.668; −14.11 4.668; −13.61 4.667; −13.11 4.667; −12.61 4.667; −12.11 4.666; −11.61 4.665; −11.11 4.663; −10.61 4.654; −10.11 4.612; −9.61 4.427; −9.11 3.586; −8.61 0.706; −8.11 −0.809; −7.61 0.329; −7.11 −0.967; −6.61 −6.156; −6.11 −5.729; −5.61 −0.813; −5.11 −2.036; −4.61 −9.390; −4.11 −12.251; −3.61 −5.517; −3.11 −0.054; −2.61 −3.176; −2.11 −7.040; −1.61 −3.953; −1.11 0.485; −0.61 −1.720; −0.11 −4.970; 0.39 −3.426; 0.89 0.048; 1.39 −1.396; 1.89 −6.557; 2.39 −5.483; 2.89 −0.351; 3.39 −2.456; 3.89 −10.100; 4.39 −11.924; 4.89 −4.816; 5.39 −0.171; 5.89 −3.639; 6.39 −6.904; 6.89 −3.400; 7.39 0.608; 7.89 −0.558; 8.39 −0.285; 8.89 2.473; 9.39 4.217; 9.89 4.564; 10.39 4.643; 10.89 4.660; 11.39 4.665; 11.89 4.666; 12.39 4.667; 12.89 4.667; 13.39 4.667; 13.89 4.668; 14.39 4.668; 14.89 4.668
```

The vacuum level, read 1.5 Å from the cell's edge, is 4.668 eV. It changes by 0.001 eV over the next 0.7 Å inward.

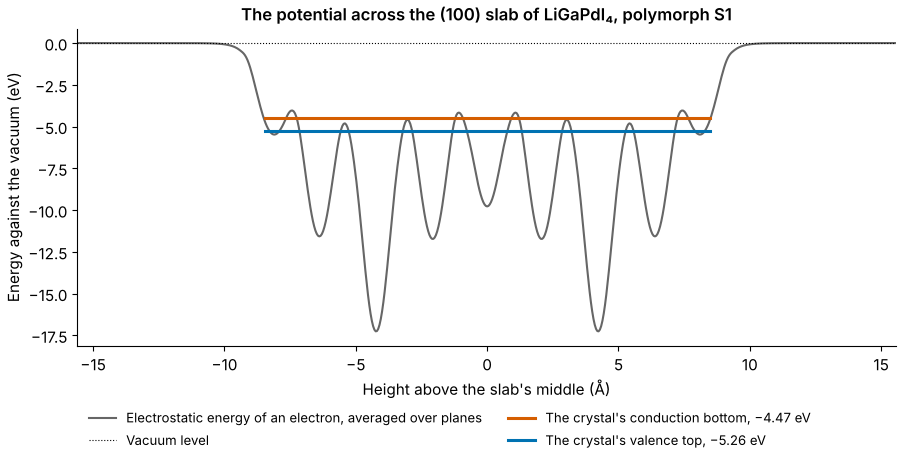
The potential across the (100) slab in r²SCAN+rVV10, with the crystal's band edges placed on it.

VASP printed the potential at each atom's core, and the levels at the k-points of the slab's highest filled one and its lowest empty one:

```
 average (electrostatic) potential at core
       1 -46.7961       2 -46.5812       3 -46.6287       4 -46.6260       5 -46.6260
       6 -46.6287       7 -46.5812       8 -46.7961       9-121.9720      10-121.9882
      11-121.8507      12-121.9393      13-121.9393      14-121.8507      15-121.9882
      16-121.9720      17-102.7986      18-102.8809      19-102.8961      20-102.8605
      21-102.8605      22-102.8961      23-102.8809      24-102.7986      25-100.8304
      26-101.1488      27-101.0914      28-101.0433      29-101.1362      30-100.6950
      31-101.0470      32-101.1590      33-101.0685      34-101.1910      35-100.9248
      36-101.0470      37-101.0965      38-101.0999      39-101.0017      40-100.9998
      41-101.0017      42-100.9998      43-101.0965      44-101.0999      45-100.9248
      46-101.0470      47-101.0685      48-101.1910      49-101.0470      50-101.1590
      51-101.1362      52-100.6950      53-101.0914      54-101.0433      55-100.8304
      56-101.1488

 k-point     1 :       0.0000    0.0000    0.0000
  band No.  band energies     occupation 
    246      -0.8218      2.00000
    247      -0.7202      2.00000
    248      -0.6496      2.00000
    249       0.2332      0.00000
    250       0.3381      0.00000
    251       0.6049      0.00000
```

The potential at each atom's core, in eV, is compared with that at the same site of the crystal. The atoms marked as inner give the shift between the two zeros, and the others show how far the face's influence reaches.

| Atom | Height (Å) | In the slab | In the crystal | Shift | Inner |
| --- | --- | --- | --- | --- | --- |
| I 26 | −8.19 | −101.149 | −97.066 | −4.082 |  |
| I 25 | −8.18 | −100.830 | −97.066 | −3.764 |  |
| Li 1 | −7.73 | −46.796 | −42.697 | −4.099 |  |
| I 27 | −6.55 | −101.091 | −97.162 | −3.929 |  |
| I 28 | −6.53 | −101.043 | −97.162 | −3.881 |  |
| Ga 9 | −6.51 | −121.972 | −117.994 | −3.978 |  |
| I 30 | −6.22 | −100.695 | −97.066 | −3.629 |  |
| I 29 | −6.18 | −101.136 | −97.066 | −4.070 |  |
| Li 2 | −6.17 | −46.581 | −42.698 | −3.883 |  |
| Pd 17 | −4.64 | −102.799 | −98.926 | −3.872 |  |
| I 31 | −4.55 | −101.047 | −97.162 | −3.885 |  |
| I 32 | −4.50 | −101.159 | −97.162 | −3.997 |  |
| Pd 18 | −4.44 | −102.881 | −98.926 | −3.955 |  |
| Ga 11 | −4.26 | −121.851 | −117.994 | −3.857 |  |
| Ga 10 | −4.17 | −121.988 | −117.994 | −3.995 |  |
| Pd 19 | −3.96 | −102.896 | −98.926 | −3.970 |  |
| Pd 20 | −3.95 | −102.861 | −98.926 | −3.934 |  |
| I 34 | −3.92 | −101.191 | −97.162 | −4.029 |  |
| I 33 | −3.92 | −101.069 | −97.162 | −3.906 |  |
| Li 3 | −2.28 | −46.629 | −42.698 | −3.930 | yes |
| I 35 | −2.21 | −100.925 | −97.066 | −3.859 | yes |
| I 36 | −2.21 | −101.047 | −97.066 | −3.981 | yes |
| Ga 12 | −1.98 | −121.939 | −117.994 | −3.946 | yes |
| I 37 | −1.94 | −101.097 | −97.162 | −3.934 | yes |
| I 38 | −1.94 | −101.100 | −97.162 | −3.937 | yes |
| I 39 | −0.30 | −101.002 | −97.066 | −3.935 | yes |
| I 40 | −0.30 | −101.000 | −97.066 | −3.933 | yes |
| Li 4 | 0.00 | −46.626 | −42.697 | −3.928 | yes |
| Li 5 | 0.00 | −46.626 | −42.697 | −3.928 | yes |
| I 41 | 0.30 | −101.002 | −97.066 | −3.935 | yes |
| I 42 | 0.30 | −101.000 | −97.066 | −3.933 | yes |
| I 43 | 1.94 | −101.097 | −97.162 | −3.934 | yes |
| I 44 | 1.94 | −101.100 | −97.162 | −3.937 | yes |
| Ga 13 | 1.98 | −121.939 | −117.994 | −3.946 | yes |
| I 45 | 2.21 | −100.925 | −97.066 | −3.859 | yes |
| I 46 | 2.21 | −101.047 | −97.066 | −3.981 | yes |
| Li 6 | 2.28 | −46.629 | −42.698 | −3.930 | yes |
| I 47 | 3.92 | −101.069 | −97.162 | −3.906 |  |
| I 48 | 3.92 | −101.191 | −97.162 | −4.029 |  |
| Pd 21 | 3.95 | −102.861 | −98.926 | −3.934 |  |
| Pd 22 | 3.96 | −102.896 | −98.926 | −3.970 |  |
| Ga 15 | 4.17 | −121.988 | −117.994 | −3.995 |  |
| Ga 14 | 4.26 | −121.851 | −117.994 | −3.857 |  |
| Pd 23 | 4.44 | −102.881 | −98.926 | −3.955 |  |
| I 50 | 4.50 | −101.159 | −97.162 | −3.997 |  |
| I 49 | 4.55 | −101.047 | −97.162 | −3.885 |  |
| Pd 24 | 4.64 | −102.799 | −98.926 | −3.872 |  |
| Li 7 | 6.17 | −46.581 | −42.698 | −3.883 |  |
| I 51 | 6.18 | −101.136 | −97.066 | −4.070 |  |
| I 52 | 6.22 | −100.695 | −97.066 | −3.629 |  |
| Ga 16 | 6.51 | −121.972 | −117.994 | −3.978 |  |
| I 54 | 6.53 | −101.043 | −97.162 | −3.881 |  |
| I 53 | 6.55 | −101.091 | −97.162 | −3.929 |  |
| Li 8 | 7.73 | −46.796 | −42.697 | −4.099 |  |
| I 55 | 8.18 | −100.830 | −97.066 | −3.764 |  |
| I 56 | 8.19 | −101.149 | −97.066 | −4.082 |  |

The 18 inner atoms' mean shift is −3.932 eV, with a scatter of 0.030.

So the crystal's valence top lies at 3.337 + (−3.932) = −0.595 eV on the slab's zero. The ionisation energy is 4.668 − (−0.595) = 5.263 eV. The electron affinity is that less the gap, 5.263 − 0.794 = 4.469 eV.

To test the mesh, the slab's starting geometry is run on 3×2×1 and on 4×3×1. The cores' potentials and the planar averages, on each in turn:

```
 average (electrostatic) potential at core
       1 -46.7399       2 -46.5803       3 -46.6601       4 -46.6467       5 -46.6467
       6 -46.6601       7 -46.5803       8 -46.7399       9-121.9787      10-121.9939
      11-121.8671      12-121.9576      13-121.9576      14-121.8671      15-121.9939
      16-121.9787      17-102.8328      18-102.9113      19-102.9145      20-102.8885
      21-102.8885      22-102.9145      23-102.9113      24-102.8328      25-100.8336
      26-101.1401      27-101.1214      28-101.0303      29-101.1362      30-100.7257
      31-101.0777      32-101.1546      33-101.1030      34-101.1760      35-100.9414
      36-101.0685      37-101.1303      38-101.1240      39-101.0274      40-101.0215
      41-101.0274      42-101.0215      43-101.1303      44-101.1240      45-100.9414
      46-101.0685      47-101.1030      48-101.1760      49-101.0777      50-101.1546
      51-101.1362      52-100.7257      53-101.1214      54-101.0303      55-100.8336
      56-101.1401

−14.11 4.685; −12.61 4.686; −11.11 4.685; −9.61 4.462; −8.11 −0.770; −6.61 −6.022; −5.11 −2.092; −3.61 −5.591; −2.11 −7.067; −0.61 −1.743; 0.89 0.025; 2.39 −5.513; 3.89 −10.142; 5.39 −0.357; 6.89 −3.203; 8.39 −0.200; 9.89 4.593; 11.39 4.686; 12.89 4.686; 14.39 4.685

 average (electrostatic) potential at core
       1 -46.7376       2 -46.5780       3 -46.6579       4 -46.6446       5 -46.6446
       6 -46.6579       7 -46.5780       8 -46.7376       9-121.9757      10-121.9916
      11-121.8650      12-121.9544      13-121.9544      14-121.8650      15-121.9916
      16-121.9757      17-102.8308      18-102.9093      19-102.9122      20-102.8864
      21-102.8864      22-102.9122      23-102.9093      24-102.8308      25-100.8326
      26-101.1391      27-101.1190      28-101.0282      29-101.1342      30-100.7239
      31-101.0764      32-101.1534      33-101.1020      34-101.1754      35-100.9397
      36-101.0665      37-101.1283      38-101.1219      39-101.0255      40-101.0197
      41-101.0255      42-101.0197      43-101.1283      44-101.1219      45-100.9397
      46-101.0665      47-101.1020      48-101.1754      49-101.0764      50-101.1534
      51-101.1342      52-100.7239      53-101.1190      54-101.0282      55-100.8326
      56-101.1391

−14.11 4.681; −12.61 4.683; −11.11 4.683; −9.61 4.462; −8.11 −0.768; −6.61 −6.019; −5.11 −2.090; −3.61 −5.589; −2.11 −7.065; −0.61 −1.741; 0.89 0.027; 2.39 −5.511; 3.89 −10.140; 5.39 −0.355; 6.89 −3.201; 8.39 −0.199; 9.89 4.593; 11.39 4.684; 12.89 4.682; 14.39 4.681
```

The vacuum level less the inner cores' mean is 4.685 − (−91.286) = 95.971 eV on the first, and 4.681 − (−91.284) = 95.965 on the second.

At each point of the relaxation the driver returned the mean vacuum level and the held cores' mean potential, in eV.

| Point | Vacuum | Cores | Difference |
| --- | --- | --- | --- |
| 1 | 4.685 | −91.286 | 95.971 |
| 2 | 4.668 | −91.263 | 95.931 |

For both energies the error in eV is 0.030 for the inner cores' scatter, 0.040 for the last step of the relaxation and 0.006 for the mesh, which combine as √(0.030² + 0.040² + 0.006²) = 0.050. The slab's highest filled level lies 0.05 eV below the crystal's valence top. Within the atoms' spheres it is 65% I p and 34% Pd d, with 16% on the 32% of the atoms that lie within 2.5 Å of the outermost. The slab's lowest empty level lies 0.03 eV above the crystal's conduction bottom. Within the atoms' spheres it is 34% Pd d, 32% Ga s and 28% I p, with 25% on the 32% of the atoms that lie within 2.5 Å of the outermost.

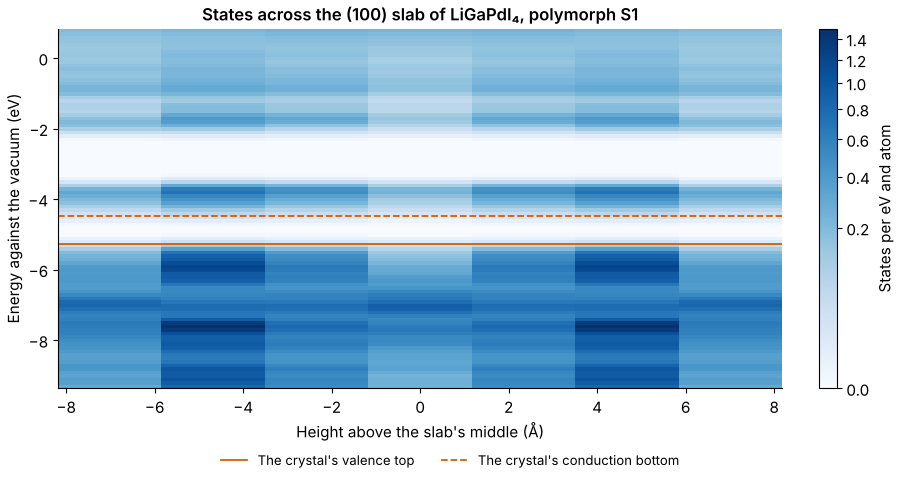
The density of states in slices across the (100) slab in r²SCAN+rVV10, counting only what lies within the atoms' spheres, with each atom shared between its two nearest slices. It comes from a 3×2×1 mesh with each level broadened by a Gaussian of 0.1 eV, so edges are blurred and a wide band can show false dips. The colour scale is stretched at its low end, so that faint states show.

These are the states per eV and atom near the edges, by slices of height in Å, for the upper half of the slab. Energies are in eV from the crystal's valence top.

| Energy | −1.2 to 1.2 | 1.2 to 3.5 | 3.5 to 5.8 | 5.8 to 8.2 |
| --- | --- | --- | --- | --- |
| −2.45 | 0.667 | 0.752 | 1.354 | 0.604 |
| −2.25 | 0.569 | 0.735 | 1.342 | 0.646 |
| −2.05 | 0.591 | 0.567 | 0.684 | 0.575 |
| −1.85 | 0.892 | 0.739 | 0.753 | 0.752 |
| −1.65 | 0.763 | 0.661 | 0.683 | 0.806 |
| −1.45 | 0.627 | 0.577 | 0.554 | 0.537 |
| −1.25 | 0.436 | 0.437 | 0.533 | 0.386 |
| −1.05 | 0.409 | 0.588 | 0.890 | 0.407 |
| −0.85 | 0.302 | 0.576 | 0.961 | 0.393 |
| −0.65 | 0.269 | 0.661 | 1.253 | 0.391 |
| −0.45 | 0.189 | 0.511 | 0.958 | 0.252 |
| −0.25 | 0.135 | 0.388 | 0.699 | 0.193 |
| −0.05 | 0.029 | 0.070 | 0.121 | 0.037 |
| 0.15 | 0.002 | 0.003 | 0.005 | 0.002 |
| 0.35 | 0.000 | 0.000 | 0.000 | 0.000 |
| 0.55 | 0.000 | 0.000 | 0.000 | 0.000 |
| 0.75 | 0.007 | 0.016 | 0.026 | 0.013 |
| 0.95 | 0.036 | 0.082 | 0.128 | 0.057 |
| 1.15 | 0.098 | 0.226 | 0.361 | 0.168 |
| 1.35 | 0.172 | 0.365 | 0.556 | 0.267 |
| 1.55 | 0.223 | 0.461 | 0.633 | 0.233 |
| 1.75 | 0.024 | 0.054 | 0.074 | 0.019 |
| 1.95 | 0.000 | 0.000 | 0.000 | 0.000 |
| 2.15 | 0.000 | 0.000 | 0.000 | 0.000 |
| 2.35 | 0.000 | 0.000 | 0.000 | 0.000 |
| 2.55 | 0.000 | 0.000 | 0.000 | 0.000 |
| 2.75 | 0.000 | 0.000 | 0.000 | 0.000 |
| 2.95 | 0.000 | 0.000 | 0.001 | 0.000 |
| 3.15 | 0.015 | 0.025 | 0.042 | 0.034 |

### The (101) face

The slab has 56 atoms in 2 repeats of the crystal, and as cut is 15.5 Å thick. No thicker one was run in DFT.

This is VASP's electrostatic energy of an electron, averaged over planes, on the slab's own zero. Each pair is a height above the slab's middle in Å and the energy in eV.

```
−14.39 4.090; −13.89 4.090; −13.39 4.090; −12.89 4.089; −12.39 4.089; −11.89 4.088; −11.39 4.086; −10.89 4.085; −10.39 4.083; −9.89 4.080; −9.39 4.075; −8.89 4.056; −8.39 3.981; −7.89 3.657; −7.39 2.229; −6.89 −2.822; −6.39 −8.934; −5.89 −8.848; −5.39 −3.820; −4.89 −1.456; −4.39 −3.026; −3.89 −2.904; −3.39 −3.663; −2.89 −9.754; −2.39 −11.927; −1.89 −5.824; −1.39 0.163; −0.89 1.147; −0.39 0.690; 0.11 −3.911; 0.61 −11.090; 1.11 −11.115; 1.61 −4.963; 2.11 −2.305; 2.61 −3.255; 3.11 −2.268; 3.61 −3.742; 4.11 −9.009; 4.61 −11.335; 5.11 −6.433; 5.61 −0.428; 6.11 2.620; 6.61 3.748; 7.11 3.843; 7.61 2.885; 8.11 2.348; 8.61 3.044; 9.11 4.036; 9.61 4.237; 10.11 4.279; 10.61 4.287; 11.11 4.289; 11.61 4.289; 12.11 4.289; 12.61 4.289; 13.11 4.289; 13.61 4.289; 14.11 4.289; 14.61 4.289
```

The vacuum level, read 1.5 Å from the cell's edge, is 4.090 eV below the slab and 4.289 above it. It changes by 0.001 eV over the next 0.7 Å inward.

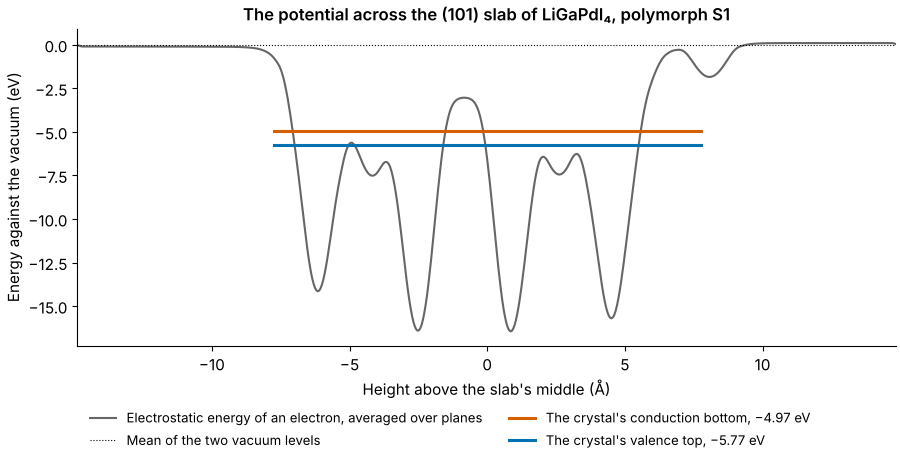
The potential across the (101) slab in r²SCAN+rVV10, with the crystal's band edges placed on it.

VASP printed the potential at each atom's core, and the levels at the k-points of the slab's highest filled one and its lowest empty one:

```
 average (electrostatic) potential at core
       1 -47.6617       2 -47.4829       3 -47.3630       4 -47.6097       5 -47.6655
       6 -47.4119       7 -47.7925       8 -47.9352       9-122.8734      10-122.7031
      11-122.6673      12-122.8528      13-123.0356      14-122.8238      15-122.7527
      16-123.0864      17-102.8951      18-103.5241      19-103.6329      20-103.7924
      21-103.7721      22-103.7434      23-103.9174      24-104.0261      25-101.8832
      26-101.9579      27-101.2449      28-100.6427      29-102.0399      30-102.0420
      31-101.9477      32-101.8470      33-101.8949      34-101.9293      35-102.2698
      36-101.9311      37-101.8929      38-102.1864      39-102.1762      40-101.9699
      41-102.1304      42-101.9887      43-101.9255      44-102.0023      45-101.9839
      46-102.1105      47-102.2241      48-101.8323      49-101.5647      50-101.5115
      51-102.2757      52-102.2972      53-102.3301      54-101.7110      55-102.1106
      56-101.6493

 k-point     4 :       0.3333    0.5000    0.0000
  band No.  band energies     occupation 
    246      -1.7611      2.00000
    247      -1.3242      2.00000
    248      -1.0020      2.00000
    249      -0.5032      0.00000
    250      -0.3817      0.00000
    251      -0.2495      0.00000

 k-point     1 :       0.0000    0.0000    0.0000
  band No.  band energies     occupation 
    246      -1.6712      2.00000
    247      -1.1110      2.00000
    248      -1.0074      2.00000
    249      -0.7388      0.00000
    250      -0.5735      0.00000
    251      -0.3223      0.00000
```

The potential at each atom's core, in eV, is compared with that at the same site of the crystal. The atoms marked as inner give the shift between the two zeros, and the others show how far the face's influence reaches.

| Atom | Height (Å) | In the slab | In the crystal | Shift | Inner |
| --- | --- | --- | --- | --- | --- |
| Li 1 | −6.87 | −47.662 | −42.697 | −4.964 |  |
| I 28 | −6.47 | −100.643 | −97.162 | −3.480 |  |
| I 26 | −6.47 | −101.958 | −97.162 | −4.795 |  |
| I 25 | −6.47 | −101.883 | −97.162 | −4.721 |  |
| Pd 17 | −6.23 | −102.895 | −98.926 | −3.969 |  |
| I 27 | −6.10 | −101.245 | −97.162 | −4.082 |  |
| I 29 | −5.89 | −102.040 | −97.066 | −4.974 |  |
| I 31 | −5.83 | −101.948 | −97.066 | −4.881 |  |
| I 30 | −5.82 | −102.042 | −97.066 | −4.976 |  |
| Pd 18 | −4.92 | −103.524 | −98.926 | −4.598 |  |
| Li 2 | −4.41 | −47.483 | −42.698 | −4.785 |  |
| Ga 9 | −4.40 | −122.873 | −117.994 | −4.880 |  |
| Li 3 | −4.33 | −47.363 | −42.697 | −4.666 |  |
| Ga 10 | −4.27 | −122.703 | −117.994 | −4.710 |  |
| Li 4 | −4.12 | −47.610 | −42.698 | −4.911 |  |
| Pd 19 | −3.93 | −103.633 | −98.926 | −4.707 |  |
| Ga 11 | −3.90 | −122.667 | −117.994 | −4.674 |  |
| I 32 | −2.81 | −101.847 | −97.066 | −4.781 | yes |
| I 33 | −2.80 | −101.895 | −97.066 | −4.829 | yes |
| I 34 | −2.64 | −101.929 | −97.066 | −4.863 | yes |
| I 35 | −2.60 | −102.270 | −97.162 | −5.107 | yes |
| I 36 | −2.49 | −101.931 | −97.066 | −4.865 | yes |
| I 37 | −2.41 | −101.893 | −97.162 | −4.730 | yes |
| I 38 | −2.32 | −102.186 | −97.162 | −5.024 | yes |
| I 39 | −2.21 | −102.176 | −97.162 | −5.014 | yes |
| Pd 20 | −1.92 | −103.792 | −98.926 | −4.866 | yes |
| Ga 12 | −0.83 | −122.853 | −117.994 | −4.859 | yes |
| Li 5 | −0.83 | −47.666 | −42.697 | −4.968 | yes |
| Pd 21 | 0.26 | −103.772 | −98.926 | −4.846 | yes |
| I 40 | 0.55 | −101.970 | −97.162 | −4.807 | yes |
| I 41 | 0.66 | −102.130 | −97.162 | −4.968 | yes |
| I 42 | 0.75 | −101.989 | −97.162 | −4.826 | yes |
| I 43 | 0.83 | −101.925 | −97.066 | −4.859 | yes |
| I 44 | 0.94 | −102.002 | −97.162 | −4.840 | yes |
| I 45 | 0.98 | −101.984 | −97.066 | −4.918 | yes |
| I 46 | 1.14 | −102.111 | −97.066 | −5.044 | yes |
| I 47 | 1.15 | −102.224 | −97.066 | −5.158 | yes |
| Pd 22 | 1.99 | −103.743 | −98.926 | −4.817 | yes |
| Li 6 | 2.50 | −47.412 | −42.698 | −4.714 | yes |
| Ga 13 | 2.52 | −123.036 | −117.994 | −5.042 | yes |
| Li 7 | 2.63 | −47.792 | −42.697 | −5.095 | yes |
| Ga 14 | 2.63 | −122.824 | −117.994 | −4.830 | yes |
| Ga 15 | 2.74 | −122.753 | −117.994 | −4.759 | yes |
| Li 8 | 2.76 | −47.935 | −42.698 | −5.237 | yes |
| Pd 23 | 3.28 | −103.917 | −98.926 | −4.991 |  |
| I 49 | 4.06 | −101.565 | −97.066 | −4.498 |  |
| I 48 | 4.14 | −101.832 | −97.066 | −4.766 |  |
| I 50 | 4.26 | −101.511 | −97.066 | −4.445 |  |
| I 52 | 4.37 | −102.297 | −97.066 | −5.231 |  |
| I 54 | 4.56 | −101.711 | −97.162 | −4.549 |  |
| I 51 | 4.72 | −102.276 | −97.162 | −5.113 |  |
| I 53 | 4.80 | −102.330 | −97.162 | −5.168 |  |
| Pd 24 | 4.91 | −104.026 | −98.926 | −5.100 |  |
| I 55 | 4.91 | −102.111 | −97.162 | −4.948 |  |
| Ga 16 | 5.61 | −123.086 | −117.994 | −5.093 |  |
| I 56 | 8.09 | −101.649 | −97.066 | −4.583 |  |

The 27 inner atoms' mean shift is −4.914 eV, with a scatter of 0.132 about a slope that, if it went on, would drop 0.07 eV from the middle to a side.

So the crystal's valence top lies at 3.337 + (−4.914) = −1.577 eV on the slab's zero. The ionisation energy is 4.189 − (−1.577) = 5.766 eV, as the mean of 5.67 below and 5.87 above. The electron affinity is that less the gap, 5.766 − 0.794 = 4.973 eV.

At each point of the relaxation the driver returned the mean vacuum level and the held cores' mean potential, in eV.

| Point | Vacuum | Cores | Difference |
| --- | --- | --- | --- |
| 1 | 4.215 | −97.304 | 101.519 |
| 2 | 4.189 | −97.261 | 101.450 |

For both energies the error in eV is 0.132 for the inner cores' scatter, 0.071 for the field inside, 0.069 for the last step of the relaxation and 0.006 for the mesh, which combine as √(0.132² + 0.071² + 0.069² + 0.006²) = 0.165, with the mesh's taken from (100). The slab's highest filled level lies 0.57 eV above the crystal's valence top. Within the atoms' spheres it is 53% Pd d, 41% I p and 3% Ga s, with 90% on the 25% of the atoms that lie within 2.5 Å of the outermost. The slab's lowest empty level lies 0.04 eV above the crystal's conduction bottom. Within the atoms' spheres it is 35% Pd d, 30% I p and 29% Ga s, with 9% on the 25% of the atoms that lie within 2.5 Å of the outermost.

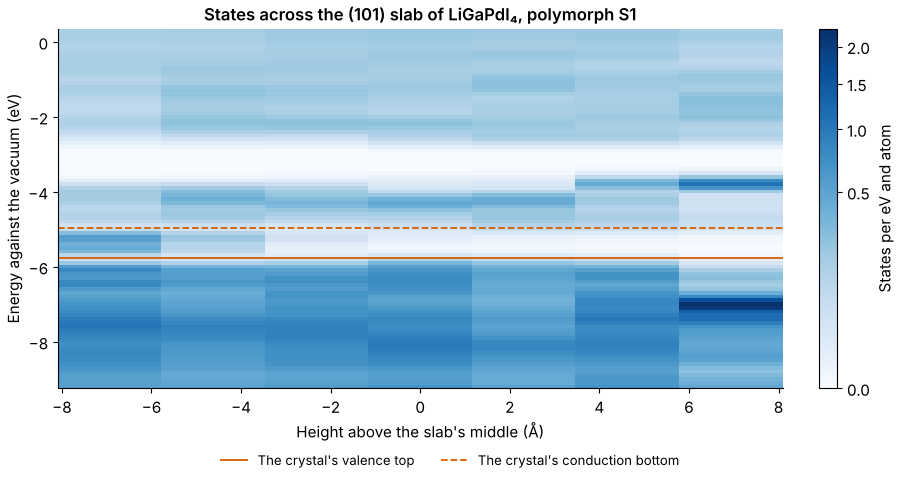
The density of states in slices across the (101) slab in r²SCAN+rVV10, counting only what lies within the atoms' spheres, with each atom shared between its two nearest slices. It comes from a 3×2×1 mesh with each level broadened by a Gaussian of 0.1 eV, so edges are blurred and a wide band can show false dips. The colour scale is stretched at its low end, so that faint states show.

These are the states per eV and atom near the edges, by slices of height in Å. Energies are in eV from the crystal's valence top.

| Energy | −8.1 to −5.8 | −5.8 to −3.5 | −3.5 to −1.2 | −1.2 to 1.2 | 1.2 to 3.5 | 3.5 to 5.8 | 5.8 to 8.1 |
| --- | --- | --- | --- | --- | --- | --- | --- |
| −2.43 | 0.770 | 0.627 | 0.732 | 0.978 | 0.835 | 0.873 | 0.476 |
| −2.23 | 0.765 | 0.702 | 0.840 | 0.974 | 0.785 | 0.877 | 0.459 |
| −2.02 | 0.893 | 0.812 | 0.885 | 0.842 | 0.591 | 0.812 | 0.576 |
| −1.83 | 1.040 | 0.894 | 0.891 | 0.737 | 0.508 | 0.763 | 0.679 |
| −1.63 | 0.947 | 0.746 | 0.783 | 0.783 | 0.582 | 0.997 | 1.155 |
| −1.43 | 0.750 | 0.572 | 0.686 | 0.686 | 0.491 | 0.808 | 1.384 |
| −1.23 | 0.667 | 0.507 | 0.642 | 0.528 | 0.391 | 0.838 | 2.272 |
| −1.02 | 0.533 | 0.441 | 0.683 | 0.546 | 0.391 | 0.709 | 0.816 |
| −0.83 | 0.599 | 0.462 | 0.581 | 0.705 | 0.438 | 0.556 | 0.231 |
| −0.63 | 0.811 | 0.638 | 0.731 | 0.773 | 0.469 | 0.572 | 0.216 |
| −0.43 | 0.657 | 0.552 | 0.579 | 0.723 | 0.523 | 0.689 | 0.244 |
| −0.23 | 0.578 | 0.355 | 0.344 | 0.534 | 0.374 | 0.352 | 0.069 |
| −0.03 | 0.048 | 0.030 | 0.052 | 0.131 | 0.080 | 0.055 | 0.007 |
| 0.17 | 0.320 | 0.086 | 0.005 | 0.003 | 0.001 | 0.001 | 0.000 |
| 0.37 | 0.377 | 0.121 | 0.012 | 0.002 | 0.001 | 0.000 | 0.000 |
| 0.57 | 0.574 | 0.226 | 0.042 | 0.010 | 0.005 | 0.003 | 0.001 |
| 0.77 | 0.066 | 0.034 | 0.013 | 0.028 | 0.072 | 0.057 | 0.028 |
| 0.97 | 0.086 | 0.120 | 0.075 | 0.084 | 0.174 | 0.136 | 0.065 |
| 1.18 | 0.119 | 0.211 | 0.170 | 0.172 | 0.218 | 0.142 | 0.060 |
| 1.38 | 0.104 | 0.213 | 0.298 | 0.409 | 0.304 | 0.140 | 0.042 |
| 1.57 | 0.180 | 0.382 | 0.294 | 0.367 | 0.420 | 0.199 | 0.038 |
| 1.77 | 0.178 | 0.282 | 0.177 | 0.082 | 0.111 | 0.124 | 0.189 |
| 1.97 | 0.045 | 0.065 | 0.045 | 0.014 | 0.017 | 0.433 | 1.105 |
| 2.17 | 0.000 | 0.001 | 0.001 | 0.002 | 0.003 | 0.089 | 0.228 |
| 2.38 | 0.000 | 0.000 | 0.000 | 0.000 | 0.000 | 0.001 | 0.001 |
| 2.57 | 0.000 | 0.000 | 0.000 | 0.000 | 0.000 | 0.000 | 0.000 |
| 2.77 | 0.000 | 0.000 | 0.000 | 0.000 | 0.000 | 0.000 | 0.000 |
| 2.97 | 0.001 | 0.001 | 0.002 | 0.006 | 0.010 | 0.010 | 0.007 |
| 3.17 | 0.020 | 0.040 | 0.037 | 0.090 | 0.138 | 0.140 | 0.096 |

### The (111) face

The slab has 56 atoms in 2 repeats of the crystal, and as cut is 12.0 Å thick. No thicker one was run in DFT.

This is VASP's electrostatic energy of an electron, averaged over planes, on the slab's own zero. Each pair is a height above the slab's middle in Å and the energy in eV.

```
−12.65 3.549; −12.15 3.549; −11.65 3.549; −11.15 3.549; −10.65 3.548; −10.15 3.548; −9.65 3.548; −9.15 3.548; −8.65 3.546; −8.15 3.540; −7.65 3.513; −7.15 3.395; −6.65 2.859; −6.15 0.946; −5.65 −1.457; −5.15 −2.932; −4.65 −2.750; −4.15 −2.188; −3.65 −4.456; −3.15 −6.674; −2.65 −5.518; −2.15 −5.741; −1.65 −6.939; −1.15 −5.233; −0.65 −4.225; −0.15 −4.969; 0.35 −4.996; 0.85 −4.632; 1.35 −4.107; 1.85 −5.942; 2.35 −6.719; 2.85 −4.874; 3.35 −4.134; 3.85 −3.881; 4.35 −3.011; 4.85 −2.331; 5.35 −1.049; 5.85 0.390; 6.35 1.996; 6.85 3.268; 7.35 3.638; 7.85 3.714; 8.35 3.730; 8.85 3.733; 9.35 3.734; 9.85 3.734; 10.35 3.734; 10.85 3.735; 11.35 3.735; 11.85 3.735; 12.35 3.735; 12.85 3.735
```

The vacuum level, read 1.5 Å from the cell's edge, is 3.549 eV below the slab and 3.735 above it. It changes by 0.001 eV over the next 0.7 Å inward.

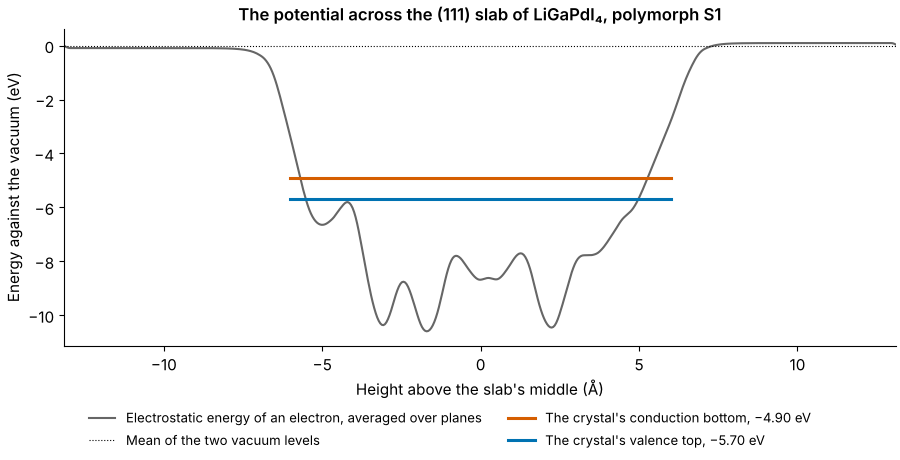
The potential across the (111) slab in r²SCAN+rVV10, with the crystal's band edges placed on it.

VASP printed the potential at each atom's core, and the levels at the k-points of the slab's highest filled one and its lowest empty one:

```
 average (electrostatic) potential at core
       1 -48.3303       2 -48.1656       3 -47.7972       4 -48.0260       5 -48.2834
       6 -47.9491       7 -48.3840       8 -47.9131       9-123.4213      10-123.0147
      11-123.4057      12-123.1128      13-123.3956      14-123.2523      15-123.7362
      16-123.1536      17-103.1267      18-103.9610      19-104.0737      20-104.2853
      21-104.1708      22-104.1501      23-104.2422      24-104.5383      25-101.3735
      26-102.5850      27-102.3880      28-101.1884      29-102.5827      30-102.1321
      31-101.9955      32-102.4907      33-102.6467      34-102.4704      35-102.6515
      36-102.4110      37-102.8560      38-102.2035      39-102.4221      40-102.6065
      41-102.5795      42-102.4816      43-102.3262      44-102.4150      45-102.9334
      46-102.5054      47-102.3235      48-102.8129      49-102.1268      50-101.9491
      51-102.1656      52-102.6433      53-102.8196      54-102.1528      55-102.1352
      56-102.0128

 k-point     1 :       0.0000    0.0000    0.0000
  band No.  band energies     occupation 
    246      -2.1428      2.00000
    247      -1.5396      2.00000
    248      -1.2993      2.00000
    249      -1.0723      0.00000
    250      -0.8408      0.00000
    251      -0.7821      0.00000
```

The potential at each atom's core, in eV, is compared with that at the same site of the crystal. The atoms marked as inner give the shift between the two zeros, and the others show how far the face's influence reaches.

| Atom | Height (Å) | In the slab | In the crystal | Shift | Inner |
| --- | --- | --- | --- | --- | --- |
| I 25 | −5.78 | −101.374 | −97.162 | −4.211 |  |
| I 26 | −5.56 | −102.585 | −97.066 | −5.519 |  |
| Li 1 | −5.10 | −48.330 | −42.697 | −5.633 |  |
| I 27 | −5.06 | −102.388 | −97.162 | −5.226 |  |
| I 28 | −4.88 | −101.188 | −97.162 | −4.026 |  |
| Pd 17 | −4.70 | −103.127 | −98.926 | −4.200 |  |
| I 29 | −4.22 | −102.583 | −97.066 | −5.516 |  |
| Li 3 | −4.19 | −47.797 | −42.698 | −5.099 |  |
| Li 2 | −3.96 | −48.166 | −42.698 | −5.467 |  |
| Pd 18 | −3.43 | −103.961 | −98.926 | −5.035 |  |
| I 30 | −3.42 | −102.132 | −97.162 | −4.970 |  |
| I 31 | −3.19 | −101.996 | −97.066 | −4.929 |  |
| I 32 | −3.14 | −102.491 | −97.162 | −5.328 |  |
| Ga 9 | −3.14 | −123.421 | −117.994 | −5.428 |  |
| I 33 | −2.92 | −102.647 | −97.066 | −5.580 |  |
| Ga 10 | −2.83 | −123.015 | −117.994 | −5.021 |  |
| Pd 19 | −2.62 | −104.074 | −98.926 | −5.147 |  |
| I 34 | −1.89 | −102.470 | −97.066 | −5.404 | yes |
| Ga 11 | −1.86 | −123.406 | −117.994 | −5.412 | yes |
| I 35 | −1.78 | −102.651 | −97.162 | −5.489 | yes |
| Ga 12 | −1.69 | −123.113 | −117.994 | −5.119 | yes |
| I 36 | −1.64 | −102.411 | −97.066 | −5.345 | yes |
| I 37 | −1.61 | −102.856 | −97.162 | −5.694 | yes |
| Pd 20 | −1.45 | −104.285 | −98.926 | −5.359 | yes |
| I 38 | −0.67 | −102.204 | −97.066 | −5.137 | yes |
| I 39 | −0.65 | −102.422 | −97.162 | −5.260 | yes |
| Li 4 | −0.53 | −48.026 | −42.697 | −5.329 | yes |
| Li 5 | −0.33 | −48.283 | −42.697 | −5.586 | yes |
| I 40 | −0.18 | −102.606 | −97.066 | −5.540 | yes |
| I 41 | −0.05 | −102.579 | −97.162 | −5.417 | yes |
| Pd 21 | 0.24 | −104.171 | −98.926 | −5.245 | yes |
| I 42 | 0.53 | −102.482 | −97.162 | −5.319 | yes |
| I 43 | 0.65 | −102.326 | −97.066 | −5.260 | yes |
| Li 6 | 0.80 | −47.949 | −42.698 | −5.251 | yes |
| Li 7 | 1.01 | −48.384 | −42.698 | −5.686 | yes |
| I 44 | 1.13 | −102.415 | −97.162 | −5.253 | yes |
| I 45 | 1.15 | −102.933 | −97.066 | −5.867 | yes |
| Pd 22 | 1.93 | −104.150 | −98.926 | −5.224 | yes |
| I 46 | 2.09 | −102.505 | −97.162 | −5.343 | yes |
| I 47 | 2.11 | −102.323 | −97.066 | −5.257 | yes |
| Ga 13 | 2.16 | −123.396 | −117.994 | −5.402 | yes |
| I 48 | 2.25 | −102.813 | −97.162 | −5.650 | yes |
| Ga 14 | 2.39 | −123.252 | −117.994 | −5.259 |  |
| I 49 | 2.50 | −102.127 | −97.066 | −5.061 |  |
| Pd 23 | 2.93 | −104.242 | −98.926 | −5.316 |  |
| Ga 15 | 3.33 | −123.736 | −117.994 | −5.743 |  |
| I 50 | 3.38 | −101.949 | −97.066 | −4.883 |  |
| I 51 | 3.60 | −102.166 | −97.162 | −5.003 |  |
| Ga 16 | 3.68 | −123.154 | −117.994 | −5.160 |  |
| Pd 24 | 3.92 | −104.538 | −98.926 | −5.612 |  |
| I 53 | 4.38 | −102.820 | −97.162 | −5.657 |  |
| Li 8 | 4.62 | −47.913 | −42.697 | −5.216 |  |
| I 54 | 4.66 | −102.153 | −97.066 | −5.087 |  |
| I 52 | 4.90 | −102.643 | −97.066 | −5.577 |  |
| I 55 | 5.47 | −102.135 | −97.162 | −4.973 |  |
| I 56 | 5.96 | −102.013 | −97.066 | −4.947 |  |

The 25 inner atoms' mean shift is −5.394 eV, with a scatter of 0.183 about a slope that, if it went on, would drop 0.05 eV from the middle to a side.

So the crystal's valence top lies at 3.337 + (−5.394) = −2.057 eV on the slab's zero. The ionisation energy is 3.642 − (−2.057) = 5.699 eV, as the mean of 5.61 below and 5.79 above. The electron affinity is that less the gap, 5.699 − 0.794 = 4.905 eV.

At each point of the relaxation the driver returned the mean vacuum level and the held cores' mean potential, in eV.

| Point | Vacuum | Cores | Difference |
| --- | --- | --- | --- |
| 1 | 3.669 | −96.569 | 100.238 |
| 2 | 3.642 | −96.526 | 100.168 |

For both energies the error in eV is 0.183 for the inner cores' scatter, 0.046 for the field inside, 0.070 for the last step of the relaxation and 0.006 for the mesh, which combine as √(0.183² + 0.046² + 0.070² + 0.006²) = 0.201, with the mesh's taken from (100). The slab's highest filled level lies 0.76 eV above the crystal's valence top. Within the atoms' spheres it is 56% Pd d and 41% I p, with 95% on the 36% of the atoms that lie within 2.5 Å of the outermost. The slab's lowest empty level lies 0.19 eV above the crystal's conduction bottom. Within the atoms' spheres it is 37% Pd d, 30% I p and 28% Ga s, with 29% on the 36% of the atoms that lie within 2.5 Å of the outermost.

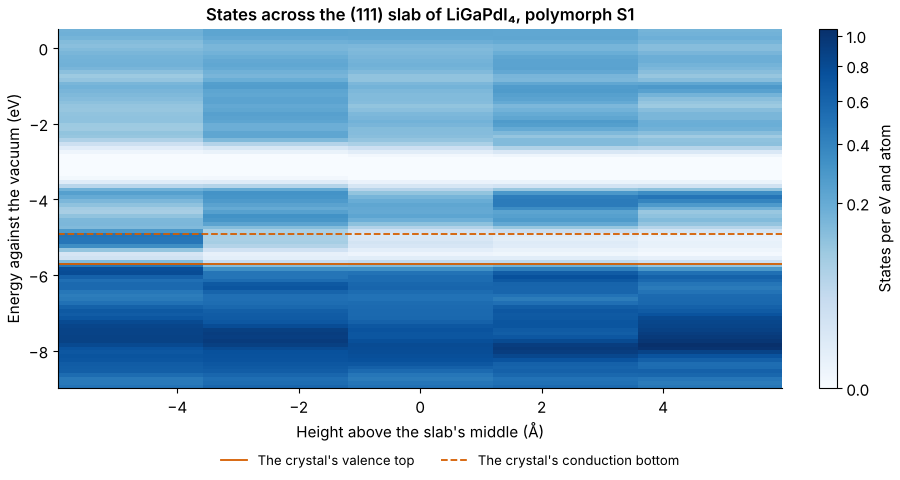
The density of states in slices across the (111) slab in r²SCAN+rVV10, counting only what lies within the atoms' spheres, with each atom shared between its two nearest slices. It comes from a 2×2×1 mesh with each level broadened by a Gaussian of 0.1 eV, so edges are blurred and a wide band can show false dips. The colour scale is stretched at its low end, so that faint states show.

These are the states per eV and atom near the edges, by slices of height in Å. Energies are in eV from the crystal's valence top.

| Energy | −6.0 to −3.6 | −3.6 to −1.2 | −1.2 to 1.2 | 1.2 to 3.6 | 3.6 to 6.0 |
| --- | --- | --- | --- | --- | --- |
| −2.44 | 0.720 | 0.736 | 0.764 | 0.837 | 0.734 |
| −2.24 | 0.731 | 0.806 | 0.791 | 0.945 | 1.012 |
| −2.04 | 0.876 | 0.935 | 0.761 | 0.810 | 0.985 |
| −1.84 | 0.874 | 0.916 | 0.703 | 0.642 | 0.921 |
| −1.64 | 0.852 | 0.791 | 0.698 | 0.711 | 0.865 |
| −1.44 | 0.710 | 0.667 | 0.572 | 0.684 | 0.813 |
| −1.24 | 0.681 | 0.633 | 0.564 | 0.696 | 0.669 |
| −1.04 | 0.511 | 0.535 | 0.539 | 0.521 | 0.571 |
| −0.84 | 0.436 | 0.523 | 0.499 | 0.505 | 0.554 |
| −0.64 | 0.565 | 0.719 | 0.589 | 0.593 | 0.454 |
| −0.44 | 0.521 | 0.539 | 0.544 | 0.679 | 0.563 |
| −0.24 | 0.794 | 0.482 | 0.494 | 0.663 | 0.512 |
| −0.04 | 0.467 | 0.132 | 0.142 | 0.174 | 0.105 |
| 0.16 | 0.019 | 0.003 | 0.004 | 0.004 | 0.002 |
| 0.36 | 0.104 | 0.017 | 0.003 | 0.002 | 0.001 |
| 0.56 | 0.478 | 0.076 | 0.015 | 0.006 | 0.002 |
| 0.76 | 0.486 | 0.073 | 0.009 | 0.006 | 0.002 |
| 0.96 | 0.141 | 0.133 | 0.058 | 0.102 | 0.053 |
| 1.16 | 0.145 | 0.300 | 0.179 | 0.274 | 0.137 |
| 1.36 | 0.075 | 0.252 | 0.208 | 0.230 | 0.098 |
| 1.56 | 0.116 | 0.238 | 0.222 | 0.453 | 0.279 |
| 1.76 | 0.201 | 0.305 | 0.158 | 0.431 | 0.481 |
| 1.96 | 0.171 | 0.198 | 0.051 | 0.099 | 0.119 |
| 2.16 | 0.005 | 0.005 | 0.001 | 0.001 | 0.001 |
| 2.36 | 0.000 | 0.000 | 0.000 | 0.000 | 0.000 |
| 2.56 | 0.000 | 0.000 | 0.000 | 0.000 | 0.000 |
| 2.76 | 0.000 | 0.000 | 0.000 | 0.000 | 0.000 |
| 2.96 | 0.001 | 0.001 | 0.004 | 0.010 | 0.009 |
| 3.16 | 0.022 | 0.054 | 0.068 | 0.139 | 0.119 |

### The hybrid's correction

A semilocal functional usually puts a crystal's filled levels too high and its gap too narrow. The effect of the hybrid HSE06 is found on a thin slab of 28 atoms cut on (100) and relaxed in PET-MAD, and on the crystal. Each is run in both functionals at one geometry, cutoff (500 eV) and mesh, so that those errors cancel. The slab gives the move of the valence top against the vacuum, and the crystal the change of the gap.

The thin slab in r²SCAN+rVV10, with its cycles, its levels at the two edges and its planar average:

```
       N       E                     dE             d eps       ncg     rms          rms(c)
DAV:   1    -0.550632230593E+03   -0.55063E+03   -0.65262E+00  1245   0.106E+01    0.517E+00
DAV:   2    -0.550636711033E+03   -0.44804E-02   -0.69266E-01  2070   0.347E+00    0.621E+00
DAV:   3    -0.550644428031E+03   -0.77170E-02   -0.64845E-02  2190   0.774E-01    0.654E+00
DAV:   4    -0.550642325155E+03    0.21029E-02   -0.89974E-03  1935   0.464E-01    0.710E+00
DAV:   5    -0.550650488912E+03   -0.81638E-02   -0.26311E-02  2025   0.150E+00    0.591E+00
DAV:   6    -0.550728281630E+03   -0.77793E-01   -0.27563E-01  2070   0.447E+00    0.934E+00
DAV:   7    -0.550732230714E+03   -0.39491E-02   -0.13309E-01  1830   0.211E+00    0.153E+01
DAV:   8    -0.550654049573E+03    0.78181E-01   -0.79995E-02  2145   0.195E+00    0.999E+00
DAV:   9    -0.550629555707E+03    0.24494E-01   -0.56662E-02  2100   0.116E+00    0.547E+00
DAV:  10    -0.550626267961E+03    0.32877E-02   -0.72570E-03  2055   0.490E-01    0.431E+00
DAV:  11    -0.550629132517E+03   -0.28646E-02   -0.23115E-03  1755   0.173E-01    0.574E+00
DAV:  12    -0.550630402298E+03   -0.12698E-02   -0.91762E-04  1860   0.144E-01    0.575E+00
DAV:  13    -0.550626362207E+03    0.40401E-02   -0.30347E-03  2205   0.425E-01    0.439E+00
DAV:  14    -0.550624959373E+03    0.14028E-02   -0.32878E-03  2295   0.288E-01    0.339E+00
DAV:  15    -0.550625124561E+03   -0.16519E-03   -0.28127E-04  1905   0.624E-02    0.309E+00
DAV:  16    -0.550625146881E+03   -0.22320E-04   -0.13924E-03  2115   0.238E-01    0.211E+00
DAV:  17    -0.550626006704E+03   -0.85982E-03   -0.20385E-03  2190   0.275E-01    0.129E+00
DAV:  18    -0.550627088525E+03   -0.10818E-02   -0.37512E-04  1875   0.798E-02    0.808E-01
DAV:  19    -0.550628330486E+03   -0.12420E-02   -0.72419E-04  1965   0.189E-01    0.235E-01
DAV:  20    -0.550628912420E+03   -0.58193E-03   -0.37638E-04  2085   0.884E-02    0.205E-01
DAV:  21    -0.550629002636E+03   -0.90216E-04   -0.22700E-05  1095   0.254E-02    0.211E-01
DAV:  22    -0.550629633583E+03   -0.63095E-03   -0.13905E-04  1320   0.394E-02    0.396E-01
DAV:  23    -0.550629723022E+03   -0.89439E-04   -0.39408E-05  1305   0.216E-02    0.388E-01
DAV:  24    -0.550629571049E+03    0.15197E-03   -0.10870E-05   930   0.363E-02    0.236E-01
DAV:  25    -0.550629457613E+03    0.11344E-03   -0.73810E-05  1485   0.441E-02    0.633E-02
DAV:  26    -0.550629412556E+03    0.45057E-04   -0.15163E-05  1050   0.190E-02    0.457E-02
DAV:  27    -0.550629429700E+03   -0.17144E-04   -0.23020E-05  1110   0.213E-02    0.855E-02
DAV:  28    -0.550629428200E+03    0.14998E-05   -0.16887E-05  1140   0.166E-02
   1 F= -.55062943E+03 E0= -.55062943E+03  d E =-.276828E-41

 k-point     1 :       0.0000    0.0000    0.0000
  band No.  band energies     occupation 
    122      -2.4327      2.00000
    123      -2.3634      2.00000
    124      -2.2100      2.00000
    125      -1.2516      0.00000
    126      -0.8722      0.00000
    127      -0.7485      0.00000

−10.87 3.215; −10.37 3.216; −9.87 3.216; −9.37 3.217; −8.87 3.217; −8.37 3.218; −7.87 3.219; −7.37 3.220; −6.87 3.219; −6.37 3.211; −5.87 3.170; −5.37 2.982; −4.87 2.122; −4.37 −0.761; −3.87 −2.233; −3.37 −1.137; −2.87 −2.519; −2.37 −7.724; −1.87 −7.231; −1.37 −2.329; −0.87 −3.647; −0.37 −10.930; 0.13 −13.528; 0.63 −6.957; 1.13 −1.793; 1.63 −4.770; 2.13 −8.425; 2.63 −5.361; 3.13 −0.928; 3.63 −1.906; 4.13 −1.841; 4.63 0.789; 5.13 2.728; 5.63 3.111; 6.13 3.198; 6.63 3.216; 7.13 3.220; 7.63 3.220; 8.13 3.219; 8.63 3.218; 9.13 3.217; 9.63 3.216; 10.13 3.216; 10.63 3.215
```

The crystal in r²SCAN+rVV10:

```
       N       E                     dE             d eps       ncg     rms          rms(c)
DAV:   1    -0.553172294342E+03   -0.55317E+03   -0.68454E+00  2265   0.113E+01    0.574E+00
DAV:   2    -0.553139770601E+03    0.32524E-01   -0.75650E-01  2970   0.655E+00    0.578E+00
DAV:   3    -0.553149571191E+03   -0.98006E-02   -0.14066E-01  2850   0.166E+00    0.476E+00
DAV:   4    -0.553154294062E+03   -0.47229E-02   -0.74560E-02  3150   0.202E+00    0.376E+00
DAV:   5    -0.553154783475E+03   -0.48941E-03   -0.22661E-02  3090   0.989E-01    0.302E+00
DAV:   6    -0.553155892485E+03   -0.11090E-02   -0.24687E-02  3180   0.121E+00    0.177E+00
DAV:   7    -0.553151964150E+03    0.39283E-02   -0.89712E-03  2835   0.772E-01    0.561E-01
DAV:   8    -0.553151417347E+03    0.54680E-03   -0.68441E-03  3330   0.445E-01    0.575E-01
DAV:   9    -0.553151417905E+03   -0.55707E-06   -0.55331E-04  2520   0.633E-02    0.564E-01
DAV:  10    -0.553151404465E+03    0.13439E-04   -0.12725E-04  2790   0.316E-02    0.613E-01
DAV:  11    -0.553151973783E+03   -0.56932E-03   -0.10055E-04  2580   0.855E-02    0.116E+00
DAV:  12    -0.553151542328E+03    0.43145E-03   -0.63079E-04  2610   0.174E-01    0.619E-01
DAV:  13    -0.553150700273E+03    0.84205E-03   -0.19168E-04  2565   0.124E-01    0.287E-01
DAV:  14    -0.553150620246E+03    0.80028E-04   -0.87466E-05  2370   0.462E-02    0.296E-01
DAV:  15    -0.553150727156E+03   -0.10691E-03   -0.51687E-06  1380   0.165E-02    0.188E-01
DAV:  16    -0.553150789567E+03   -0.62411E-04   -0.75222E-06  1440   0.207E-02    0.101E-01
DAV:  17    -0.553150824948E+03   -0.35381E-04   -0.12363E-05  1410   0.229E-02    0.490E-02
DAV:  18    -0.553150831693E+03   -0.67453E-05   -0.80749E-06  1410   0.173E-02
   1 F= -.55315083E+03 E0= -.55315083E+03  d E =-.463109E-17

 k-point     1 :       0.0000    0.0000    0.0000
  band No.  band energies     occupation 
    122       3.0072      2.00000
    123       3.1730      2.00000
    124       3.3368      2.00000
    125       4.1299      0.00000
    126       4.5399      0.00000
    127       4.6211      0.00000
```

The thin slab in HSE06, with its cycles, its levels at the two edges and its planar average:

```
       N       E                     dE             d eps       ncg     rms          rms(c)
DAV:   1    -0.932206130045E+02   -0.93221E+02   -0.76479E+00  1710   0.153E+01    0.135E+01
DAV:   2    -0.933137716611E+02   -0.93159E-01   -0.10208E+00  1750   0.585E+00    0.116E+01
DAV:   3    -0.933356339856E+02   -0.21862E-01   -0.10197E+00  1980   0.982E+00    0.239E+00
DAV:   4    -0.932606957912E+02    0.74938E-01   -0.22223E-01  1710   0.447E+00    0.173E+00
DAV:   5    -0.932288499012E+02    0.31846E-01   -0.32381E-01  1950   0.541E+00    0.113E+00
DAV:   6    -0.932368100368E+02   -0.79601E-02   -0.66961E-02  1700   0.299E+00    0.733E-01
DAV:   7    -0.932398311802E+02   -0.30211E-02   -0.18435E-02  1850   0.765E-01    0.616E-01
DAV:   8    -0.932374256397E+02    0.24055E-02   -0.39452E-03  1800   0.665E-01    0.271E-01
DAV:   9    -0.932374257948E+02   -0.15501E-06   -0.42200E-03  2150   0.403E-01    0.132E-01
DAV:  10    -0.932377722203E+02   -0.34643E-03   -0.10780E-03  1810   0.103E-01    0.198E-01
DAV:  11    -0.932377930505E+02   -0.20830E-04   -0.64138E-05  1710   0.381E-02    0.195E-01
DAV:  12    -0.932382901499E+02   -0.49710E-03   -0.47333E-04  1730   0.232E-01    0.228E-01
DAV:  13    -0.932395160983E+02   -0.12259E-02   -0.20538E-03  1770   0.300E-01    0.456E-01
DAV:  14    -0.932400318725E+02   -0.51577E-03   -0.51551E-04  1920   0.125E-01    0.550E-01
DAV:  15    -0.932400768438E+02   -0.44971E-04   -0.49246E-05  1520   0.362E-02    0.572E-01
DAV:  16    -0.932400753121E+02    0.15317E-05   -0.42157E-06   860   0.145E-02
   1 F= -.93240075E+02 E0= -.93240075E+02  d E =-.160029E-21

 k-point     1 :       0.0000    0.0000    0.0000
  band No.  band energies     occupation 
    122      -2.8731      2.00000
    123      -2.7116      2.00000
    124      -2.5683      2.00000
    125      -1.1666      0.00000
    126      -0.6933      0.00000
    127      -0.5455      0.00000

−10.87 3.206; −10.37 3.206; −9.87 3.206; −9.37 3.206; −8.87 3.206; −8.37 3.206; −7.87 3.205; −7.37 3.205; −6.87 3.202; −6.37 3.193; −5.87 3.151; −5.37 2.963; −4.87 2.105; −4.37 −0.770; −3.87 −2.235; −3.37 −1.138; −2.87 −2.517; −2.37 −7.699; −1.87 −7.209; −1.37 −2.306; −0.87 −3.597; −0.37 −10.872; 0.13 −13.481; 0.63 −6.902; 1.13 −1.752; 1.63 −4.746; 2.13 −8.400; 2.63 −5.348; 3.13 −0.936; 3.63 −1.905; 4.13 −1.844; 4.63 0.776; 5.13 2.710; 5.63 3.091; 6.13 3.180; 6.63 3.199; 7.13 3.204; 7.63 3.205; 8.13 3.205; 8.63 3.206; 9.13 3.206; 9.63 3.206; 10.13 3.206; 10.63 3.206
```

The crystal in HSE06:

```
       N       E                     dE             d eps       ncg     rms          rms(c)
DAV:   1    -0.941201866698E+02   -0.94120E+02   -0.73196E+00  2640   0.152E+01    0.131E+01
DAV:   2    -0.941848562363E+02   -0.64670E-01   -0.11012E+00  2820   0.554E+00    0.117E+01
DAV:   3    -0.942089143582E+02   -0.24058E-01   -0.10607E+00  3080   0.108E+01    0.369E+00
DAV:   4    -0.941096062457E+02    0.99308E-01   -0.30989E-01  2880   0.522E+00    0.179E+00
DAV:   5    -0.940985177054E+02    0.11089E-01   -0.32139E-01  3120   0.516E+00    0.123E+00
DAV:   6    -0.940983735245E+02    0.14418E-03   -0.69445E-02  2860   0.302E+00    0.638E-01
DAV:   7    -0.941018908807E+02   -0.35174E-02   -0.22373E-02  2920   0.872E-01    0.576E-01
DAV:   8    -0.941003893159E+02    0.15016E-02   -0.27480E-03  2980   0.535E-01    0.307E-01
DAV:   9    -0.940999711829E+02    0.41813E-03   -0.22339E-03  3340   0.333E-01    0.114E-01
DAV:  10    -0.941001181871E+02   -0.14700E-03   -0.13651E-03  3100   0.233E-01    0.104E-01
DAV:  11    -0.941001359377E+02   -0.17751E-04   -0.16416E-04  2700   0.455E-02    0.878E-02
DAV:  12    -0.941002578974E+02   -0.12196E-03   -0.99112E-05  3040   0.844E-02    0.141E-01
DAV:  13    -0.941000381489E+02    0.21975E-03   -0.17006E-04  2700   0.160E-01    0.499E-02
DAV:  14    -0.941000487223E+02   -0.10573E-04   -0.23865E-04  2740   0.703E-02    0.189E-02
DAV:  15    -0.941000611861E+02   -0.12464E-04   -0.23941E-05  2580   0.188E-02    0.141E-02
DAV:  16    -0.941000615891E+02   -0.40292E-06   -0.68896E-07  1320   0.585E-03
   1 F= -.94100062E+02 E0= -.94100062E+02  d E =-.152840E-15

 k-point     1 :       0.0000    0.0000    0.0000
  band No.  band energies     occupation 
    122       2.5654      2.00000
    123       2.8765      2.00000
    124       2.9795      2.00000
    125       4.2070      0.00000
    126       4.7260      0.00000
    127       4.7985      0.00000
```

| eV | r²SCAN+rVV10 | HSE06 |
| --- | --- | --- |
| Slab (2×2×1): vacuum level | 3.216 | 3.206 |
| Slab: highest filled level | −2.210 | −2.568 |
| Slab: their difference | 5.426 | 5.774 |
| Crystal (3×3×2): highest filled level | 3.337 | 2.979 |
| Crystal: lowest empty level | 4.130 | 4.207 |
| Crystal: gap on that mesh | 0.793 | 1.228 |

HSE06 changes the ionisation energy by 5.774 − 5.426 = +0.348 eV, and the gap by +0.435 eV, to 1.23. The electron affinity therefore changes by −0.087 eV. These changes are applied to every face, which assumes that the thin slab's levels respond as the crystal's do. As a test, the thin slab's own gap goes from 0.958 to 1.401 eV, a change that differs from the crystal's by 0.008 eV. That is taken as the error of the shift, though it tests the gap and not the valence top alone.

### The alignment

| Face | Ionisation energy, r²SCAN+rVV10 (eV) | Electron affinity (eV) | Ionisation energy, shifted by HSE06 (eV) | Electron affinity (eV) |
| --- | --- | --- | --- | --- |
| (100) | 5.26 | 4.47 | 5.61 | 4.38 |
| (101) | 5.77 | 4.97 | 6.11 | 4.89 |
| (111) | 5.70 | 4.90 | 6.05 | 4.82 |

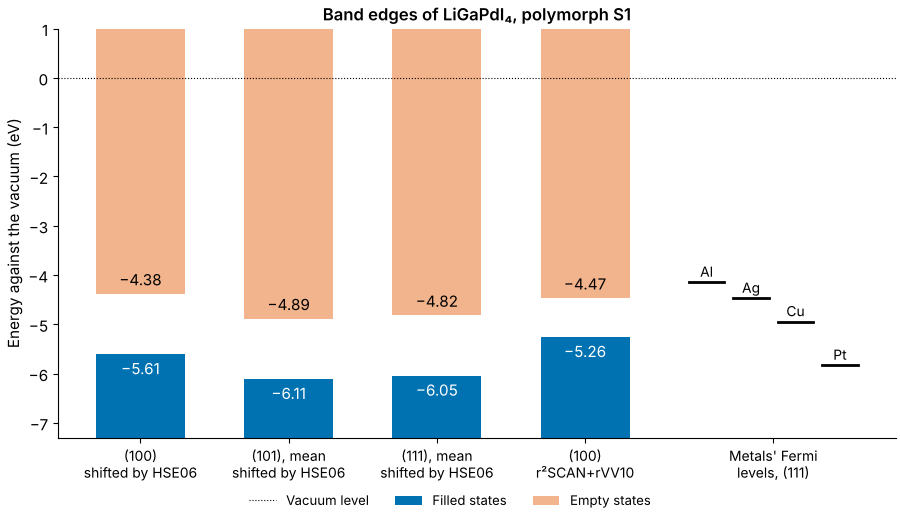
The band edges against the vacuum, face by face, beside the Fermi levels of metals as calculated in r²SCAN+rVV10. A mean is that of a slab's two unlike sides.

In r²SCAN+rVV10 the (100) slab has no state as much as 0.15 eV inside the crystal's gap, on its k-mesh.

By the Schottky–Mott rule a metal of work function Φ has a barrier of Φ less the affinity for electrons, and of the ionisation energy less Φ for holes. A negative barrier means that carriers spill in. Real interfaces have states of their own, which draw the barriers toward a common value. The metals' work functions come from (111) slabs, calculated in r²SCAN+rVV10 by the same method. For each, the Fermi level and the planar average were:

```
Al, 9 layers, 20×20×1 mesh

 E-fermi :   4.0038     XC(G=0):  -7.6679     alpha+bet : -9.9940

−14.64 8.146; −13.14 8.146; −11.64 8.032; −10.14 3.371; −8.64 −3.695; −7.14 −11.490; −5.64 3.044; −4.14 −6.661; −2.64 −9.401; −1.14 3.188; 0.36 −9.142; 1.86 −6.858; 3.36 3.047; 4.86 −11.383; 6.36 −4.547; 7.86 2.814; 9.36 −13.411; 10.86 7.278; 12.36 8.130; 13.86 8.147; 15.36 8.145
```

So Al has 8.146 − (4.004) = 4.14 eV.

```
Ag, 9 layers, 20×20×1 mesh

 E-fermi :   3.0705     XC(G=0):  -8.9833     alpha+bet : -6.3007

−15.12 7.538; −13.62 7.537; −12.12 7.489; −10.62 5.384; −9.12 −10.134; −7.62 −4.396; −6.12 2.654; −4.62 −13.264; −3.12 0.235; −1.62 −0.237; −0.12 −13.071; 1.38 2.918; 2.88 −5.026; 4.38 −9.917; 5.88 3.656; 7.38 −9.875; 8.88 −4.741; 10.38 3.585; 11.88 7.450; 13.38 7.536; 14.88 7.538
```

So Ag has 7.538 − (3.070) = 4.47 eV.

```
Cu, 10 layers, 22×22×1 mesh

 E-fermi :   1.7365     XC(G=0):  -9.4817     alpha+bet : -7.3724

−14.81 6.679; −13.31 6.674; −11.81 6.627; −10.31 4.255; −8.81 −5.879; −7.31 −8.695; −5.81 −1.137; −4.31 0.255; −2.81 −7.567; −1.31 −7.301; 0.19 0.661; 1.69 −1.623; 3.19 −9.003; 4.69 −5.147; 6.19 1.355; 7.69 −3.765; 9.19 −9.046; 10.69 5.743; 12.19 6.656; 13.69 6.675; 15.19 6.680
```

So Cu has 6.679 − (1.736) = 4.94 eV.

```
Pt, 9 layers, 20×20×1 mesh

 E-fermi :   4.3449     XC(G=0): -10.1580     alpha+bet : -9.2344

−14.69 10.172; −13.19 10.170; −11.69 10.127; −10.19 6.765; −8.69 −10.223; −7.19 −10.721; −5.69 3.965; −4.19 −12.144; −2.69 −10.215; −1.19 3.995; 0.31 −12.902; 1.81 −9.117; 3.31 3.831; 4.81 −13.684; 6.31 −8.427; 7.81 4.113; 9.31 −14.334; 10.81 9.616; 12.31 10.164; 13.81 10.171; 15.31 10.172
```

So Pt has 10.172 − (4.345) = 5.83 eV.

The barriers are those on (100) in the HSE06-shifted levels, whose ionisation energy is 5.61 eV and affinity 4.38 eV. Another face's differ as its edges do.

| Metal | Φ on (111) (eV) | Barrier for electrons (eV) | Barrier for holes (eV) |
| --- | --- | --- | --- |
| Al | 4.14 | −0.24 | 1.47 |
| Ag | 4.47 | 0.09 | 1.14 |
| Cu | 4.94 | 0.56 | 0.67 |
| Pt | 5.83 | 1.45 | −0.22 |

### Result

On (100), the lowest of the faces that give band edges in DFT, the ionisation energy is 5.61 ± 0.05 eV and the electron affinity 4.38 ± 0.05 eV in the HSE06-shifted levels, with a gap of 1.23 eV. The error in eV is 0.030 for the inner cores' scatter, 0.040 for the last step of the relaxation, 0.006 for the mesh and 0.008 for the hybrid's shift, which combine as √(0.030² + 0.040² + 0.006² + 0.008²) = 0.051, and leaves out the functional's own. In r²SCAN+rVV10 they are 5.26 and 4.47 eV, which shows how much the functional matters. In the HSE06-shifted levels they are 6.11 and 4.89 eV on (101) and 6.05 and 4.82 eV on (111).

By the Schottky–Mott rule, which ignores the interface's own states, the barrier for electrons from Al is none, and that for holes from Pt is none. Water's redox levels weren't simulated, so nothing is claimed about splitting it.

### Limits

The faces are clean and in vacuum. Water, adsorbates or another termination add dipoles, which would move these levels. Spin–orbit coupling is left out, and would move an edge that lies on a heavy element.

## Adsorption of small molecules on LiGaPdI₄, polymorph S1

### Set-up

The slabs are cut from polymorph S1, as DFT relaxed it. Its indices are those of the surface energies.

The adsorption energy is E = E_both − E_slab − E_molecule, which is negative where the molecule binds. It bears on how the crystal takes to air, and on its use as a sensor or a catalyst.

The face is (100), on its best cut. It is in a slab of 56 atoms whose surface cell is 8.47 by 12.02 Å at 90.0°, with one molecule in it. The sites are searched in PET-MAD, an open machine-learned potential trained on r²SCAN, with the D3 dispersion correction added. D3 alone treats Pd as Ag. In each try the molecule is turned at random, lowered at a random place until it touches, and relaxed together with 14 of the slab's atoms. Those over 4 Å under the top are held. Water is also started split, as OH and H. A molecule counts as split if its own bonds have changed. After each try the molecule is taken away and the face relaxed again. If that lies over 0.05 eV under the clean face, the molecule has also set off a change of the face, and E_slab is the changed face's energy. A try doesn't count if it gains over 6 eV, if it only swaps an H with the slab, or if the molecule or a piece of it ends over 4.5 Å from the slab.

### The search

PET-MAD returned −172.6477 eV for the clean slab, and the following for the molecules alone.

| Molecule | Energy (eV) | Bonds (Å) |
| --- | --- | --- |
| H₂O | −15.3019 | O–H 0.96, O–H 0.96 |
| CO₂ | −24.7570 | C–O 1.16, C–O 1.16 |
| CO | −16.0395 | O–C 1.13 |
| NH₃ | −20.7768 | N–H 1.01, N–H 1.01, N–H 1.01 |

#### H₂O

The contacts are the shortest distance from each of the molecule's elements to the slab, and name the molecule's atom first. The height is its mean above the face's outermost atom.

| Started | Ended | Energy (eV) | E_slab (eV) | Adsorption energy (eV) | Its bonds (Å) | Closest contacts (Å) | Height (Å) | Face's largest move (Å) | Counts |
| --- | --- | --- | --- | --- | --- | --- | --- | --- | --- |
| whole | whole | −188.7511 | −172.6477 | −0.801 | O–H 0.96, O–H 0.97 | O–Li 1.95, H–Li 2.45 | −0.12 | 0.70 | yes |
| whole | whole | −188.7474 | −172.6477 | −0.798 | O–H 0.96, O–H 0.97 | O–Li 1.96, H–Li 2.42 | 0.14 | 0.54 | yes |
| whole | whole | −188.7389 | −172.6477 | −0.789 | O–H 0.96, O–H 0.97 | O–Li 1.96, H–Li 2.44 | −0.09 | 0.58 | yes |
| split | whole | −188.6911 | −172.6477 | −0.742 | O–H 0.96, O–H 0.97 | O–Li 1.98, H–Li 2.43 | 1.52 | 0.38 | yes |
| split | whole | −188.6903 | −172.6477 | −0.741 | O–H 0.96, O–H 0.97 | O–Li 1.98, H–Li 2.41 | 1.54 | 0.41 | yes |
| whole | whole | −188.6887 | −172.6477 | −0.739 | O–H 0.96, O–H 0.97 | O–Li 1.98, H–Li 2.44 | 1.53 | 0.40 | yes |
| whole | whole | −188.6840 | −172.6477 | −0.734 | O–H 0.96, O–H 0.96 | O–Li 1.97, H–Li 2.41 | 1.58 | 0.31 | yes |
| whole | whole | −188.6803 | −172.6477 | −0.731 | O–H 0.96, O–H 0.97 | O–Li 1.97, H–Li 2.40 | 1.50 | 0.34 | yes |
| whole | whole | −188.6721 | −172.6477 | −0.722 | O–H 0.96, O–H 0.96 | O–Li 1.97, H–Li 2.45 | 1.38 | 0.35 | yes |
| split | whole | −188.1302 | −172.6477 | −0.181 | O–H 0.96, O–H 0.96 | H–I 3.01, O–I 3.56 | 2.73 | 0.14 | yes |
| whole | whole | −188.1276 | −172.6477 | −0.178 | O–H 0.96, O–H 0.96 | H–I 3.13, O–I 3.51 | 2.78 | 0.13 | yes |
| whole | whole | −188.1062 | −172.6477 | −0.157 | O–H 0.96, O–H 0.96 | H–I 3.00, O–I 3.86 | 1.22 | 0.04 | yes |
| whole | whole | −188.1056 | −172.6477 | −0.156 | O–H 0.96, O–H 0.96 | H–I 3.03, O–I 3.77 | 1.40 | 0.13 | yes |
| whole | whole | −188.0965 | −172.6477 | −0.147 | O–H 0.96, O–H 0.96 | H–I 2.96, O–I 3.87 | 0.85 | 0.05 | yes |
| whole | whole | −188.0960 | −172.6477 | −0.146 | O–H 0.96, O–H 0.96 | H–I 2.85, O–I 3.80 | 2.96 | 0.11 | yes |
| whole | whole | −188.0876 | −172.6477 | −0.138 | O–H 0.96, O–H 0.96 | H–I 3.00, O–I 3.79 | 2.78 | 0.14 | yes |
| whole | whole | −188.0637 | −172.6477 | −0.114 | O–H 0.96, O–H 0.96 | H–I 2.87, O–I 3.82 | 3.40 | 0.09 | yes |
| split | whole | −187.9861 | −172.6477 | −0.037 | O–H 0.97, O–H 0.97 | H–I 2.86, O–I 3.17 | 0.85 | 0.34 | yes, though still falling |
| split | split | −186.1923 | −172.6477 | 1.757 | O–H 0.96 | H–I 1.68, O–Li 1.72 | 0.72 | 0.85 | yes |
| split | split | −186.1246 | −172.6477 | 1.825 | O–H 0.96 | H–I 1.67, O–Li 1.74 | −0.24 | 2.73 | yes |
| split | split | −185.9671 | −172.6477 | 1.982 | O–H 0.95 | H–Pd 1.51, O–Li 1.66 | −0.06 | 1.03 | yes |
| split | split | −185.7261 | −172.6477 | 2.223 | O–H 0.96 | H–I 1.67, O–Li 1.71 | −0.19 | 1.51 | yes |
| split | split | −185.4749 | −172.6477 | 2.475 | O–H 0.95 | O–Li 1.64, H–I 1.80 | −0.48 | 1.24 | yes |
| split | split | −185.3848 | −172.6477 | 2.565 | O–H 0.96 | H–I 1.65, O–Ga 1.82 | −0.94 | 1.53 | yes |
| split | split | −185.2724 | −172.6477 | 2.677 | O–H 0.98 | H–Pd 1.53, O–I 2.25 | 0.29 | 0.98 | yes, though still falling |
| split | split | −185.0775 | −172.6477 | 2.872 | O–H 0.97 | H–I 1.69, O–I 2.13 | −0.78 | 0.26 | yes |
| split | split | −184.7120 | −172.6477 | 3.238 | O–H 0.97 | H–I 1.64, O–I 2.15 | −0.71 | 0.68 | yes |
| split | split | −184.1388 | −172.6477 | 3.811 | O–H 0.97 | H–I 1.88, O–I 2.13 | −1.06 | 0.57 | yes |

#### CO₂

| Started | Ended | Energy (eV) | E_slab (eV) | Adsorption energy (eV) | Its bonds (Å) | Closest contacts (Å) | Height (Å) | Face's largest move (Å) | Counts |
| --- | --- | --- | --- | --- | --- | --- | --- | --- | --- |
| whole | whole | −197.9719 | −172.6477 | −0.567 | C–O 1.15, C–O 1.17 | O–Li 2.04, C–Li 2.96 | 0.99 | 0.26 | yes |
| whole | whole | −197.9040 | −172.6477 | −0.499 | C–O 1.15, C–O 1.17 | O–Li 2.06, C–Li 2.90 | 2.16 | 0.20 | yes |
| whole | whole | −197.9028 | −172.6477 | −0.498 | C–O 1.15, C–O 1.17 | O–Li 2.05, C–Li 2.95 | 2.03 | 0.18 | yes |
| whole | whole | −197.7171 | −172.6477 | −0.312 | C–O 1.16, C–O 1.16 | O–Li 3.63, C–I 3.75 | 1.73 | 0.10 | yes |
| whole | whole | −197.7145 | −172.6477 | −0.310 | C–O 1.16, C–O 1.16 | O–I 3.79, C–I 3.88 | 1.74 | 0.03 | yes |
| whole | whole | −197.7119 | −172.6477 | −0.307 | C–O 1.16, C–O 1.16 | O–I 4.13, C–I 4.17 | 1.26 | 0.04 | yes |
| whole | whole | −197.7078 | −172.6477 | −0.303 | C–O 1.16, C–O 1.16 | O–I 3.73, C–I 3.73 | 1.53 | 0.07 | yes |
| whole | whole | −197.6973 | −172.6477 | −0.293 | C–O 1.16, C–O 1.16 | O–I 4.04, C–I 4.05 | 3.96 | 0.04 | yes |
| whole | whole | −197.6927 | −172.6477 | −0.288 | C–O 1.16, C–O 1.16 | O–I 3.67, C–I 3.87 | 1.31 | 0.10 | yes |
| whole | whole | −197.6717 | −172.6477 | −0.267 | C–O 1.16, C–O 1.16 | O–I 4.48, C–I 4.84 | 4.60 | 0.06 | yes |
| whole | whole | −197.6524 | −172.6477 | −0.248 | C–O 1.16, C–O 1.16 | C–I 3.74, O–I 3.82 | 1.11 | 0.04 | yes |
| whole | whole | −197.6515 | −172.6477 | −0.247 | C–O 1.16, C–O 1.16 | O–I 4.25, C–I 4.43 | 4.29 | 0.07 | yes |
| whole | whole | −197.6500 | −172.6477 | −0.245 | C–O 1.16, C–O 1.16 | C–I 3.69, O–I 3.85 | 3.37 | 0.05 | yes |
| whole | whole | −197.6422 | −172.6477 | −0.238 | C–O 1.16, C–O 1.16 | C–I 3.65, O–I 3.80 | 3.14 | 0.06 | yes |

#### CO

| Started | Ended | Energy (eV) | E_slab (eV) | Adsorption energy (eV) | Its bonds (Å) | Closest contacts (Å) | Height (Å) | Face's largest move (Å) | Counts |
| --- | --- | --- | --- | --- | --- | --- | --- | --- | --- |
| whole | whole | −188.9233 | −172.6477 | −0.236 | O–C 1.13 | O–Li 2.17, C–Li 3.20 | 0.57 | 0.31 | yes |
| whole | whole | −188.8626 | −172.6477 | −0.175 | O–C 1.13 | O–Li 2.20, C–Li 3.20 | 1.99 | 0.17 | yes |
| whole | whole | −188.8163 | −172.6477 | −0.129 | O–C 1.13 | C–I 3.84, O–I 4.01 | 1.69 | 0.04 | yes |
| whole | whole | −188.8107 | −172.6477 | −0.124 | O–C 1.13 | C–I 3.67, O–I 3.97 | 1.61 | 0.07 | yes |
| whole | whole | −188.8083 | −172.6477 | −0.121 | O–C 1.13 | C–I 3.63, O–I 3.89 | 0.88 | 0.05 | yes |
| whole | whole | −188.8020 | −172.6477 | −0.115 | O–C 1.13 | C–Li 3.69, O–Li 4.06 | 0.55 | 0.06 | yes |
| whole | whole | −188.8018 | −172.6477 | −0.115 | O–C 1.13 | C–I 3.76, O–Li 4.01 | 2.74 | 0.07 | yes |
| whole | whole | −188.7984 | −172.6477 | −0.111 | O–C 1.13 | C–I 3.78, O–I 4.02 | 1.11 | 0.07 | yes |
| whole | whole | −188.7800 | −172.6477 | −0.093 | O–C 1.13 | C–I 3.82, O–I 3.88 | 2.21 | 0.09 | yes |
| whole | whole | −188.7738 | −172.6477 | −0.087 | O–C 1.13 | C–I 3.90, O–I 4.26 | 3.55 | 0.08 | yes |
| whole | whole | −188.7677 | −172.6477 | −0.081 | O–C 1.13 | C–I 3.99, O–I 4.10 | 3.81 | 0.06 | yes |
| whole | whole | −188.7595 | −172.6477 | −0.072 | O–C 1.13 | C–I 3.96, O–I 4.24 | 3.67 | 0.07 | yes |
| whole | whole | −188.7591 | −172.6477 | −0.072 | O–C 1.13 | C–I 3.79, O–I 4.12 | 3.81 | 0.07 | yes |
| whole | whole | −188.7564 | −172.6477 | −0.069 | O–C 1.13 | C–I 3.63, O–I 3.97 | 3.38 | 0.08 | yes |

#### NH₃

| Started | Ended | Energy (eV) | E_slab (eV) | Adsorption energy (eV) | Its bonds (Å) | Closest contacts (Å) | Height (Å) | Face's largest move (Å) | Counts |
| --- | --- | --- | --- | --- | --- | --- | --- | --- | --- |
| whole | whole | −194.3732 | −172.6477 | −0.949 | N–H 1.01, N–H 1.01, N–H 1.02 | N–Li 2.05, H–Li 2.48 | 0.36 | 0.51 | yes |
| whole | whole | −194.3725 | −172.6477 | −0.948 | N–H 1.01, N–H 1.01, N–H 1.02 | N–Li 2.06, H–Li 2.47 | 0.23 | 0.59 | yes |
| whole | whole | −194.2934 | −172.6477 | −0.869 | N–H 1.01, N–H 1.01, N–H 1.02 | N–Li 2.05, H–Li 2.47 | 1.81 | 0.30 | yes |
| whole | whole | −194.2910 | −172.6477 | −0.867 | N–H 1.01, N–H 1.01, N–H 1.02 | N–Li 2.06, H–Li 2.48 | 1.82 | 0.35 | yes |
| whole | whole | −194.2866 | −172.6477 | −0.862 | N–H 1.01, N–H 1.01, N–H 1.02 | N–Li 2.06, H–Li 2.47 | 1.70 | 0.36 | yes |
| whole | whole | −194.2864 | −172.6477 | −0.862 | N–H 1.01, N–H 1.01, N–H 1.02 | N–Li 2.06, H–Li 2.50 | 1.62 | 0.37 | yes |
| whole | whole | −193.5931 | −172.6477 | −0.169 | N–H 1.01, N–H 1.01, N–H 1.01 | H–I 3.14, N–I 3.95 | 1.68 | 0.08 | yes |
| whole | whole | −193.5815 | −172.6477 | −0.157 | N–H 1.01, N–H 1.01, N–H 1.01 | H–Li 3.04, N–Li 3.66 | 0.72 | 0.05 | yes |
| whole | whole | −193.5726 | −172.6477 | −0.148 | N–H 1.01, N–H 1.01, N–H 1.01 | H–I 3.42, N–I 3.89 | 1.73 | 0.08 | yes |
| whole | whole | −193.5486 | −172.6477 | −0.124 | N–H 1.01, N–H 1.01, N–H 1.01 | H–I 3.33, N–I 4.09 | 3.54 | 0.09 | yes |
| whole | whole | −193.5415 | −172.6477 | −0.117 | N–H 1.01, N–H 1.01, N–H 1.01 | H–I 3.16, N–I 3.96 | 3.42 | 0.10 | yes |
| whole | whole | −193.5399 | −172.6477 | −0.115 | N–H 1.01, N–H 1.01, N–H 1.01 | H–I 3.52, N–I 4.22 | 1.33 | 0.07 | yes |
| whole | whole | −193.5366 | −172.6477 | −0.112 | N–H 1.01, N–H 1.01, N–H 1.01 | H–I 3.40, N–I 4.16 | 3.48 | 0.07 | yes |
| whole | whole | −193.4991 | −172.6477 | −0.075 | N–H 1.01, N–H 1.01, N–H 1.01 | H–I 3.21, N–I 3.84 | 3.58 | 0.08 | yes |

For the most strongly bound try, NH₃, E = −194.3732 − (−172.6477) − (−20.7768) = −0.949 eV.

### The check in DFT

These lowest tries are run as they are in r²SCAN+rVV10, with a dipole correction, a 600 eV cutoff and a 2×2×1 mesh. Forces remain, since DFT relaxes nothing here and the held atoms never moved. For the clean slab VASP printed:

```
       N       E                     dE             d eps       ncg     rms          rms(c)
DAV:   1    -0.110389688587E+04   -0.11039E+04   -0.13939E+01  3048   0.119E+01    0.962E+00
DAV:   2    -0.110379513979E+04    0.10175E+00   -0.11483E+00  3608   0.756E+00    0.630E+00
DAV:   3    -0.110381696247E+04   -0.21823E-01   -0.39418E-01  3552   0.427E+00    0.440E+00
DAV:   4    -0.110381752779E+04   -0.56532E-03   -0.13632E-01  4120   0.210E+00    0.361E+00
DAV:   5    -0.110382550169E+04   -0.79739E-02   -0.66764E-02  4152   0.140E+00    0.340E+00
DAV:   6    -0.110382017000E+04    0.53317E-02   -0.43408E-02  4080   0.102E+00    0.883E-01
DAV:   7    -0.110382177034E+04   -0.16003E-02   -0.19514E-02  3920   0.789E-01    0.852E-01
DAV:   8    -0.110382150475E+04    0.26560E-03   -0.60414E-03  3664   0.278E-01    0.669E-01
DAV:   9    -0.110382153723E+04   -0.32486E-04   -0.26851E-03  3784   0.212E-01    0.469E-01
DAV:  10    -0.110382076548E+04    0.77175E-03   -0.97852E-04  3480   0.217E-01    0.462E-01
DAV:  11    -0.110382209884E+04   -0.13334E-02   -0.45416E-04  3104   0.126E-01    0.496E-01
DAV:  12    -0.110382186861E+04    0.23023E-03   -0.74614E-05  1856   0.457E-02    0.289E-01
DAV:  13    -0.110382201696E+04   -0.14835E-03   -0.36385E-05  1792   0.445E-02    0.394E-01
DAV:  14    -0.110382172737E+04    0.28958E-03   -0.29881E-05  1736   0.432E-02    0.112E-01
DAV:  15    -0.110382176829E+04   -0.40914E-04   -0.32364E-05  1824   0.265E-02
   1 F= -.11038218E+04 E0= -.11038218E+04  d E =-.314022E-15

  FREE ENERGIE OF THE ION-ELECTRON SYSTEM (eV)
  ---------------------------------------------------
  free  energy   TOTEN  =     -1103.82176829 eV

  energy  without entropy=    -1103.82176829  energy(sigma->0) =    -1103.82176829

 dipolmoment           0.000000      0.000000     -0.017223 electrons x Angstroem
```

With NH₃:

```
       N       E                     dE             d eps       ncg     rms          rms(c)
DAV:   1    -0.112500068299E+04   -0.11250E+04   -0.62675E-02  3672   0.236E+00    0.872E-01
DAV:   2    -0.112499134072E+04    0.93423E-02   -0.10719E-01  3520   0.317E+00    0.645E-01
DAV:   3    -0.112498372782E+04    0.76129E-02   -0.17950E-02  3144   0.128E+00    0.133E-01
DAV:   4    -0.112498438235E+04   -0.65453E-03   -0.70425E-03  3288   0.219E-01    0.571E-02
DAV:   5    -0.112498440975E+04   -0.27403E-04   -0.22779E-04  2504   0.533E-02    0.539E-02
DAV:   6    -0.112498440980E+04   -0.50626E-07   -0.23006E-05  1848   0.241E-02    0.520E-02
DAV:   7    -0.112498441236E+04   -0.25537E-05   -0.12340E-05  1816   0.166E-02    0.552E-02
DAV:   8    -0.112498439050E+04    0.21860E-04   -0.20061E-05  1816   0.287E-02
   1 F= -.11249844E+04 E0= -.11249844E+04  d E =-.122287E-12

  FREE ENERGIE OF THE ION-ELECTRON SYSTEM (eV)
  ---------------------------------------------------
  free  energy   TOTEN  =     -1124.98439050 eV

  energy  without entropy=    -1124.98439050  energy(sigma->0) =    -1124.98439050

 dipolmoment           0.000000      0.000000     -0.247616 electrons x Angstroem

 POSITION                                       TOTAL-FORCE (eV/Angst)
 -----------------------------------------------------------------------------------
      5.33480      8.12444     24.60501        -0.065441      0.018115      0.047849
      6.88208      8.24577     25.09144         0.057845      0.063759      0.076825
      6.49655      8.42093     23.52440         0.014296     -0.008680     -0.034433
      1.87383     11.48834      8.19955        -0.013027      0.020305     -0.033990
      4.32649      8.85966      9.72171        -0.014975      0.035425     -0.012835
      4.23337      3.00417     13.57344        -0.016829      0.027355     -0.015558
      6.51437      6.00834     15.85444        -0.006456     -0.002258     -0.020220
      1.95236      0.00000     15.85444        -0.012822      0.006174      0.025271
      4.23337      9.01250     18.13545         0.001110      0.013105      0.011209
      4.15269      2.90271     21.94902         0.049062      0.020790      0.024608
      6.53636      5.94496     23.71143        -0.013145      0.060984      0.055233
      6.28691      7.87681     24.36003         0.005705     -0.119177     -0.043107
      8.36212      8.79980      9.35775         0.038269     -0.041455     -0.056746
      2.21387     11.96539     11.68520         0.032005      0.003827     -0.028835
      6.18818      5.95913     11.60735        -0.008680     -0.009616      0.035620
      0.00000      3.00417     13.87177         0.019925     -0.015819      0.044831
      0.00000      9.01250     17.83711        -0.014990     -0.003580     -0.060908
      2.30442     11.95909     20.10362        -0.129576      0.001254      0.008792
      6.25286      5.95705     20.02369        -0.024826     -0.096213      0.017399
      0.07760      2.84668     22.42109        -0.040043     -0.048495     -0.196194
      0.24805     10.47922     11.24277        -0.033883      0.004784     -0.102661
      8.15545      7.48343     11.42449        -0.023524     -0.009960     -0.050672
      0.27937      1.48764     11.89733        -0.002284      0.016292      0.051393
      8.19909      4.49857     11.90329         0.012560     -0.011181      0.037769
      0.26764     10.50690     19.80560        -0.030045      0.200101     -0.059768
      8.18736      7.49597     19.81156         0.072207     -0.040447     -0.113301
      0.36894      1.49074     20.35574        -0.155210     -0.036309     -0.116402
      8.18748      4.43499     20.47640         0.189184      0.017337     -0.069407
      6.40858      9.04399      7.69405        -0.028505      0.012236     -0.040874
      1.99577      8.88395      7.68050         0.032724      0.038707     -0.008017
      8.08044      0.25774      9.30144        -0.008719     -0.019017      0.054664
      0.27639      5.84403      9.35300         0.008837     -0.008025     -0.011148
      3.99223     11.97800      9.70247         0.025187     -0.031110     -0.059042
      4.51524      6.02336      9.65646        -0.027943     -0.016518     -0.065317
      2.27110      3.18380     11.29583        -0.022782     -0.040143     -0.000692
      6.16623      2.83912     11.34252         0.003018     -0.008587     -0.051417
      6.16641      9.19348     11.94874         0.053274      0.024883      0.046304
      2.26874      8.86659     11.93100        -0.079779      0.043173      0.026612
      4.53142      5.99633     13.64339        -0.010032      0.013669      0.154535
      3.93531      0.01200     13.64339         0.033507     -0.015087      0.180095
      0.30567      6.18438     13.91003         0.029928     -0.024175      0.130542
      8.16106     11.84063     13.91003        -0.017598     -0.007911     -0.038325
      2.02231      2.99216     15.55639        -0.048707      0.009475     -0.046352
      6.44442      3.01617     15.55639         0.040829     -0.017001     -0.026647
      6.44442      9.00050     16.15250        -0.003073     -0.006766      0.028197
      2.02231      9.02451     16.15250        -0.002903     -0.002431      0.009682
      8.16106      0.17604     17.79885        -0.001522     -0.035037     -0.012678
      0.30567      5.83229     17.79885         0.016980      0.014439      0.020528
      3.93531     12.00467     18.06550         0.052018     -0.034294     -0.159956
      4.53142      6.02034     18.06550        -0.006003      0.050787     -0.247239
      2.30032      3.18514     19.76014         0.017211      0.030254     -0.065447
      6.19799      2.85826     19.77788        -0.069411     -0.075505     -0.040069
      6.23266      9.17547     20.46773        -0.169571      0.045252      0.004680
      2.27200      8.87265     20.40595         0.156836      0.006997      0.058369
      4.45085      5.94579     21.94745        -0.058037     -0.019189      0.075205
      3.94742      0.01793     22.07656         0.104687     -0.025863      0.102813
      0.41761      6.22402     22.32934         0.067414      0.026926      0.161617
      8.10664     11.91853     22.36222        -0.021687     -0.066902      0.145472
      2.08639      3.05188     24.00426         0.116134      0.013107      0.128184
      6.48017      3.10016     24.03432        -0.068725      0.057241      0.123959
 -----------------------------------------------------------------------------------
    total drift:                                0.049010     -0.007968     -0.046629
```

For NH₃ alone:

```
  FREE ENERGIE OF THE ION-ELECTRON SYSTEM (eV)
  ---------------------------------------------------
  free  energy   TOTEN  =       -20.19720939 eV

  energy  without entropy=      -20.19720939  energy(sigma->0) =      -20.19720939
```

So E = −1124.9844 − (−1103.8218) − (−20.1972) = −0.965 eV, against PET-MAD's −0.949. The largest force on the molecule's atoms is 0.13 eV/Å.

With H₂O:

```
       N       E                     dE             d eps       ncg     rms          rms(c)
DAV:   1    -0.111973320114E+04   -0.11197E+04   -0.13510E+01  3112   0.116E+01    0.827E+00
DAV:   2    -0.111969309816E+04    0.40103E-01   -0.14077E+00  3880   0.675E+00    0.735E+00
DAV:   3    -0.111970987023E+04   -0.16772E-01   -0.27982E-01  3744   0.240E+00    0.586E+00
DAV:   4    -0.111972553232E+04   -0.15662E-01   -0.15897E-01  4368   0.214E+00    0.410E+00
DAV:   5    -0.111972067477E+04    0.48576E-02   -0.79564E-02  4008   0.200E+00    0.261E+00
DAV:   6    -0.111972050066E+04    0.17411E-03   -0.43446E-02  4128   0.139E+00    0.141E+00
DAV:   7    -0.111971881327E+04    0.16874E-02   -0.18200E-02  4000   0.707E-01    0.619E-01
DAV:   8    -0.111971846978E+04    0.34349E-03   -0.12411E-02  4272   0.471E-01    0.415E-01
DAV:   9    -0.111971839400E+04    0.75776E-04   -0.33541E-03  3536   0.203E-01    0.158E-01
DAV:  10    -0.111971905185E+04   -0.65784E-03   -0.11174E-03  3552   0.169E-01    0.412E-01
DAV:  11    -0.111971842260E+04    0.62925E-03   -0.38417E-04  3072   0.104E-01    0.213E-01
DAV:  12    -0.111971928573E+04   -0.86313E-03   -0.16288E-04  2304   0.115E-01    0.435E-01
DAV:  13    -0.111971915491E+04    0.13082E-03   -0.50223E-05  1968   0.427E-02    0.301E-01
DAV:  14    -0.111971894539E+04    0.20952E-03   -0.47376E-05  1976   0.317E-02    0.780E-02
DAV:  15    -0.111971893829E+04    0.71011E-05   -0.36124E-05  1952   0.283E-02
   1 F= -.11197189E+04 E0= -.11197189E+04  d E =-.198348E-20

  FREE ENERGIE OF THE ION-ELECTRON SYSTEM (eV)
  ---------------------------------------------------
  free  energy   TOTEN  =     -1119.71893829 eV

  energy  without entropy=    -1119.71893829  energy(sigma->0) =    -1119.71893829

 dipolmoment           0.000000      0.000000     -0.062727 electrons x Angstroem

 POSITION                                       TOTAL-FORCE (eV/Angst)
 -----------------------------------------------------------------------------------
      6.03719      8.50850     23.29080        -0.018482     -0.002221     -0.023011
      7.12076      8.61351     24.35936         0.050216      0.032974      0.018136
      1.87383     11.48834      8.19955        -0.011219      0.021514     -0.035336
      4.32649      8.85966      9.72171        -0.013212      0.036340     -0.013924
      4.23337      3.00417     13.57344        -0.015071      0.027923     -0.017429
      6.51437      6.00834     15.85444        -0.003039     -0.001582     -0.024623
      1.95236      0.00000     15.85444        -0.010230      0.007697      0.026552
      4.23337      9.01250     18.13545        -0.007727      0.018662      0.003412
      4.17433      2.89776     21.97394         0.061178      0.025685      0.021954
      6.58773      6.15766     23.68618        -0.007520      0.032673      0.039537
      6.38519      8.06214     24.07793        -0.016655     -0.065095      0.007845
      8.36212      8.79980      9.35775         0.040284     -0.041021     -0.058535
      2.21387     11.96539     11.68520         0.033969      0.005773     -0.030131
      6.18818      5.95913     11.60735        -0.006205     -0.008161      0.033205
      0.00000      3.00417     13.87177         0.021978     -0.015277      0.043579
      0.00000      9.01250     17.83711         0.002310      0.004881     -0.069380
      2.30321     11.95933     20.10918        -0.105746      0.018573      0.005326
      6.25286      5.95705     20.02369         0.008685     -0.133412      0.017744
      0.08821      2.87210     22.41613        -0.036466     -0.042235     -0.148698
      0.24805     10.47922     11.24277        -0.031991      0.006790     -0.105242
      8.15545      7.48343     11.42449        -0.021528     -0.008519     -0.051869
      0.27937      1.48764     11.89733        -0.000683      0.017646      0.048681
      8.19909      4.49857     11.90329         0.015158     -0.011379      0.035388
      0.26764     10.50690     19.80560        -0.040614      0.215332     -0.056076
      8.18736      7.49597     19.81156         0.059329     -0.006776     -0.098680
      0.36501      1.48838     20.36142        -0.128472     -0.018617     -0.112564
      8.19444      4.43429     20.45219         0.168472      0.031574     -0.070901
      6.40858      9.04399      7.69405        -0.027093      0.013081     -0.044171
      1.99577      8.88395      7.68050         0.034900      0.039612     -0.011164
      8.08044      0.25774      9.30144        -0.006450     -0.017331      0.052138
      0.27639      5.84403      9.35300         0.010874     -0.006822     -0.013961
      3.99223     11.97800      9.70247         0.026842     -0.029783     -0.061692
      4.51524      6.02336      9.65646        -0.026363     -0.014590     -0.067243
      2.27110      3.18380     11.29583        -0.020610     -0.039649     -0.002479
      6.16623      2.83912     11.34252         0.004647     -0.007783     -0.052867
      6.16641      9.19348     11.94874         0.054197      0.025492      0.044608
      2.26874      8.86659     11.93100        -0.077324      0.043783      0.024260
      4.53142      5.99633     13.64339        -0.008912      0.015402      0.153557
      3.93531      0.01200     13.64339         0.034837     -0.012983      0.178304
      0.30567      6.18438     13.91003         0.031133     -0.022280      0.128988
      8.16106     11.84063     13.91003        -0.015274     -0.005804     -0.039850
      2.02231      2.99216     15.55639        -0.047871      0.010022     -0.047729
      6.44442      3.01617     15.55639         0.043177     -0.015732     -0.027601
      6.44442      9.00050     16.15250        -0.006531     -0.007743      0.029923
      2.02231      9.02451     16.15250        -0.002638     -0.004152      0.007453
      8.16106      0.17604     17.79885        -0.001469     -0.035437     -0.008354
      0.30567      5.83229     17.79885         0.018925      0.033380     -0.001309
      3.93531     12.00467     18.06550         0.038503     -0.031937     -0.141959
      4.53142      6.02034     18.06550        -0.004018      0.057679     -0.220743
      2.30032      3.18514     19.76014         0.042788     -0.000519     -0.058623
      6.19799      2.85826     19.77788        -0.087086     -0.074990     -0.034247
      6.22966      9.18273     20.46988        -0.163239      0.069479      0.016647
      2.27577      8.88244     20.40454         0.190980     -0.046901      0.060037
      4.47628      5.96763     21.96668        -0.050499     -0.025765      0.047655
      3.94382      0.02201     22.08362         0.092658     -0.071139      0.091961
      0.47531      6.20455     22.30091         0.036721      0.067432      0.206915
      8.10183     11.92486     22.37264        -0.038906     -0.082189      0.143415
      2.10359      3.05569     23.99774         0.040690      0.013454      0.154072
      6.50989      3.18232     24.03068        -0.104309      0.014969      0.109101
 -----------------------------------------------------------------------------------
    total drift:                               -0.059724     -0.072994      0.043858
```

For H₂O alone:

```
  FREE ENERGIE OF THE ION-ELECTRON SYSTEM (eV)
  ---------------------------------------------------
  free  energy   TOTEN  =       -15.06444121 eV

  energy  without entropy=      -15.06444121  energy(sigma->0) =      -15.06444121
```

So E = −1119.7189 − (−1103.8218) − (−15.0644) = −0.833 eV, against PET-MAD's −0.801. The largest force on the molecule's atoms is 0.07 eV/Å.

With CO₂:

```
       N       E                     dE             d eps       ncg     rms          rms(c)
DAV:   1    -0.112945189334E+04   -0.11295E+04   -0.48406E-03  3720   0.714E-01    0.261E-01
DAV:   2    -0.112945080649E+04    0.10869E-02   -0.53909E-03  3264   0.971E-01    0.178E-01
DAV:   3    -0.112945032081E+04    0.48568E-03   -0.11637E-03  3016   0.367E-01    0.534E-02
DAV:   4    -0.112945036173E+04   -0.40918E-04   -0.65154E-04  3160   0.716E-02    0.509E-02
DAV:   5    -0.112945036919E+04   -0.74565E-05   -0.37475E-05  1912   0.284E-02    0.554E-02
DAV:   6    -0.112945037437E+04   -0.51859E-05   -0.15315E-05  1824   0.249E-02    0.625E-02
DAV:   7    -0.112945037334E+04    0.10291E-05   -0.22168E-05  1824   0.222E-02    0.765E-02
DAV:   8    -0.112945034450E+04    0.28846E-04   -0.28745E-05  1824   0.265E-02
   1 F= -.11294503E+04 E0= -.11294503E+04  d E =-.986723E-69

  FREE ENERGIE OF THE ION-ELECTRON SYSTEM (eV)
  ---------------------------------------------------
  free  energy   TOTEN  =     -1129.45034450 eV

  energy  without entropy=    -1129.45034450  energy(sigma->0) =    -1129.45034450

 dipolmoment           0.000000      0.000000     -0.185033 electrons x Angstroem

 POSITION                                       TOTAL-FORCE (eV/Angst)
 -----------------------------------------------------------------------------------
      1.87383     11.48834      8.19955        -0.013831      0.020879     -0.033465
      4.32649      8.85966      9.72171        -0.015628      0.035965     -0.012022
      4.23337      3.00417     13.57344        -0.017945      0.027090     -0.016164
      6.51437      6.00834     15.85444         0.001687      0.000721     -0.022398
      1.95236      0.00000     15.85444        -0.013930      0.006083      0.025129
      4.23337      9.01250     18.13545         0.017008      0.018303      0.010431
      4.13752      2.88671     21.94227         0.057713      0.027639      0.022538
      6.60679      5.64948     23.70107        -0.002989      0.010898      0.042932
      5.97049      8.21875     25.02570        -0.007673     -0.003495     -0.178440
      5.66620      9.32421     24.94779        -0.089450      0.343176      0.043971
      6.27974      7.09709     25.10422         0.107772     -0.334887      0.020240
      8.36212      8.79980      9.35775         0.037685     -0.040482     -0.057356
      2.21387     11.96539     11.68520         0.032022      0.004390     -0.028084
      6.18818      5.95913     11.60735        -0.007741     -0.009756      0.034850
      0.00000      3.00417     13.87177         0.020374     -0.014406      0.043787
      0.00000      9.01250     17.83711        -0.031325     -0.006663     -0.061071
      2.31315     11.94717     20.10695        -0.151700     -0.000092     -0.000726
      6.25286      5.95705     20.02369         0.014076     -0.053836      0.007143
      0.10320      2.80103     22.40628        -0.047546     -0.054382     -0.160834
      0.24805     10.47922     11.24277        -0.038681     -0.006124     -0.100343
      8.15545      7.48343     11.42449        -0.022787      0.006562     -0.049021
      0.27937      1.48764     11.89733         0.005234      0.004466      0.061031
      8.19909      4.49857     11.90329         0.009600      0.003747      0.041854
      0.26764     10.50690     19.80560        -0.015672      0.161372     -0.080269
      8.18736      7.49597     19.81156         0.040451     -0.053041     -0.121473
      0.36798      1.47925     20.33034        -0.111629     -0.005820     -0.089388
      8.18756      4.43639     20.49809         0.166018     -0.009181     -0.072425
      6.40858      9.04399      7.69405        -0.029646      0.012739     -0.039614
      1.99577      8.88395      7.68050         0.031850      0.039560     -0.006175
      8.08044      0.25774      9.30144        -0.008523     -0.024461      0.056289
      0.27639      5.84403      9.35300         0.008554     -0.006536     -0.009677
      3.99223     11.97800      9.70247         0.023628     -0.030520     -0.057269
      4.51524      6.02336      9.65646        -0.028866     -0.016368     -0.062440
      2.27110      3.18380     11.29583        -0.017253     -0.036844     -0.000553
      6.16623      2.83912     11.34252        -0.003995     -0.006090     -0.050772
      6.16641      9.19348     11.94874         0.057406      0.026402      0.045358
      2.26874      8.86659     11.93100        -0.085113      0.046585      0.025607
      4.53142      5.99633     13.64339        -0.012706      0.013798      0.156944
      3.93531      0.01200     13.64339         0.032670     -0.013944      0.179923
      0.30567      6.18438     13.91003         0.028676     -0.023692      0.132104
      8.16106     11.84063     13.91003        -0.018853     -0.011638     -0.037438
      2.02231      2.99216     15.55639        -0.049739      0.010048     -0.045727
      6.44442      3.01617     15.55639         0.039479     -0.016553     -0.026052
      6.44442      9.00050     16.15250         0.004656     -0.008691      0.014083
      2.02231      9.02451     16.15250        -0.002178      0.000525     -0.001703
      8.16106      0.17604     17.79885        -0.000354     -0.025266     -0.056130
      0.30567      5.83229     17.79885         0.011093      0.000535      0.030693
      3.93531     12.00467     18.06550         0.057789     -0.025133     -0.167830
      4.53142      6.02034     18.06550        -0.019679      0.031069     -0.153884
      2.30032      3.18514     19.76014         0.019416      0.092497     -0.054936
      6.19799      2.85826     19.77788        -0.054287     -0.033261     -0.013325
      6.22749      9.18713     20.43267        -0.176449      0.057978      0.076438
      2.27649      8.86514     20.38595         0.195123     -0.039738      0.051978
      4.51511      5.97858     22.01722        -0.074871     -0.027661      0.075825
      3.93560      0.02160     22.08672         0.097516     -0.036147      0.088886
      0.39037      6.24209     22.34891         0.055818      0.110011      0.215314
      8.14837     11.89073     22.34171        -0.057746     -0.120404      0.158352
      2.08851      3.07822     24.00639         0.083000     -0.018979      0.099119
      6.48652      2.95932     24.03614        -0.027531      0.001052      0.106186
 -----------------------------------------------------------------------------------
    total drift:                                0.092964     -0.041366     -0.062656
```

For CO₂ alone:

```
  FREE ENERGIE OF THE ION-ELECTRON SYSTEM (eV)
  ---------------------------------------------------
  free  energy   TOTEN  =       -25.19075556 eV

  energy  without entropy=      -25.19075556  energy(sigma->0) =      -25.19075556
```

So E = −1129.4503 − (−1103.8218) − (−25.1908) = −0.438 eV, against PET-MAD's −0.567. The largest force on the molecule's atoms is 0.36 eV/Å.

### Result

| Molecule | PET-MAD (eV) | DFT at that geometry, where checked (eV) | Closest contacts (Å) |
| --- | --- | --- | --- |
| NH₃ | −0.95 | −0.97 | N–Li 2.05, H–Li 2.48 |
| H₂O | −0.80 | −0.83 | O–Li 1.95, H–Li 2.45 |
| CO₂ | −0.57 | −0.44 | O–Li 2.04, C–Li 2.96 |
| CO | −0.24 |  | O–Li 2.17, C–Li 3.20 |
| H₂O, split | 1.76 |  | H–I 1.68, O–Li 1.72 |

DFT differs from PET-MAD by −0.02, −0.03 and +0.13 eV. The largest in size, 0.13 eV, is taken as PET-MAD's error bar for the molecules that were checked.

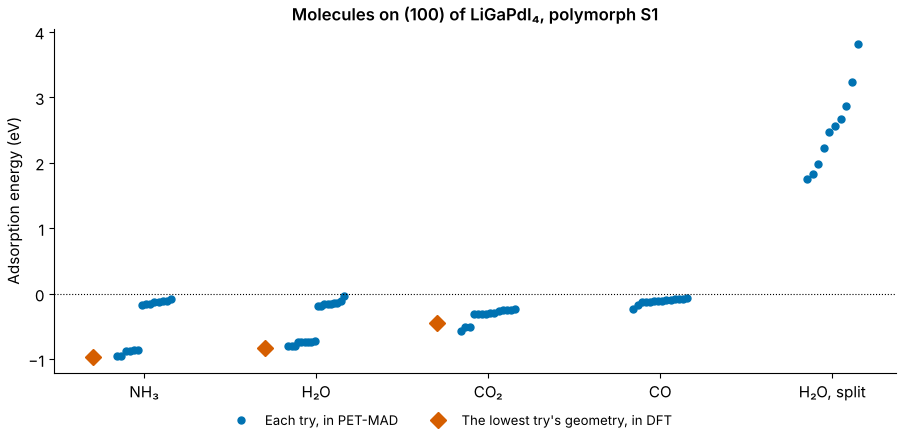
The adsorption energy at the end of each try that counts. Below zero the molecule is bound.

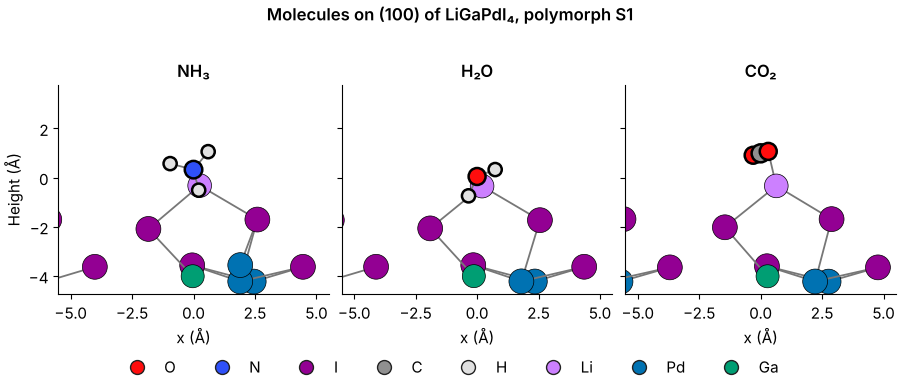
The geometries of the most strongly bound molecules in PET-MAD, seen along y, with a slice of the slab 7.2 Å deep. The molecule's atoms have heavy outlines and are drawn in front, and heights are from the face's outermost atom, which can lie outside the slice.

### Limits

These are static energies at 0 K for one molecule in each cell, with no zero-point energy or entropy. No barrier to splitting was calculated, and a search from random starts can miss the lowest site. Molecules with a spin, such as O₂, were left out, as PET-MAD has none. CO₂ was only started straight, and its lowest try stayed nearly so. Bent and bonded to the face, it might bind far more strongly.
